# Simulated properties of CsNa5O3, polymorph S1

The nominal charges in CsNa5O3 are Cs +1, Na +1 and O -2. A structure search gave the polymorphs and their orderings their names. “The learned potential” is the interatomic potential of that search. PET-MAD and PET-OMat are open learned potentials, and are named wherever they're used. Our DFT code, like VASP, is a plane-wave DFT code. These logs supplement a report on the compound, whose other calculations supply the inputs that aren't derived here.

S1, an ordered state, as relaxed in r²SCAN+rVV10 with no U, in fractional coordinates:
P4/nmm (origin choice 1); a 3.877, b 3.877, c 18.984, α 90.0, β 90.0, γ 90.0
Cs 2c 0.500 0.000 0.574
Na 4f 0.500 0.500 0.856
Na 2a 0.500 0.500 0.000
Na 4f 0.500 0.500 0.713
O 2c 0.000 0.500 0.928
O 2c 0.000 0.500 0.643
O 2c 0.500 0.000 0.784
Cs has 4 O at 3.04 Å; Na has 4 O at 2.35–2.37 Å.
By those neighbours, the Cs polyhedra share corners and edges with one another and form sheets; the Na polyhedra share corners and edges with one another and form sheets. All the bonds between cations and anions together form sheets.

A calculation below may use another cell or other axes, or relax the structure again.

## Elastic constants of CsNa5O3, polymorph S1

The elastic tensor says how hard the crystal is to deform in each way, and so whether it is mechanically stable, how stiff a polycrystal or a film of it would be, and how fast sound travels in it. It is found here by straining the cell a little, relaxing the atoms and reading the stress.

### The set-up

The calculations are in VASP, with the projector augmented-wave method, plane waves up to 600 eV and r²SCAN+rVV10. The cell has 18 atoms, and its k-mesh is 5×5×1, centred on Γ. There is no spin polarisation or spin–orbit coupling. Every distorted cell keeps that mesh and the same Fourier grids, of which the finer is 100×100×480, so that the errors of the grids cancel between cells. VASP calculates one fixed geometry at a time, which is called a point, and a quasi-Newton optimiser outside it moves the atoms between points, with a first guess at the curvatures that it corrects as it goes. The first point of a run starts from rough orbitals in PBE.

These settings move the minimum a little, so the cell was relaxed again, from where an earlier relaxation had ended, and then the atoms alone. The points' volumes were 285.32, 291.07, 285.40, 285.48, 285.48 and 285.48 Å³. The second is a deliberate change, which tests the stress against the energy. A soft crystal's stress depends strongly on where its atoms sit, so the limit on forces is 3 meV/Å, or 6 after eight points. VASP's input for the last of these points was:

```
ENCUT = 600
PREC = Normal
LASPH = True
GGA_COMPAT = False
LMAXMIX = 6
LREAL = False
ISIF = 2
ALGO = Normal
EDIFF = 9e-07
NELM = 100
NELMIN = 5
NBANDS = 79
ISMEAR = 0
SIGMA = 0.03
NGXF = 100
NGYF = 100
NGZF = 480
NGX = 24
NGY = 24
NGZ = 120
AMIX = 0.4
AMIX_MAG = 0.6
BMIX_MAG = 0.3
AMIN = 0.1
METAGGA = R2SCAN
LUSE_VDW = True
IVDW_NL = 2
BPARAM = 11.95
CPARAM = 0.0093
```

At the first point the electrons settled in these cycles, whose columns are the step, the energy in eV, its change, the change of the band energy, the number of evaluations, and the residuals of the orbitals and of the density:

```
DAV:   1    -0.144705843023E+03   -0.14471E+03   -0.35103E+00  1184   0.159E+01    0.487E+00
DAV:   2    -0.144580998003E+03    0.12485E+00   -0.72907E-01  1280   0.703E+00    0.280E+00
DAV:   3    -0.144563617376E+03    0.17381E-01   -0.84032E-02  1304   0.231E+00    0.829E-01
DAV:   4    -0.144559092991E+03    0.45244E-02   -0.98582E-03  1384   0.740E-01    0.410E-01
DAV:   5    -0.144558367884E+03    0.72511E-03   -0.34634E-03  1424   0.597E-01    0.193E-01
DAV:   6    -0.144557322952E+03    0.10449E-02   -0.28838E-03  1560   0.501E-01    0.859E-02
DAV:   7    -0.144557273058E+03    0.49894E-04   -0.89829E-04  1136   0.167E-01    0.293E-02
DAV:   8    -0.144557250534E+03    0.22524E-04   -0.11444E-04  1472   0.104E-01    0.109E-02
DAV:   9    -0.144557236501E+03    0.14033E-04   -0.12792E-05  1488   0.792E-02    0.112E-02
DAV:  10    -0.144557225254E+03    0.11247E-04   -0.24282E-05  1256   0.301E-02    0.272E-03
DAV:  11    -0.144557228124E+03   -0.28697E-05   -0.26650E-06   976   0.947E-03    0.310E-03
DAV:  12    -0.144557229728E+03   -0.16044E-05   -0.14439E-07   624   0.541E-03    0.647E-04
DAV:  13    -0.144557231161E+03   -0.14325E-05   -0.11493E-07   624   0.262E-03    0.488E-04
DAV:  14    -0.144557231486E+03   -0.32502E-06   -0.41160E-08   624   0.167E-03
```

For each point the next listing has VASP's last cycle, its energy in eV and its stress, and then the largest force. The stress is in kbar, in the order xx, yy, zz, xy, yz, zx, and is positive in compression. Below, stresses are multiplied by −0.1, to be in GPa and positive in tension, and are put in the order xx, yy, zz, yz, xz, xy.

```
point 1
DAV:  14    -0.144557231486E+03   -0.32502E-06   -0.41160E-08   624   0.167E-03
   1 F= -.14455723E+03 E0= -.14455723E+03  d E =-.225065E-11
  in kB      -0.88823    -0.88823     0.10941     0.00000     0.00000     0.00000
  largest force 17.1 meV/Å
point 2
DAV:  12    -0.144541581130E+03    0.31037E-06   -0.10159E-07   600   0.308E-03
   1 F= -.14454158E+03 E0= -.14454158E+03  d E =-.196480E-14
  in kB     -10.10506   -10.10506    -7.82569     0.00000     0.00000     0.00000
  largest force 37.2 meV/Å
point 3
DAV:  12    -0.144557834567E+03   -0.29754E-06   -0.25664E-07   600   0.328E-03
   1 F= -.14455783E+03 E0= -.14455783E+03  d E =-.815007E-11
  in kB      -0.48293    -0.48293     0.08754     0.00000     0.00000     0.00000
  largest force 18.5 meV/Å
point 4
DAV:   8    -0.144558123485E+03    0.50575E-06   -0.76739E-07   640   0.655E-03
   1 F= -.14455812E+03 E0= -.14455812E+03  d E =-.334997E-12
  in kB      -0.12489    -0.12489    -0.26922     0.00000     0.00000     0.00000
  largest force 2.9 meV/Å
point 5
DAV:   5    -0.144558122597E+03    0.10189E-06   -0.27347E-08   592   0.223E-03
   1 F= -.14455812E+03 E0= -.14455812E+03  d E =-.318995E-12
  in kB      -0.14388    -0.14388    -0.28381     0.00000     0.00000    -0.00000
  largest force 2.6 meV/Å
point 6
DAV:   5    -0.144558122469E+03   -0.68572E-07   -0.14476E-08   576   0.213E-03
   1 F= -.14455812E+03 E0= -.14455812E+03  d E =-.323212E-12
  in kB      -0.14288    -0.14288    -0.28302     0.00000     0.00000     0.00000
  largest force 2.5 meV/Å
```

The last point's cell, and its atoms' positions in Å and forces in eV/Å, follow. The atoms are in the order 6 O, 10 Na and 2 Cs.

```
  volume of cell :      285.48
      direct lattice vectors                 reciprocal lattice vectors
     3.873225707  0.000000000  0.000000000     0.258182733  0.000000000  0.000000000
     0.000000000  3.873225707  0.000000000     0.000000000  0.258182733  0.000000000
     0.000000000  0.000000000 19.029415111     0.000000000  0.000000000  0.052550223

 POSITION                                       TOTAL-FORCE (eV/Angst)
 -----------------------------------------------------------------------------------
      0.00000      1.93661     17.66397         0.000000      0.000000      0.001081
      1.93661      0.00000      1.36544         0.000000     -0.000000     -0.001081
      0.00000      1.93661     12.25022        -0.000000     -0.000000      0.002479
      1.93661      0.00000     14.92827        -0.000000      0.000000      0.002508
      0.00000      1.93661      4.10115         0.000000      0.000000     -0.002508
      1.93661      0.00000      6.77919         0.000000     -0.000000     -0.002479
      1.93661      1.93661     16.29851         0.000000     -0.000000     -0.001023
      0.00000      0.00000      2.73090        -0.000000      0.000000      0.001023
      1.93661      1.93661      0.00000         0.000000     -0.000000      0.000000
      0.00000      0.00000      0.00000         0.000000     -0.000000      0.000000
      0.00000      0.00000     16.29851         0.000000      0.000000     -0.001023
      1.93661      1.93661     13.58193        -0.000000     -0.000000      0.000383
      0.00000      0.00000     13.58193         0.000000     -0.000000      0.000383
      1.93661      1.93661      2.73090        -0.000000     -0.000000      0.001023
      1.93661      1.93661      5.44749         0.000000      0.000000     -0.000383
      0.00000      0.00000      5.44749        -0.000000      0.000000     -0.000383
      1.93661      0.00000     10.92970         0.000000      0.000000     -0.001857
      0.00000      1.93661      8.09972         0.000000     -0.000000      0.001857
 -----------------------------------------------------------------------------------
    total drift:                                0.000000      0.000000      0.000000
```

This is the unstrained structure of polymorph S1. Reduced by its symmetry, with the conventional cell in Å and degrees and one atom of each site, it is:

```
P4/nmm (origin choice 1); a 3.873, b 3.873, c 19.029, α 90.0, β 90.0, γ 90.0
Cs 2c 0.500 0.000 0.574
Na 4f 0.500 0.500 0.856
Na 2a 0.500 0.500 0.000
Na 4f 0.500 0.500 0.714
O 2c 0.000 0.500 0.928
O 2c 0.000 0.500 0.644
O 2c 0.500 0.000 0.784
Cs has 4 O at 3.04 Å; Na has 4 O at 2.35–2.37 Å.
```

Tensors and directions refer to the frame that has x along a, y along b and z along c. In it the conventional cell's vectors, in Å, are:

```
a = 3.8732 0.0000 0.0000
b = 0.0000 3.8732 0.0000
c = 0.0000 0.0000 19.0294
```

### The strained cells

Hooke's law in Voigt's notation is σ = C ε, where the indices 1 to 6 stand for xx, yy, zz, yz, xz and xy, and a shear is the engineering strain, twice the tensor's entry. The symmetry of this cell leaves 6 independent constants. Each strain gives six stresses, and 2 strains fix them all. Each is taken with both signs, and half the difference of the two stresses is used, which cancels the stress at rest and the term of second order. In each run the first point has the atoms carried along by the strain, and the later ones relax them at a fixed cell. The last geometry is calculated again, from its own orbitals, since the stress settles later than the energy. The forces' change between such repeats is their noise, and can take them a little over the limit.

Strain 1 is ε₁ = 1%, ε₄ = 1.5%.

```
point 1
DAV:  11    -0.144543387419E+03   -0.40660E-07   -0.42634E-06  1784   0.219E-02
   1 F= -.14454339E+03 E0= -.14454339E+03  d E =-.288646E-18
  in kB      -9.73967    -2.48878    -2.71821     0.00000    -4.53681     0.00000
  largest force 55.7 meV/Å
point 2
DAV:  10    -0.144545545554E+03   -0.10277E-06   -0.37742E-07   928   0.612E-03
   1 F= -.14454555E+03 E0= -.14454555E+03  d E =-.303003E-20
  in kB      -9.42657    -2.85155    -2.37086     0.00000    -3.14224     0.00000
  largest force 10.2 meV/Å
point 3
DAV:  10    -0.144545762978E+03    0.77043E-06   -0.10048E-07   936   0.308E-03
   1 F= -.14454576E+03 E0= -.14454576E+03  d E =-.502714E-21
  in kB      -9.33339    -2.72742    -1.92049     0.00000    -2.83316     0.00000
  largest force 7.1 meV/Å
point 4
DAV:   7    -0.144545830333E+03    0.54614E-06   -0.74949E-07   992   0.769E-03
   1 F= -.14454583E+03 E0= -.14454583E+03  d E =-.383507E-21
  in kB      -9.34625    -2.80062    -1.95441     0.00000    -2.95981     0.00000
  largest force 4.5 meV/Å
point 5
DAV:  14    -0.144545862458E+03   -0.30755E-07   -0.14182E-09   816   0.245E-04
   1 F= -.14454586E+03 E0= -.14454586E+03  d E =-.423850E-21
  in kB      -9.30437    -2.74000    -1.83400     0.00000    -2.98119     0.00000
  largest force 1.5 meV/Å
point 6
DAV:  14    -0.144545892362E+03    0.36907E-08   -0.11198E-09   816   0.244E-04
   1 F= -.14454589E+03 E0= -.14454589E+03  d E =-.373971E-21
  in kB      -9.28006    -2.68534    -1.70396     0.00000    -2.92994     0.00000
  largest force 1.7 meV/Å
point 7
DAV:  14    -0.144545892363E+03   -0.36835E-08   -0.33094E-11   792   0.334E-05
   1 F= -.14454589E+03 E0= -.14454589E+03  d E =-.501233E-21
  in kB      -9.28021    -2.68546    -1.70402     0.00000    -2.92988     0.00000
  largest force 1.7 meV/Å
```

The last point's cell, positions and forces are:

```
  volume of cell :      288.32
      direct lattice vectors                 reciprocal lattice vectors
     3.911958000  0.000000000  0.000000000     0.255626466  0.000000000  0.000000000
    -0.000000000  3.873225700  0.029049200     0.000000000  0.258197257 -0.001936479
    -0.000000000  0.142720600 19.029415100     0.000000000 -0.000394149  0.052553179

 POSITION                                       TOTAL-FORCE (eV/Angst)
 -----------------------------------------------------------------------------------
      0.00000      2.07808     17.67936        -0.000000      0.000282      0.000148
      1.95598      3.87448      1.39363         0.000000     -0.000282     -0.000148
      0.00000      2.08341     12.27575         0.000000      0.001271     -0.000863
      1.95598      0.13855     14.93226         0.000000      0.000490      0.000341
      0.00000      1.94078      4.11168        -0.000000     -0.000490     -0.000341
      1.95598      3.86915      6.79723        -0.000000     -0.001271      0.000863
      1.95598      2.07462     16.31808         0.000000     -0.000142      0.000788
      0.00000      3.87794      2.75491        -0.000000      0.000142     -0.000788
      1.95598      2.08146     19.04182        -0.000000      0.000120     -0.000155
      0.00000      3.87110      0.03117         0.000000     -0.000120      0.000155
      0.00000      0.14225     16.29674        -0.000000     -0.000009      0.000232
      1.95598      2.07430     13.60340         0.000000     -0.000502      0.000725
      0.00000      0.14275     13.58916        -0.000000     -0.001660     -0.000352
      1.95598      1.93708      2.74720         0.000000      0.000009     -0.000232
      1.95598      1.93658      5.45478        -0.000000      0.001660      0.000352
      0.00000      3.87826      5.46959        -0.000000      0.000502     -0.000725
      1.95598      0.09680     10.94040         0.000000     -0.000215     -0.000585
      0.00000      1.98253      8.10353         0.000000      0.000215      0.000585
 -----------------------------------------------------------------------------------
    total drift:                                0.000000     -0.000000      0.000000
```

Strain 1 reversed is ε₁ = −1%, ε₄ = −1.5%.

```
point 1
DAV:  14    -0.144542889047E+03   -0.57540E-06   -0.22487E-07   936   0.690E-03
   1 F= -.14454289E+03 E0= -.14454289E+03  d E =-.388395E-18
  in kB       9.83536     2.85862     2.79171     0.00000     4.66499     0.00000
  largest force 54.1 meV/Å
point 2
DAV:  11    -0.144544254695E+03   -0.47275E-06   -0.14900E-07   936   0.365E-03
   1 F= -.14454425E+03 E0= -.14454425E+03  d E =-.211506E-16
  in kB       9.72137     2.48809     2.43170     0.00000     3.40530     0.00000
  largest force 11.9 meV/Å
point 3
DAV:   9    -0.144543242341E+03   -0.29228E-06   -0.11082E-06  1056   0.671E-03
   1 F= -.14454324E+03 E0= -.14454324E+03  d E =-.336684E-16
  in kB       9.80813     2.56843     3.07473     0.00000     2.61881     0.00000
  largest force 18.8 meV/Å
point 4
DAV:   9    -0.144544710556E+03   -0.11754E-06   -0.19805E-06  1144   0.770E-03
   1 F= -.14454471E+03 E0= -.14454471E+03  d E =-.546086E-16
  in kB       9.61749     2.59032     2.75024     0.00000     3.18525     0.00000
  largest force 6.5 meV/Å
point 5
DAV:  14    -0.144544703607E+03   -0.17444E-08   -0.12147E-09   840   0.260E-04
   1 F= -.14454470E+03 E0= -.14454470E+03  d E =-.204925E-15
  in kB       9.57281     2.57459     2.62735     0.00000     3.23083     0.00000
  largest force 1.7 meV/Å
point 6
DAV:  14    -0.144544703610E+03    0.55097E-08   -0.25403E-10   816   0.950E-05
   1 F= -.14454470E+03 E0= -.14454470E+03  d E =-.347809E-15
  in kB       9.57245     2.57411     2.62692     0.00000     3.23086     0.00000
  largest force 1.6 meV/Å
```

The last point's cell, positions and forces are:

```
  volume of cell :      282.61
      direct lattice vectors                 reciprocal lattice vectors
     3.834493400  0.000000000  0.000000000     0.260790643  0.000000000  0.000000000
    -0.000000000  3.873225700 -0.029049200    -0.000000000  0.258197257  0.001936479
     0.000000000 -0.142720600 19.029415100    -0.000000000  0.000394149  0.052553179

 POSITION                                       TOTAL-FORCE (eV/Angst)
 -----------------------------------------------------------------------------------
      0.00000      1.80002     17.65019         0.000000     -0.000338      0.000072
      1.91725     -0.00613      1.36470        -0.000000      0.000338     -0.000072
      0.00000      1.79625     12.23720         0.000000      0.001478     -0.000184
      1.91725      3.74178     14.90288         0.000000      0.000017     -0.000246
      0.00000      1.92534      4.08296         0.000000     -0.000017      0.000246
      1.91725     -0.00235      6.77769        -0.000000     -0.001478      0.000184
      1.91725      1.80835     16.28296        -0.000000     -0.001389     -0.000161
      0.00000     -0.01445      2.73193        -0.000000      0.001389      0.000161
      1.91725      1.93401     -0.01158         0.000000      0.000348     -0.000196
      0.00000     -0.14011     19.02647        -0.000000     -0.000348      0.000196
      0.00000      3.74163     16.27316         0.000000     -0.000810      0.001022
      1.91725      1.80419     13.57377         0.000000     -0.000319     -0.000944
      0.00000      3.73659     13.55422        -0.000000     -0.001571      0.000497
      1.91725      1.92549      2.71268        -0.000000      0.000810     -0.001022
      1.91725      1.93053      5.43162         0.000000      0.001571     -0.000497
      0.00000     -0.01030      5.44113        -0.000000      0.000319      0.000944
      1.91725      3.77886     10.89759        -0.000000      0.000364      0.000696
      0.00000      1.88826      8.08825         0.000000     -0.000364     -0.000696
 -----------------------------------------------------------------------------------
    total drift:                                0.000000      0.000000      0.000000
```

Strain 2 is ε₃ = 1%, ε₆ = 1.5%.

```
point 1
DAV:  14    -0.144543672620E+03   -0.21706E-06   -0.14795E-07   936   0.286E-03
   1 F= -.14454367E+03 E0= -.14454367E+03  d E =-.305264E-13
  in kB      -2.65009    -2.65009    -8.77685    -4.87840     0.00000     0.00000
  largest force 41.7 meV/Å
point 2
DAV:  14    -0.144550021397E+03   -0.77123E-07   -0.14802E-07   880   0.415E-03
   1 F= -.14455002E+03 E0= -.14455002E+03  d E =-.477852E-15
  in kB      -2.11203    -2.11203    -3.95378    -4.89600     0.00000     0.00000
  largest force 27.9 meV/Å
point 3
DAV:   9    -0.144550091294E+03    0.13946E-06   -0.10189E-06  1016   0.795E-03
   1 F= -.14455009E+03 E0= -.14455009E+03  d E =-.930243E-16
  in kB      -2.08966    -2.08966    -4.75800    -4.93072     0.00000     0.00000
  largest force 17.0 meV/Å
point 4
DAV:  10    -0.144550482245E+03    0.76363E-06   -0.10859E-07   904   0.262E-03
   1 F= -.14455048E+03 E0= -.14455048E+03  d E =-.428641E-15
  in kB      -2.03944    -2.03944    -4.10344    -4.93338     0.00000     0.00000
  largest force 4.8 meV/Å
point 5
DAV:  14    -0.144550467386E+03   -0.60776E-07   -0.24532E-09   864   0.294E-04
   1 F= -.14455047E+03 E0= -.14455047E+03  d E =-.623515E-15
  in kB      -2.06522    -2.06522    -4.25611    -4.93502     0.00000     0.00000
  largest force 2.3 meV/Å
point 6
DAV:  14    -0.144550467460E+03    0.20009E-10   -0.10198E-10   816   0.552E-05
   1 F= -.14455047E+03 E0= -.14455047E+03  d E =-.620592E-15
  in kB      -2.06529    -2.06529    -4.25628    -4.93501     0.00000     0.00000
  largest force 2.3 meV/Å
```

The last point's cell, positions and forces are:

```
  volume of cell :      288.32
      direct lattice vectors                 reciprocal lattice vectors
     3.873225700  0.029049200  0.000000000     0.258197257 -0.001936480  0.000000000
     0.029049200  3.873225700  0.000000000    -0.001936480  0.258197257  0.000000000
     0.000000000  0.000000000 19.219709300     0.000000000  0.000000000  0.052029923

 POSITION                                       TOTAL-FORCE (eV/Angst)
 -----------------------------------------------------------------------------------
      0.01452      1.93661     17.84898        -0.000000     -0.000000      0.000419
      1.93661      0.01452      1.37073         0.000000      0.000000     -0.000419
      0.01452      1.93661     12.41801        -0.000000     -0.000000      0.000307
      1.93661      0.01452     15.10516        -0.000000     -0.000000      0.000515
      0.01452      1.93661      4.11455         0.000000      0.000000     -0.000515
      1.93661      0.01452      6.80170         0.000000      0.000000     -0.000307
      1.95114      1.95114     16.47841        -0.000000     -0.000000     -0.002336
      0.00000      0.00000      2.74129        -0.000000     -0.000000      0.002336
      1.95114      1.95114      0.00000        -0.000000     -0.000000      0.000000
      0.00000      0.00000      0.00000        -0.000000     -0.000000      0.000000
      0.00000      0.00000     16.47841        -0.000000     -0.000000     -0.002336
      1.95114      1.95114     13.75450        -0.000000     -0.000000      0.000920
      0.00000      0.00000     13.75450        -0.000000     -0.000000      0.000920
      1.95114      1.95114      2.74129         0.000000     -0.000000      0.002336
      1.95114      1.95114      5.46521        -0.000000     -0.000000     -0.000920
      0.00000      0.00000      5.46521        -0.000000     -0.000000     -0.000920
      1.93661      0.01452     11.08003        -0.000000     -0.000000      0.000256
      0.01452      1.93661      8.13968        -0.000000     -0.000000     -0.000256
 -----------------------------------------------------------------------------------
    total drift:                                0.000000      0.000000      0.000000
```

Strain 2 reversed is ε₃ = −1%, ε₆ = −1.5%.

```
point 1
DAV:  12    -0.144543511352E+03    0.48473E-06   -0.44755E-07   952   0.892E-03
   1 F= -.14454351E+03 E0= -.14454351E+03  d E =-.346792E-16
  in kB       2.81362     2.81362     8.75253     5.11496     0.00000     0.00000
  largest force 46.5 meV/Å
point 2
DAV:  11    -0.144544909826E+03   -0.61466E-06   -0.23229E-07   936   0.424E-03
   1 F= -.14454491E+03 E0= -.14454491E+03  d E =-.166296E-16
  in kB       2.59223     2.59223     7.20980     5.10333     0.00000     0.00000
  largest force 26.2 meV/Å
point 3
DAV:  10    -0.144544996666E+03   -0.65984E-06   -0.49124E-07   960   0.867E-03
   1 F= -.14454500E+03 E0= -.14454500E+03  d E =-.133943E-13
  in kB       2.36120     2.36120     5.27216     5.08463     0.00000     0.00000
  largest force 6.8 meV/Å
point 4
DAV:   6    -0.144545233315E+03   -0.88180E-06   -0.70582E-06  1704   0.177E-02
   1 F= -.14454523E+03 E0= -.14454523E+03  d E =-.145382E-13
  in kB       2.27137     2.27137     5.62399     5.05377     0.00000     0.00000
  largest force 3.2 meV/Å
point 5
DAV:  14    -0.144545266491E+03   -0.58611E-07   -0.50165E-09   832   0.481E-04
   1 F= -.14454527E+03 E0= -.14454527E+03  d E =-.150131E-14
  in kB       2.31521     2.31521     5.87886     5.05377     0.00000     0.00000
  largest force 3.6 meV/Å
point 6
DAV:  14    -0.144545248464E+03   -0.13841E-07   -0.10545E-09   800   0.272E-04
   1 F= -.14454525E+03 E0= -.14454525E+03  d E =-.419228E-14
  in kB       2.29906     2.29906     5.74459     5.05241     0.00000     0.00000
  largest force 1.7 meV/Å
point 7
DAV:  14    -0.144545248477E+03   -0.15280E-09   -0.53299E-11   768   0.595E-05
   1 F= -.14454525E+03 E0= -.14454525E+03  d E =-.418632E-14
  in kB       2.29862     2.29862     5.74394     5.05241     0.00000     0.00000
  largest force 1.7 meV/Å
```

The last point's cell, positions and forces are:

```
  volume of cell :      282.61
      direct lattice vectors                 reciprocal lattice vectors
     3.873225700 -0.029049200  0.000000000     0.258197257  0.001936480 -0.000000000
    -0.029049200  3.873225700  0.000000000     0.001936480  0.258197257 -0.000000000
     0.000000000  0.000000000 18.839120900    -0.000000000 -0.000000000  0.053081033

 POSITION                                       TOTAL-FORCE (eV/Angst)
 -----------------------------------------------------------------------------------
     -0.01452      1.93661     17.48192        -0.000000      0.000000     -0.000307
      1.93661     -0.01452      1.35720         0.000000     -0.000000      0.000307
     -0.01452      1.93661     12.09977        -0.000000      0.000000     -0.001675
      1.93661     -0.01452     14.76329         0.000000     -0.000000     -0.001420
     -0.01452      1.93661      4.07583        -0.000000      0.000000      0.001420
      1.93661     -0.01452      6.73935         0.000000     -0.000000      0.001675
      1.92209      1.92209     16.12451        -0.000000      0.000000      0.000192
      0.00000      0.00000      2.71461        -0.000000     -0.000000     -0.000192
      1.92209      1.92209      0.00000        -0.000000     -0.000000     -0.000000
      0.00000      0.00000      0.00000        -0.000000      0.000000     -0.000000
      0.00000      0.00000     16.12451        -0.000000      0.000000      0.000192
      1.92209      1.92209     13.42531        -0.000000      0.000000      0.000151
      0.00000      0.00000     13.42531        -0.000000      0.000000      0.000151
      1.92209      1.92209      2.71461        -0.000000      0.000000     -0.000192
      1.92209      1.92209      5.41381        -0.000000     -0.000000     -0.000151
      0.00000      0.00000      5.41381        -0.000000      0.000000     -0.000151
      1.93661     -0.01452     10.79341        -0.000000      0.000000     -0.000587
     -0.01452      1.93661      8.04571        -0.000000      0.000000      0.000587
 -----------------------------------------------------------------------------------
    total drift:                                0.000000      0.000000      0.000000
```

### From the stresses to their changes

With a finite basis, VASP's normal stresses carry an offset, which its energies don't, and which falls as one over the volume. It can be read from any strain that changes the volume, provided that both its cells settled and stayed in the same state. Between the two signs, Simpson's rule gives the work per volume as (σ₊ + 4σ₀ + σ₋)·ε/3, and the excess of that over the rise in energy per volume, divided by the change in relative volume, is the offset.

| strain | work (MPa) | rise in energy (MPa) | change in relative volume | offset (GPa) |
| --- | --- | --- | --- | --- |
| 1 | -0.06 | -0.67 | 0.020 | 0.030 |
| 2 | -0.18 | -2.93 | 0.020 | 0.138 |

Their median, 0.084 GPa, times the unstrained volume over the cell's own, is taken off every normal stress from here on. The values span 0.107 GPa, so it can hardly be told from zero. That leaves the unstrained cell with a stress of -0.070 -0.070 -0.056 0.000 0.000 0.000 GPa.

Strain 1. Less the offset, the relaxed stress is 0.845 0.185 0.087 0.293 0.000 0.000 GPa, and the opposite strain's -1.042 -0.342 -0.348 -0.323 0.000 0.000. Half their difference is 0.943 0.264 0.217 0.308 0.000 0.000 GPa. From the first points, with the atoms clamped, it is 0.980 0.268 0.276 0.460 0.000 0.000 GPa. The atoms relaxed away from where the strain put them. Taking half the difference between the two signs, the root mean square and the largest shift of each element are, in mÅ: O 33.0 and 51.9; Na 24.1 and 37.9; Cs 15.3 and 15.3.

Strain 2. Less the offset, the relaxed stress is 0.123 0.123 0.342 0.000 0.000 0.494 GPa, and the opposite strain's -0.315 -0.315 -0.659 0.000 0.000 -0.505. Half their difference is 0.219 0.219 0.501 0.000 0.000 0.499 GPa. From the first points, with the atoms clamped, it is 0.274 0.274 0.877 0.000 0.000 0.500 GPa. The atoms relaxed away from where the strain put them. Taking half the difference between the two signs, the root mean square and the largest shift of each element are, in mÅ: O 24.9 and 36.6; Na 20.2 and 28.8; Cs 34.0 and 34.0.

### Checks

The energies give a second estimate of each strain's stiffness, ε·Cε/|ε|², which owes nothing to the stresses. It can be much noisier, since the number of plane waves changes in steps with the cell, and so is only a check against gross errors. The sag is the work done on a cell, by the trapezoid rule, less its rise in energy, as a mean over the two signs. It is near zero if the response is linear, and large if the atoms or electrons fell into another state.

| strain | stiffness from the stresses (GPa) | from the energies (GPa) | mean sag (meV/atom) | largest shift of an atom (mÅ) | largest stress that the fit misses (GPa) |
| --- | --- | --- | --- | --- | --- |
| 1 | 43.2 | 44.3 | -0.017 | 56.0 | 0.001 |
| 2 | 38.5 | 35.5 | 0.048 | 45.3 | 0.001 |

To test the k-mesh, strain 1's relaxed cells were calculated again on a 6×6×2 mesh, without relaxing further. Less the offset, the stress came out, in GPa, as:

```
strain 1          0.8435 0.1841 0.0860 0.2931 0.0000 0.0000
strain 1 reversed -1.0431 -0.3434 -0.3484 -0.3230 0.0000 0.0000
```

Divided by the strain's smallest component, 1%, the change in half their difference moves a constant by at most 0.02 GPa.

To test the strain's size, strain 2 was repeated at half of it.

For ε₃ = 0.5%, ε₆ = 0.75%, the points were:

```
point 1
DAV:  14    -0.144554448927E+03    0.10474E-06   -0.29862E-07   936   0.580E-03
   1 F= -.14455445E+03 E0= -.14455445E+03  d E =-.172039E-23
  in kB      -1.43997    -1.43997    -4.61955    -2.45176     0.00000     0.00000
  largest force 20.1 meV/Å
point 2
DAV:  11    -0.144555875863E+03   -0.44140E-07   -0.26001E-07   936   0.425E-03
   1 F= -.14455588E+03 E0= -.14455588E+03  d E =-.107132E-23
  in kB      -1.20668    -1.20668    -3.01823    -2.45311     0.00000     0.00000
  largest force 17.1 meV/Å
point 3
DAV:  13    -0.144555828580E+03    0.57360E-07   -0.13758E-07   936   0.288E-03
   1 F= -.14455583E+03 E0= -.14455583E+03  d E =-.221302E-22
  in kB      -0.92558    -0.92558     0.20822    -2.44719     0.00000     0.00000
  largest force 43.8 meV/Å
point 4
DAV:  10    -0.144556802599E+03   -0.12939E-06   -0.46506E-07  1080   0.671E-03
   1 F= -.14455680E+03 E0= -.14455680E+03  d E =-.458541E-22
  in kB      -1.04412    -1.04412    -1.85713    -2.47687     0.00000     0.00000
  largest force 20.3 meV/Å
point 5
DAV:  14    -0.144557419548E+03    0.41884E-07   -0.70067E-09   864   0.629E-04
   1 F= -.14455742E+03 E0= -.14455742E+03  d E =-.231575E-21
  in kB      -1.10204    -1.10204    -1.16430    -2.50746     0.00000     0.00000
  largest force 7.2 meV/Å
point 6
DAV:  14    -0.144557506521E+03   -0.32334E-07   -0.47549E-09   864   0.459E-04
   1 F= -.14455751E+03 E0= -.14455751E+03  d E =-.652339E-21
  in kB      -1.07878    -1.07878    -0.74251    -2.52113     0.00000     0.00000
  largest force 9.4 meV/Å
point 7
DAV:  14    -0.144557497991E+03   -0.97711E-07   -0.26399E-09   864   0.444E-04
   1 F= -.14455750E+03 E0= -.14455750E+03  d E =-.487950E-21
  in kB      -1.09149    -1.09149    -0.96792    -2.51557     0.00000     0.00000
  largest force 0.5 meV/Å
point 8
DAV:  14    -0.144557498048E+03   -0.23738E-08   -0.17108E-10   792   0.104E-04
   1 F= -.14455750E+03 E0= -.14455750E+03  d E =-.498913E-21
  in kB      -1.09245    -1.09245    -0.96907    -2.51557     0.00000     0.00000
  largest force 0.5 meV/Å
```

For ε₃ = −0.5%, ε₆ = −0.75%, the points were:

```
point 1
DAV:  13    -0.144554443991E+03    0.41041E-06   -0.13216E-06  1096   0.649E-03
   1 F= -.14455444E+03 E0= -.14455444E+03  d E =-.159208E-15
  in kB       1.31105     1.31105     4.21788     2.50793     0.00000     0.00000
  largest force 23.7 meV/Å
point 2
DAV:  10    -0.144554639676E+03   -0.72029E-06   -0.12267E-07   936   0.339E-03
   1 F= -.14455464E+03 E0= -.14455464E+03  d E =-.829912E-15
  in kB       1.18574     1.18574     3.46034     2.50466     0.00000     0.00000
  largest force 13.1 meV/Å
point 3
DAV:   7    -0.144554642065E+03   -0.86193E-06   -0.58382E-07  1152   0.576E-03
   1 F= -.14455464E+03 E0= -.14455464E+03  d E =-.192367E-13
  in kB       1.06175     1.06175     3.13059     2.50601     0.00000     0.00000
  largest force 4.9 meV/Å
point 4
DAV:   6    -0.144554585229E+03   -0.32497E-06   -0.54911E-06  1592   0.101E-02
   1 F= -.14455459E+03 E0= -.14455459E+03  d E =-.554801E-13
  in kB       1.01057     1.01057     2.90814     2.50438     0.00000     0.00000
  largest force 2.7 meV/Å
point 5
DAV:  14    -0.144554589429E+03   -0.11692E-07   -0.20645E-10   816   0.102E-04
   1 F= -.14455459E+03 E0= -.14455459E+03  d E =-.575849E-13
  in kB       1.03872     1.03872     2.93835     2.50422     0.00000     0.00000
  largest force 6.0 meV/Å
```

Less the offset, the relaxed stress is 0.026 0.026 0.013 0.000 0.000 0.252 GPa, and the opposite strain's -0.188 -0.188 -0.378 0.000 0.000 -0.250. Half their difference is 0.107 0.107 0.196 0.000 0.000 0.251 GPa. Doubled, that is 0.214 0.214 0.392 0.000 0.000 0.502 GPa, against the whole strain's 0.219 0.219 0.501 0.000 0.000 0.499. The difference has a part of 0.0398 GPa that is common to the three normal stresses, and at most 0.0695 GPa besides. The first is read as noise in the pressure, which any strain would have, and over a normal strain of 1% it is 3.98 GPa in a constant. The second holds noise as well as any curvature, and over the whole strain's smallest component, 1%, it is 6.95 GPa.

### The tensor

A least-squares fit of a tensor with the crystal's symmetry to all these stresses has 2 to spare. It leaves at most 0.11 GPa unexplained in a constant, and a standard deviation of 0.10 GPa. With the atoms relaxed it is, in GPa:

```
    94.3     26.4     21.8      0.0      0.0      0.0
    26.4     94.3     21.8      0.0      0.0      0.0
    21.8     21.8     50.1      0.0      0.0      0.0
     0.0      0.0      0.0     20.5      0.0      0.0
     0.0      0.0      0.0      0.0     20.5      0.0
     0.0      0.0      0.0      0.0      0.0     33.3
```

With the atoms clamped it is:

```
    98.0     26.8     27.5      0.0      0.0      0.0
    26.8     98.0     27.5      0.0      0.0      0.0
    27.5     27.5     87.7      0.0      0.0      0.0
     0.0      0.0      0.0     30.7      0.0      0.0
     0.0      0.0      0.0      0.0     30.7      0.0
     0.0      0.0      0.0      0.0      0.0     33.3
```

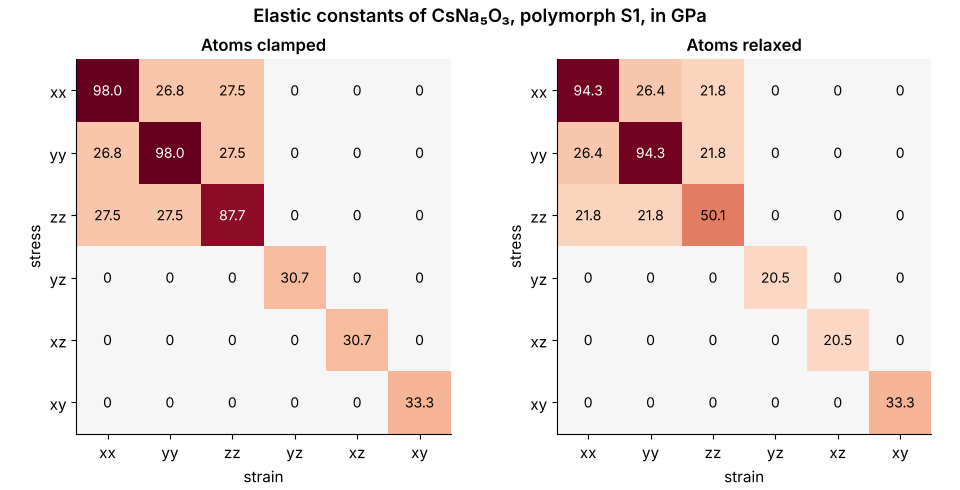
The elastic constants of polymorph S1 in GPa, with the atoms carried along by the strain (left) and after they relax (right). The atoms' own relaxation lowers the six diagonal constants by up to 43%.

The error bar of a constant is taken as the root of the summed squares of the fit's scatter, the change with the mesh and the change with the size of the strain, which is √(0.10² + 0.02² + 6.95²) = 6.95 GPa. A constant with an index of 1, 2 or 3 also has the noise in the pressure, which makes √(6.95² + 3.98²) = 8.01 GPa. It covers those alone, as far as the runs here test them. It leaves out the cutoff, the Fourier grids, the limit on forces, the stress left in the unstrained cell, the functional's error and the effect of temperature.

A crystal is mechanically stable if every strain costs energy, which needs all six eigenvalues to be positive in Kelvin's form, where each shear's row and column is multiplied by √2. They are 38.5, 41.1, 41.1, 66.6, 68.0 and 132.3 GPa. It is mechanically stable, since the tensor's least eigenvalue is 38.5 GPa, for a strain in the proportions ε₁ = −0.27, ε₂ = −0.27, ε₃ = 1. This tests uniform strains only. The atoms relax within each strained cell's own size and symmetry, so an unstable vibration need not show.

A strain moves atoms by up to 0.06 Å, and one pair of cells lies 0.05 meV per atom below what a linear response would give, so the softer constants may depend on the strain's size.

### A polycrystal's moduli

The compliance is the tensor's inverse. In 1/TPa it is:

```
   12.27    -2.44    -4.29     0.00     0.00     0.00
   -2.44    12.27    -4.29     0.00     0.00     0.00
   -4.29    -4.29    23.71     0.00     0.00     0.00
    0.00     0.00     0.00    48.70     0.00     0.00
    0.00     0.00     0.00     0.00    48.70     0.00
    0.00     0.00     0.00     0.00     0.00    30.04
```

Voigt's bound gives every grain the same strain. With A = C₁₁ + C₂₂ + C₃₃ = 238.8, B = C₁₂ + C₁₃ + C₂₃ = 70.1 and D = C₄₄ + C₅₅ + C₆₆ = 74.4 GPa, the bulk modulus is (A + 2B)/9 = 42.1 GPa and the shear modulus (A − B + 3D)/15 = 26.1 GPa. Reuss's bound gives every grain the same stress. The same sums of the compliance are A′ = 48.26, B′ = -11.02 and D′ = 127.43 per TPa, so the bulk modulus is 1/(A′ + 2B′) = 38.1 GPa and the shear modulus 15/(4A′ − 4B′ + 3D′) = 24.2 GPa.

Hill's means of the two bounds are K = 40.1 GPa and G = 25.2 GPa. Young's modulus is then 9KG/(3K + G) = 62.4 GPa, and Poisson's ratio (3K − 2G)/(6K + 2G) = 0.241. The universal index of anisotropy comes from the ratios of the bounds, as 5 × 26.119/24.217 + 42.104/38.141 − 6 = 0.50, where an isotropic solid has 0.

Pugh's ratio K/G is 1.59. The larger it is, the more easily the crystal shears for its resistance to compression.

### How it depends on direction

Written with four indices, C_ijkl is the entry of Voigt's matrix, and S_ijkl is that of the compliance above, halved for each of its two pairs of indices that is a shear. Along a unit vector n, Young's modulus is 1/(S_ijkl n_i n_j n_k n_l), and the linear compressibility, by which a pressure shortens that direction, is S_ijkk n_i n_j. The shear modulus and Poisson's ratio also depend on a second direction at right angles, so the table has their ranges. The squares of the three sound speeds are the eigenvalues of C_ijkl n_j n_l over the density. The directions are those of the conventional cell.

| direction | Young's modulus (GPa) | linear compressibility (1/TPa) | shear modulus (GPa) | Poisson's ratio | sound speeds (km/s) |
| --- | --- | --- | --- | --- | --- |
| [1 0 0] | 81.5 | 5.55 | 20.5 to 33.3 | 0.20 to 0.35 | 2.44, 3.11, 5.24 |
| [0 0 1] | 42.2 | 15.13 | 20.5 | 0.18 | 2.44, 2.44, 3.81 |
| [1 1 0] | 80.5 | 5.55 | 20.5 to 34.0 | 0.21 to 0.35 | 2.44, 3.14, 5.22 |
| [1 0 1] | 42.7 | 14.75 | 20.8 to 20.9 | 0.18 to 0.19 | 2.47, 2.47, 3.86 |
| [1 1 1] | 43.2 | 14.39 | 21.0 to 21.2 | 0.18 to 0.20 | 2.49, 2.50, 3.91 |

Over all directions, given as Cartesian unit vectors, Young's modulus runs from 42.2 GPa along (0.00, 0.00, 1.00) to 81.5 GPa along (1.00, 0.00, 0.00), and the linear compressibility runs from 5.55 per TPa along (1.00, 0.00, 0.00) to 15.13 per TPa along (0.00, 0.00, 1.00). The shear modulus runs from 20.5 to 34.0 GPa, and Poisson's ratio from 0.18 to 0.35.

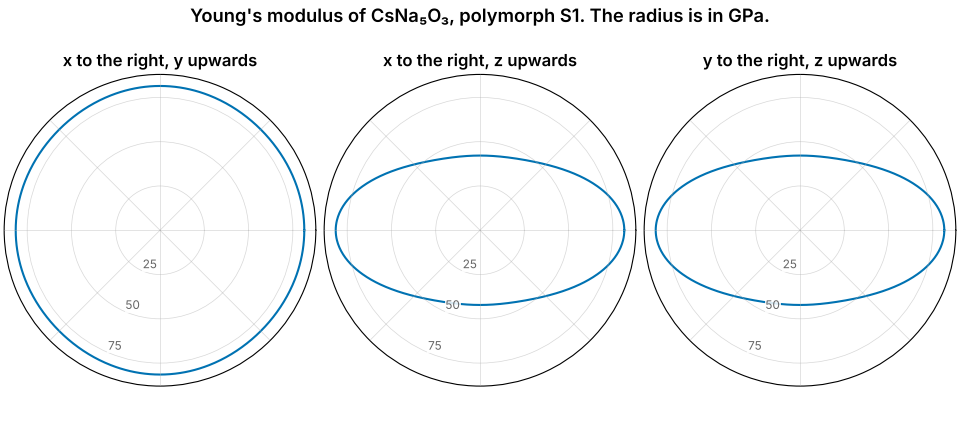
Young's modulus of polymorph S1 along each direction in the three Cartesian planes. An isotropic solid would give three equal circles. Over all directions, in these planes or not, it runs from 42.2 to 81.5 GPa.

### Sound and the Debye temperature

With the standard atomic masses, the cell's 591.70 u in 285.48 Å³ make a density ρ of 3.442 g/cm³. In a polycrystal the longitudinal speed is √((K + 4G/3)/ρ) = 4.627 km/s and the transverse √(G/ρ) = 2.704 km/s. With these as v_l and v_t, Debye's mean speed is v = [(2/v_t³ + 1/v_l³)/3]^(−1/3) = 2.999 km/s. Averaging the single crystal's own 1/v³ over directions gives 2.959 km/s instead. With 18 atoms in the cell, Debye's wave number is k_D = (6π² N/V)^(1/3) = 1.5514 per Å, and the Debye temperature is ħ k_D v/k_B = 355 K. It governs the lattice's heat capacity at low temperatures, and ignores the optical branches.

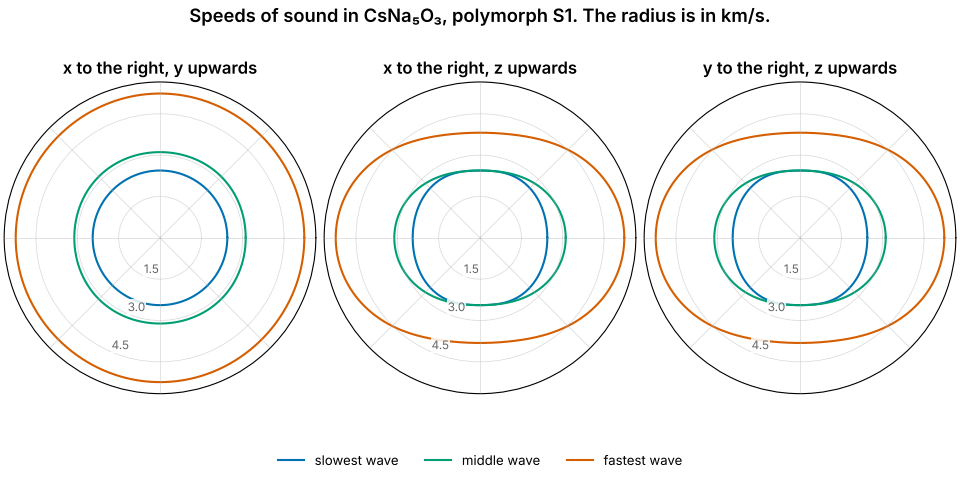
The phase speeds of the three sound waves of polymorph S1 along each direction in the three Cartesian planes. In these planes the slowest falls to 2.44 km/s, and the fastest reaches 5.24 km/s.

For error bars, the working above was repeated on 1,000 tensors. In each, every independent constant was shifted by a Gaussian draw with a standard deviation of 6.95 GPa. The noise in the pressure, 3.98 GPa, was drawn once for all the constants whose indices are both at most 3, and separately for each that has one such index. 2 of those tensors were unstable, and were left out. Half the range that holds the middle 68% of the results gives K = 40.1 ± 5.3 GPa, G = 25.2 ± 3.8 GPa, a Young's modulus of 62.4 ± 7.9 GPa, a Poisson's ratio of 0.241 ± 0.045, a longitudinal speed of 4.63 ± 0.22 km/s, a transverse speed of 2.70 ± 0.21 km/s and a Debye temperature of 355 ± 26 K. These leave out the uncertainty of Hill's mean itself, which the bounds put within ±2.0 GPa for K and ±1.0 GPa for G.

### Films

A film that is held to a substrate has an equal strain e in its plane and no stress on its faces. Its energy per volume is M e², where M is the plane's biaxial modulus, and its strain along the normal is proportional to e. The tensor gives these for the low-index planes:

| plane | biaxial modulus (GPa) | normal strain over e | energy at a misfit of 2% (meV/atom) |
| --- | --- | --- | --- |
| (1 0 0) | 81.7 | -0.51 | 3.2 |
| (0 0 1) | 101.7 | -0.87 | 4.0 |
| (1 1 0) | 80.9 | -0.52 | 3.2 |
| (1 0 1) | 81.8 | -0.53 | 3.2 |
| (1 1 1) | 81.0 | -0.53 | 3.2 |

### How far to trust it

These are the constants of a perfect crystal at 0 K without vibrations. Warming usually softens a crystal, and pores soften a polycrystal much more. No error bar here covers the functional's own error.

## Ideal strength of CsNa5O3, polymorph S1

The ideal strength is the highest stress that a perfect crystal bears before it gives way. A real one fails at its flaws far sooner, but the ideal strength sets the limit, and shows which bonds go first and whether shear or tension is the easier way to fail.

The settings and the unstrained structure are those of the elastic constants: VASP with plane waves up to 600 eV and r²SCAN+rVV10, in a cell of 18 atoms with a 5×5×1 k-mesh. There is no spin polarisation or spin–orbit coupling. A load is applied in steps, each to the last one's relaxed cell. One strain is imposed, and the other five and the atoms relax until those stresses match the unstrained cell's, to forces under 10 meV/Å, or 20 after eight points. A relaxation starts from a guess in the open learned potential PET-OMat, where that stays near the start. That guess could break a bond too soon, so where the stress falls by over 3% straight after its highest, the step is done again without it. A load ends once its stress has fallen by about 2% from its highest, or after twelve steps, or at a step that doesn't settle. So only the first peak is found, which may be a slip or a change of structure rather than a fracture. The first pull is across the most widely spaced planes. The shear slides the most widely spaced planes along their shortest repeat, in one sense only. The cell keeps whatever symmetry the load leaves it, so a weaker way of failing that breaks that symmetry, or needs a larger cell, would be missed. The numbers of k-points and of points in the Fourier grids stay as they were, so along a stretch the k-mesh gets finer and the grids coarser.

For each point the listings have VASP's last cycle, its energy in eV and its stress, and then the largest force. The stress is in kbar, in the order xx, yy, zz, xy, yz, zx, and is positive in compression. In the tables it is multiplied by −0.1 and resolved on the load. It is the true stress, and the strain is the engineering one. Normal stresses first have the finite basis's offset taken off, which is 0.084 GPa, with tension positive, times the unstrained volume over the cell's own. The unstrained cell keeps a stress of -0.070 -0.070 -0.056 0.000 0.000 0.000 GPa, with tension positive and in the order xx, yy, zz, yz, xz, xy. Indices are the conventional cell's, and Cartesian directions refer to the frame that has x along a, y along b and z along c. The unstrained cell's last point was:

```
DAV:   5    -0.144558122469E+03   -0.68572E-07   -0.14476E-08   576   0.213E-03
   1 F= -.14455812E+03 E0= -.14455812E+03  d E =-.323212E-12
  in kB      -0.14288    -0.14288    -0.28302     0.00000     0.00000     0.00000
```

Gaps are followed on the k-mesh alone, whose points are in the calculated cell's reciprocal vectors, so the true one may be smaller.

The levels, in eV, are:

```
on the mesh  k = 0.0000 0.0000 0.0000  highest filled 1.8269  lowest empty 4.3103
```

The gap is 4.3103 − 1.8269 = 2.4834 eV.

### The pull along [0 0 1]

In Cartesian axes the pull is along (0.00, 0.00, 1.00). Each step adds a strain of 3% to the last cell. At step 3 the stress fell when the relaxation started from the guess, so that run is set aside, and from that step on the listings are of runs without one.

Step 1:

```
point 1
DAV:  13    -0.144534196828E+03   -0.86091E-06   -0.27766E-07   632   0.625E-03
   1 F= -.14453420E+03 E0= -.14453420E+03  d E =-.269275E-17
  in kB       1.77346     1.77346    -4.70941     0.00000    -0.00000     0.00000
  largest force 106.1 meV/Å
point 2
DAV:  10    -0.144536424337E+03   -0.84227E-06   -0.31582E-07   744   0.740E-03
   1 F= -.14453642E+03 E0= -.14453642E+03  d E =-.681572E-17
  in kB      -0.00678    -0.00678    -7.44743     0.00000     0.00000     0.00000
  largest force 19.1 meV/Å
point 3
DAV:  10    -0.144536771269E+03   -0.12105E-07   -0.69042E-07   688   0.608E-03
   1 F= -.14453677E+03 E0= -.14453677E+03  d E =-.163142E-18
  in kB      -0.15852    -0.15852    -7.01432     0.00000     0.00000     0.00000
  largest force 1.9 meV/Å
```

The last point's cell, positions and forces are:

```
  volume of cell :      291.77
      direct lattice vectors                 reciprocal lattice vectors
     3.858264749  0.000000000  0.000000000     0.259183873  0.000000000  0.000000000
     0.000000000  3.858264749  0.000000000     0.000000000  0.259183873  0.000000000
     0.000000000  0.000000000 19.600297600     0.000000000  0.000000000  0.051019633

 POSITION                                       TOTAL-FORCE (eV/Angst)
 -----------------------------------------------------------------------------------
      0.00000      1.92913     18.22861         0.000000     -0.000000     -0.000850
      1.92913      0.00000      1.37168         0.000000     -0.000000      0.000850
      0.00000      1.92913     12.77330         0.000000      0.000000      0.001701
      1.92913      0.00000     15.47869        -0.000000     -0.000000     -0.000632
      0.00000      1.92913      4.12161         0.000000     -0.000000      0.000632
      1.92913      0.00000      6.82700        -0.000000     -0.000000     -0.001701
      1.92913      1.92913     16.85607        -0.000000      0.000000     -0.001154
      0.00000      0.00000      2.74423         0.000000      0.000000      0.001154
      1.92913      1.92913      0.00000        -0.000000      0.000000      0.000000
      0.00000      0.00000      0.00000         0.000000      0.000000      0.000000
      0.00000      0.00000     16.85607        -0.000000      0.000000     -0.001154
      1.92913      1.92913     14.12065        -0.000000     -0.000000     -0.001235
      0.00000      0.00000     14.12065         0.000000      0.000000     -0.001235
      1.92913      1.92913      2.74423         0.000000     -0.000000      0.001154
      1.92913      1.92913      5.47965        -0.000000     -0.000000      0.001235
      0.00000      0.00000      5.47965        -0.000000     -0.000000      0.001235
      1.92913      0.00000     11.40474         0.000000     -0.000000     -0.001909
      0.00000      1.92913      8.19556        -0.000000     -0.000000      0.001909
 -----------------------------------------------------------------------------------
    total drift:                                0.000000      0.000000      0.000000
```

The levels, in eV, are:

```
on the mesh  k = 0.0000 0.0000 0.0000  highest filled 1.7440  lowest empty 4.0266
```

The gap is 4.0266 − 1.7440 = 2.2826 eV.

Step 2:

```
point 1
DAV:  14    -0.144468928285E+03   -0.71341E-06   -0.49779E-07   616   0.526E-03
   1 F= -.14446893E+03 E0= -.14446893E+03  d E =-.141999E-25
  in kB       0.30796     0.30796   -18.51400     0.00000     0.00000     0.00000
  largest force 114.8 meV/Å
point 2
DAV:  12    -0.144471973102E+03    0.53612E-06   -0.35257E-07   624   0.666E-03
   1 F= -.14447197E+03 E0= -.14447197E+03  d E =-.431459E-17
  in kB       0.44417     0.44417   -17.77907     0.00000     0.00000     0.00000
  largest force 71.4 meV/Å
point 3
DAV:  14    -0.144475988151E+03   -0.22286E-06   -0.37843E-07   624   0.523E-03
   1 F= -.14447599E+03 E0= -.14447599E+03  d E =-.600586E-17
  in kB       0.18239     0.18239   -14.66317     0.00000     0.00000     0.00000
  largest force 13.0 meV/Å
point 4
DAV:  10    -0.144477136136E+03    0.88140E-06   -0.18418E-06   808   0.912E-03
   1 F= -.14447714E+03 E0= -.14447714E+03  d E =-.965043E-16
  in kB       0.00388     0.00388   -13.00358     0.00000     0.00000     0.00000
  largest force 10.2 meV/Å
point 5
DAV:  11    -0.144477352860E+03    0.61672E-06   -0.52058E-08   600   0.265E-03
   1 F= -.14447735E+03 E0= -.14447735E+03  d E =-.203917E-15
  in kB      -0.24142    -0.24142   -12.74796     0.00000     0.00000    -0.00000
  largest force 2.7 meV/Å
```

The last point's cell, positions and forces are:

```
  volume of cell :      299.14
      direct lattice vectors                 reciprocal lattice vectors
     3.849353808  0.000000000  0.000000000     0.259783862  0.000000000  0.000000000
     0.000000000  3.849353808  0.000000000     0.000000000  0.259783862  0.000000000
     0.000000000  0.000000000 20.188306500     0.000000000  0.000000000  0.049533625

 POSITION                                       TOTAL-FORCE (eV/Angst)
 -----------------------------------------------------------------------------------
      0.00000      1.92468     18.80670        -0.000000      0.000000     -0.000466
      1.92468      0.00000      1.38161        -0.000000      0.000000      0.000466
      0.00000      1.92468     13.31485         0.000000     -0.000000      0.000754
      1.92468      0.00000     16.03443         0.000000     -0.000000      0.001339
      0.00000      1.92468      4.15388         0.000000      0.000000     -0.001339
      1.92468      0.00000      6.87346        -0.000000      0.000000     -0.000754
      1.92468      1.92468     17.42202        -0.000000      0.000000     -0.002729
      0.00000      0.00000      2.76629         0.000000     -0.000000      0.002729
      1.92468      1.92468      0.00000        -0.000000      0.000000     -0.000000
      0.00000      0.00000      0.00000        -0.000000      0.000000     -0.000000
      0.00000      0.00000     17.42202        -0.000000      0.000000     -0.002729
      1.92468      1.92468     14.66708         0.000000     -0.000000     -0.002467
      0.00000      0.00000     14.66708        -0.000000      0.000000     -0.002467
      1.92468      1.92468      2.76629         0.000000     -0.000000      0.002729
      1.92468      1.92468      5.52123         0.000000     -0.000000      0.002467
      0.00000      0.00000      5.52123        -0.000000      0.000000      0.002467
      1.92468      0.00000     11.92423         0.000000      0.000000     -0.002463
      0.00000      1.92468      8.26408         0.000000      0.000000      0.002463
 -----------------------------------------------------------------------------------
    total drift:                                0.000000      0.000000      0.000000
```

The levels, in eV, are:

```
on the mesh  k = 0.0000 0.0000 0.0000  highest filled 1.6395  lowest empty 3.4399
```

The gap is 3.4399 − 1.6395 = 1.8004 eV.

Step 3:

```
point 1
DAV:  12    -0.144340255289E+03   -0.86607E-06   -0.58948E-07   648   0.798E-03
   1 F= -.14434026E+03 E0= -.14434026E+03  d E =-.688537E-23
  in kB      -6.23036    -6.23036   -36.49267     0.00000     0.00000    -0.00000
  largest force 169.6 meV/Å
point 2
DAV:  13    -0.144357361342E+03    0.24281E-06   -0.19398E-07   600   0.346E-03
   1 F= -.14435736E+03 E0= -.14435736E+03  d E =-.437892E-18
  in kB       2.60980     2.60980   -29.43089     0.00000     0.00000     0.00000
  largest force 126.6 meV/Å
point 3
DAV:  12    -0.144374298168E+03    0.67942E-06   -0.69486E-07   616   0.558E-03
   1 F= -.14437430E+03 E0= -.14437430E+03  d E =-.199530E-13
  in kB       2.31342     2.31342   -27.03814     0.00000     0.00000     0.00000
  largest force 53.9 meV/Å
point 4
DAV:  19    -0.144390192238E+03   -0.77644E-06   -0.44406E-07   576   0.379E-03
   1 F= -.14439019E+03 E0= -.14439019E+03  d E =-.434655E-19
  in kB       1.15993     1.15993   -21.21273     0.00000     0.00000     0.00000
  largest force 86.3 meV/Å
point 5
DAV:  15    -0.144409799792E+03    0.70012E-06   -0.18666E-07   624   0.610E-03
   1 F= -.14440980E+03 E0= -.14440980E+03  d E =-.224798E-19
  in kB       0.44081     0.44081   -10.70048     0.00000    -0.00000     0.00000
  largest force 70.1 meV/Å
point 6
DAV:  14    -0.144417272427E+03   -0.78149E-06   -0.11615E-06   696   0.661E-03
   1 F= -.14441727E+03 E0= -.14441727E+03  d E =-.600892E-19
  in kB      -0.21442    -0.21442    -1.02649     0.00000     0.00000     0.00000
  largest force 96.0 meV/Å
point 7
DAV:  15    -0.144415351027E+03   -0.28534E-06   -0.17121E-07   616   0.414E-03
   1 F= -.14441535E+03 E0= -.14441535E+03  d E =-.507266E-28
  in kB      -0.06074    -0.06074    -8.34952     0.00000    -0.00000     0.00000
  largest force 16.4 meV/Å
point 8
DAV:  14    -0.144419925599E+03    0.31271E-06   -0.34427E-07   624   0.402E-03
   1 F= -.14441993E+03 E0= -.14441993E+03  d E =-.149589E-18
  in kB       0.16641     0.16641    -4.50935     0.00000     0.00000     0.00000
  largest force 20.5 meV/Å
point 9
DAV:   8    -0.144419183598E+03    0.91250E-07   -0.14647E-06   840   0.105E-02
   1 F= -.14441918E+03 E0= -.14441918E+03  d E =-.980140E-15
  in kB       0.01667     0.01667    -5.60711     0.00000    -0.00000     0.00000
  largest force 6.3 meV/Å
```

The last point's cell, positions and forces are:

```
  volume of cell :      308.78
      direct lattice vectors                 reciprocal lattice vectors
     3.853497222  0.000000000  0.000000000     0.259504534  0.000000000  0.000000000
     0.000000000  3.853497222  0.000000000     0.000000000  0.259504534  0.000000000
     0.000000000  0.000000000 20.793955700     0.000000000  0.000000000  0.048090898

 POSITION                                       TOTAL-FORCE (eV/Angst)
 -----------------------------------------------------------------------------------
      0.00000      1.92675     19.42176         0.000000      0.000000      0.000673
      1.92675      0.00000      1.37220         0.000000      0.000000     -0.000673
      0.00000      1.92675     13.97987        -0.000000      0.000000      0.002387
      1.92675      0.00000     16.67391         0.000000      0.000000     -0.006274
      0.00000      1.92675      4.12005        -0.000000      0.000000      0.006274
      1.92675      0.00000      6.81408        -0.000000      0.000000     -0.002387
      1.92675      1.92675     18.04800         0.000000     -0.000000      0.002768
      0.00000      0.00000      2.74595        -0.000000     -0.000000     -0.002768
      1.92675      1.92675      0.00000         0.000000      0.000000      0.000000
      0.00000      0.00000      0.00000        -0.000000      0.000000      0.000000
      0.00000      0.00000     18.04800        -0.000000      0.000000      0.002768
      1.92675      1.92675     15.31590         0.000000     -0.000000      0.001361
      0.00000      0.00000     15.31590         0.000000     -0.000000      0.001361
      1.92675      1.92675      2.74595         0.000000      0.000000     -0.002768
      1.92675      1.92675      5.47806        -0.000000     -0.000000     -0.001361
      0.00000      0.00000      5.47806        -0.000000      0.000000     -0.001361
      1.92675      0.00000     12.58325         0.000000      0.000000      0.001300
      0.00000      1.92675      8.21070         0.000000     -0.000000     -0.001300
 -----------------------------------------------------------------------------------
    total drift:                                0.000000      0.000000     -0.000000
```

The levels, in eV, are:

```
on the mesh  k = 0.0000 0.0000 0.0000  highest filled 1.5136  lowest empty 2.6231
```

The gap is 2.6231 − 1.5136 = 1.1095 eV.

The table follows the longest of each kind of bond that the unstrained crystal has, which are the contacts within 1.2 times an atom's nearest distance and under 1 Å longer than the sum of the covalent radii, or else under 1.1 times that sum, counting only a cation's distances to anions. Together, the steps are:

| strain (%) | stress (GPa) | energy (meV/atom) | volume (Å³/atom) | space group | gap on the mesh (eV) | longest Cs–O (Å) | longest Na–O (Å) |
| --- | --- | --- | --- | --- | --- | --- | --- |
| 0.00 | -0.056 | 0.00 | 15.860 | P4/nmm | 2.483 | 3.041 | 2.372 |
| 3.00 | 0.619 | 1.19 | 16.210 | P4/nmm | 2.283 | 3.052 | 2.370 |
| 6.09 | 1.195 | 4.49 | 16.619 | P4/nmm | 1.800 | 3.057 | 2.373 |
| 9.27 | 0.483 | 7.72 | 17.154 | P4/nmm | 1.109 | 3.062 | 2.367 |

In the relaxed steps the other five stresses stay within 0.014 GPa of the unstrained cell's. The first step's rise in stress over its strain is 22.5 GPa, where the elastic tensor, calculated separately, gives 42.2 for a very small one. The work of a step is the mean of stress times volume at its two ends, times its logarithmic strain, summed over the components. Up to step 2 that comes to 3.7 meV per atom, against a rise in energy of 4.5.

The highest stress is 1.19 GPa, at step 2, so the peak lies at a strain between 3.0 and 9.3%. If the curve bends downwards, no step rises by more than the one before it, so the peak is at most 2 × 1.195 − 0.619 = 1.77 GPa. The strength is then 1.19 to 1.77 GPa. At step 3 the bond that has stretched most in proportion, which need not be the longest, is Cs–O, from 3.04 Å at rest to 3.06.

### The pull along [0 1 0]

In Cartesian axes the pull is along (0.00, 1.00, 0.00). Each step adds a strain of 3% to the last cell.

Step 1:

```
point 1
DAV:  12    -0.144493767685E+03    0.93845E-07   -0.11360E-06   944   0.164E-02
   1 F= -.14449377E+03 E0= -.14449377E+03  d E =-.405934E-18
  in kB       1.47549   -22.57006    -0.15005     0.00000     0.00000     0.00000
  largest force 47.7 meV/Å
point 2
DAV:   8    -0.144494443315E+03   -0.17911E-06   -0.88306E-07  1112   0.127E-02
   1 F= -.14449444E+03 E0= -.14449444E+03  d E =-.372398E-12
  in kB       0.08006   -22.91666    -0.62662     0.00000     0.00000     0.00000
  largest force 9.2 meV/Å
point 3
DAV:  10    -0.144494625089E+03   -0.37527E-06   -0.14781E-07   936   0.340E-03
   1 F= -.14449463E+03 E0= -.14449463E+03  d E =-.210798E-11
  in kB      -0.31552   -22.85180    -0.61368     0.00000     0.00000     0.00000
  largest force 8.3 meV/Å
point 4
DAV:  13    -0.144493212132E+03    0.36095E-06   -0.18082E-07   928   0.419E-03
   1 F= -.14449321E+03 E0= -.14449321E+03  d E =-.692968E-27
  in kB      -1.15662   -22.55522    -0.30226     0.00000     0.00000     0.00000
  largest force 20.8 meV/Å
point 5
DAV:  13    -0.144494736581E+03    0.23605E-06   -0.11411E-07   888   0.308E-03
   1 F= -.14449474E+03 E0= -.14449474E+03  d E =-.258172E-11
  in kB      -0.33128   -22.61676    -0.31946     0.00000     0.00000     0.00000
  largest force 8.7 meV/Å
```

The last point's cell, positions and forces are:

```
  volume of cell :      289.78
      direct lattice vectors                 reciprocal lattice vectors
     3.852431577  0.000000000  0.000000000     0.259576317  0.000000000  0.000000000
     0.000000000  3.989422500  0.000000000     0.000000000  0.250662847  0.000000000
     0.000000000  0.000000000 18.855113688     0.000000000  0.000000000  0.053036010

 POSITION                                       TOTAL-FORCE (eV/Angst)
 -----------------------------------------------------------------------------------
      0.00000      1.99471     17.49592         0.000000      0.000000     -0.001118
      1.92622      0.00000      1.35919        -0.000000      0.000000      0.001118
      0.00000      1.99471     12.11704        -0.000000      0.000000      0.001810
      1.92622      0.00000     14.77413         0.000000     -0.000000     -0.000415
      0.00000      1.99471      4.08098        -0.000000      0.000000      0.000415
      1.92622      0.00000      6.73808         0.000000     -0.000000     -0.001810
      1.92622      1.99471     16.12825        -0.000000     -0.000000     -0.001041
      0.00000      0.00000      2.72687         0.000000      0.000000      0.001041
      1.92622      1.99471      0.00424         0.000000     -0.000000      0.001662
      0.00000      0.00000     18.85088        -0.000000      0.000000     -0.001662
      0.00000      0.00000     16.14504         0.000000     -0.000000      0.003642
      1.92622      1.99471     13.43981         0.000000      0.000000     -0.008671
      0.00000      0.00000     13.43607        -0.000000     -0.000000      0.001366
      1.92622      1.99471      2.71007        -0.000000      0.000000     -0.003642
      1.92622      1.99471      5.41904         0.000000      0.000000     -0.001366
      0.00000      0.00000      5.41530        -0.000000      0.000000      0.008671
      1.92622      0.00000     10.81602        -0.000000     -0.000000     -0.001854
      0.00000      1.99471      8.03909         0.000000      0.000000      0.001854
 -----------------------------------------------------------------------------------
    total drift:                                0.000000      0.000000      0.000000
```

The levels, in eV, are:

```
on the mesh  k = 0.0000 0.0000 0.0000  highest filled 1.7879  lowest empty 4.1684
```

The gap is 4.1684 − 1.7879 = 2.3805 eV.

Step 2:

```
point 1
DAV:  13    -0.144321137386E+03   -0.36754E-06   -0.83412E-07   952   0.108E-02
   1 F= -.14432114E+03 E0= -.14432114E+03  d E =-.475006E-13
  in kB       0.29414   -42.27787    -0.06613     0.00000     0.00000     0.00000
  largest force 28.3 meV/Å
point 2
DAV:  17    -0.144320801626E+03   -0.58672E-06   -0.55545E-07   920   0.695E-03
   1 F= -.14432080E+03 E0= -.14432080E+03  d E =-.190609E-27
  in kB       0.15359   -41.78684    -0.43813     0.00000     0.00000     0.00000
  largest force 17.6 meV/Å
point 3
DAV:  18    -0.144321663031E+03    0.25441E-06   -0.10940E-07   792   0.250E-03
   1 F= -.14432166E+03 E0= -.14432166E+03  d E =-.389911E-29
  in kB      -0.10261   -42.02994     0.04672     0.00000     0.00000     0.00000
  largest force 4.2 meV/Å
```

The last point's cell, positions and forces are:

```
  volume of cell :      293.38
      direct lattice vectors                 reciprocal lattice vectors
     3.830516755  0.000000000  0.000000000     0.261061383  0.000000000  0.000000000
     0.000000000  4.109105200  0.000000000     0.000000000  0.243361985  0.000000000
     0.000000000  0.000000000 18.639165151     0.000000000  0.000000000  0.053650472

 POSITION                                       TOTAL-FORCE (eV/Angst)
 -----------------------------------------------------------------------------------
      0.00000      2.05455     17.28465        -0.000000      0.000000     -0.000402
      1.91526      0.00000      1.35452        -0.000000     -0.000000      0.000402
      0.00000      2.05455     11.92929         0.000000     -0.000000     -0.000318
      1.91526      0.00000     14.57370         0.000000      0.000000     -0.002114
      0.00000      2.05455      4.06546        -0.000000     -0.000000      0.002114
      1.91526      0.00000      6.70988        -0.000000     -0.000000      0.000318
      1.91526      2.05455     15.91328        -0.000000     -0.000000      0.002512
      0.00000      0.00000      2.72588         0.000000      0.000000     -0.002512
      1.91526      2.05455      0.00315        -0.000000     -0.000000      0.000895
      0.00000      0.00000     18.63602         0.000000      0.000000     -0.000895
      0.00000      0.00000     15.95034         0.000000     -0.000000      0.002402
      1.91526      2.05455     13.23944        -0.000000      0.000000     -0.004209
      0.00000      0.00000     13.24693         0.000000      0.000000     -0.000586
      1.91526      2.05455      2.68882        -0.000000      0.000000     -0.002402
      1.91526      2.05455      5.39224         0.000000     -0.000000      0.000586
      0.00000      0.00000      5.39972         0.000000     -0.000000      0.004209
      1.91526      0.00000     10.65712         0.000000     -0.000000     -0.001191
      0.00000      2.05455      7.98205        -0.000000     -0.000000      0.001191
 -----------------------------------------------------------------------------------
    total drift:                                0.000000     -0.000000     -0.000000
```

The levels, in eV, are:

```
on the mesh  k = 0.0000 0.0000 0.0000  highest filled 1.7632  lowest empty 4.0364
```

The gap is 4.0364 − 1.7632 = 2.2732 eV.

Step 3:

```
point 1
DAV:  13    -0.144043976675E+03    0.48379E-06   -0.91031E-07   952   0.868E-03
   1 F= -.14404398E+03 E0= -.14404398E+03  d E =-.105651E-19
  in kB      -0.53553   -55.50451     1.04604     0.00000     0.00000     0.00000
  largest force 45.9 meV/Å
point 2
DAV:  15    -0.144048132488E+03    0.36194E-06   -0.96046E-08   912   0.338E-03
   1 F= -.14404813E+03 E0= -.14404813E+03  d E =-.160524E-11
  in kB      -0.21061   -57.23958    -0.08110     0.00000     0.00000     0.00000
  largest force 12.5 meV/Å
point 3
DAV:   9    -0.144048249798E+03   -0.67459E-06   -0.20771E-07   904   0.412E-03
   1 F= -.14404825E+03 E0= -.14404825E+03  d E =-.287549E-27
  in kB      -0.09990   -57.24986    -0.25857     0.00000     0.00000     0.00000
  largest force 1.7 meV/Å
```

The last point's cell, positions and forces are:

```
  volume of cell :      297.12
      direct lattice vectors                 reciprocal lattice vectors
     3.809625413  0.000000000  0.000000000     0.262492999  0.000000000  0.000000000
     0.000000000  4.232378400  0.000000000     0.000000000  0.236273770  0.000000000
     0.000000000  0.000000000 18.427332458     0.000000000  0.000000000  0.054267214

 POSITION                                       TOTAL-FORCE (eV/Angst)
 -----------------------------------------------------------------------------------
      0.00000      2.11619     17.07462        -0.000000      0.000000      0.000631
      1.90481      0.00000      1.35271         0.000000      0.000000     -0.000631
      0.00000      2.11619     11.73470        -0.000000      0.000000      0.000226
      1.90481      0.00000     14.37385         0.000000     -0.000000      0.000533
      0.00000      2.11619      4.05348        -0.000000      0.000000     -0.000533
      1.90481      0.00000      6.69263         0.000000     -0.000000     -0.000226
      1.90481      2.11619     15.70034        -0.000000     -0.000000      0.000664
      0.00000      0.00000      2.72700         0.000000      0.000000     -0.000664
      1.90481      2.11619      0.00001         0.000000     -0.000000     -0.000015
      0.00000      0.00000     18.42733        -0.000000      0.000000      0.000015
      0.00000      0.00000     15.75359        -0.000000     -0.000000      0.000801
      1.90481      2.11619     13.03200         0.000000      0.000000     -0.001253
      0.00000      0.00000     13.06156        -0.000000      0.000000     -0.001671
      1.90481      2.11619      2.67374        -0.000000      0.000000     -0.000801
      1.90481      2.11619      5.36577         0.000000     -0.000000      0.001671
      0.00000      0.00000      5.39533        -0.000000     -0.000000      0.001253
      1.90481      0.00000     10.49438         0.000000      0.000000     -0.001103
      0.00000      2.11619      7.93296        -0.000000     -0.000000      0.001103
 -----------------------------------------------------------------------------------
    total drift:                                0.000000      0.000000      0.000000
```

The levels, in eV, are:

```
on the mesh  k = 0.0000 0.0000 0.0000  highest filled 1.7462  lowest empty 3.8907
```

The gap is 3.8907 − 1.7462 = 2.1445 eV.

Step 4:

```
point 1
DAV:  14    -0.143697425042E+03    0.63012E-06   -0.75931E-07   976   0.675E-03
   1 F= -.14369743E+03 E0= -.14369743E+03  d E =-.145276E-12
  in kB       0.46522   -68.28076     1.06947     0.00000     0.00000     0.00000
  largest force 30.7 meV/Å
point 2
DAV:  13    -0.143699068882E+03    0.70501E-06   -0.20551E-07   912   0.394E-03
   1 F= -.14369907E+03 E0= -.14369907E+03  d E =-.550137E-11
  in kB      -0.21512   -69.35897    -0.06662     0.00000     0.00000     0.00000
  largest force 12.1 meV/Å
point 3
DAV:  11    -0.143699153501E+03   -0.38600E-06   -0.79482E-08   888   0.221E-03
   1 F= -.14369915E+03 E0= -.14369915E+03  d E =-.782971E-18
  in kB      -0.08792   -69.10127    -0.24780     0.00000     0.00000     0.00000
  largest force 3.9 meV/Å
```

The last point's cell, positions and forces are:

```
  volume of cell :      300.35
      direct lattice vectors                 reciprocal lattice vectors
     3.795906603  0.000000000  0.000000000     0.263441677  0.000000000  0.000000000
     0.000000000  4.359349800  0.000000000     0.000000000  0.229392007  0.000000000
     0.000000000  0.000000000 18.150417031     0.000000000  0.000000000  0.055095153

 POSITION                                       TOTAL-FORCE (eV/Angst)
 -----------------------------------------------------------------------------------
      0.00000      2.17967     16.79583        -0.000000     -0.000000      0.000116
      1.89795      0.00000      1.35459         0.000000     -0.000000     -0.000116
      0.00000      2.17967     11.45863         0.000000     -0.000000     -0.000687
      1.89795      0.00000     14.10278        -0.000000     -0.000000     -0.000899
      0.00000      2.17967      4.04763        -0.000000      0.000000      0.000899
      1.89795      0.00000      6.69179        -0.000000      0.000000      0.000687
      1.89795      2.17967     15.41773        -0.000000      0.000000      0.003904
      0.00000      0.00000      2.73268         0.000000     -0.000000     -0.003904
      1.89795      2.17967     18.14134         0.000000      0.000000     -0.001132
      0.00000      0.00000      0.00908        -0.000000      0.000000      0.001132
      0.00000      0.00000     15.48613         0.000000     -0.000000      0.001028
      1.89795      2.17967     12.73834         0.000000      0.000000      0.000255
      0.00000      0.00000     12.80757         0.000000      0.000000      0.000886
      1.89795      2.17967      2.66428        -0.000000      0.000000     -0.001028
      1.89795      2.17967      5.34285        -0.000000     -0.000000     -0.000886
      0.00000      0.00000      5.41207         0.000000     -0.000000     -0.000255
      1.89795      0.00000     10.26669        -0.000000      0.000000     -0.002972
      0.00000      2.17967      7.88372         0.000000      0.000000      0.002972
 -----------------------------------------------------------------------------------
    total drift:                                0.000000      0.000000      0.000000
```

The levels, in eV, are:

```
on the mesh  k = 0.0000 0.0000 0.0000  highest filled 1.7303  lowest empty 3.7411
```

The gap is 3.7411 − 1.7303 = 2.0108 eV.

Step 5:

```
point 1
DAV:  16    -0.143295883525E+03    0.21978E-06   -0.62843E-08   928   0.307E-03
   1 F= -.14329588E+03 E0= -.14329588E+03  d E =-.188244E-25
  in kB       0.37782   -75.01029     0.84219     0.00000     0.00000     0.00000
  largest force 16.1 meV/Å
point 2
DAV:  10    -0.143296341911E+03    0.55273E-06   -0.80979E-08   912   0.336E-03
   1 F= -.14329634E+03 E0= -.14329634E+03  d E =-.176286E-25
  in kB      -0.08304   -75.16339    -0.17729     0.00000     0.00000     0.00000
  largest force 5.1 meV/Å
```

The last point's cell, positions and forces are:

```
  volume of cell :      303.98
      direct lattice vectors                 reciprocal lattice vectors
     3.782693638  0.000000000  0.000000000     0.264361880  0.000000000  0.000000000
     0.000000000  4.490130300  0.000000000     0.000000000  0.222710686  0.000000000
     0.000000000  0.000000000 17.897092663     0.000000000  0.000000000  0.055874997

 POSITION                                       TOTAL-FORCE (eV/Angst)
 -----------------------------------------------------------------------------------
      0.00000      2.24507     16.53795        -0.000000      0.000000     -0.000172
      1.89135      0.00000      1.35914         0.000000     -0.000000      0.000172
      0.00000      2.24507     11.19595        -0.000000     -0.000000     -0.000262
      1.89135      0.00000     13.85444         0.000000     -0.000000     -0.001003
      0.00000      2.24507      4.04265         0.000000      0.000000      0.001003
      1.89135      0.00000      6.70115         0.000000     -0.000000      0.000262
      1.89135      2.24507     15.15823         0.000000      0.000000      0.000635
      0.00000      0.00000      2.73886        -0.000000     -0.000000     -0.000635
      1.89135      2.24507     17.87499         0.000000      0.000000     -0.000412
      0.00000      0.00000      0.02210        -0.000000     -0.000000      0.000412
      0.00000      0.00000     15.23791        -0.000000      0.000000      0.005142
      1.89135      2.24507     12.46145         0.000000      0.000000     -0.001445
      0.00000      0.00000     12.57615        -0.000000      0.000000     -0.000696
      1.89135      2.24507      2.65918         0.000000     -0.000000     -0.005142
      1.89135      2.24507      5.32094         0.000000     -0.000000      0.000696
      0.00000      0.00000      5.43564        -0.000000     -0.000000      0.001445
      1.89135      0.00000     10.05194        -0.000000     -0.000000      0.000790
      0.00000      2.24507      7.84515         0.000000      0.000000     -0.000790
 -----------------------------------------------------------------------------------
    total drift:                                0.000000      0.000000      0.000000
```

The levels, in eV, are:

```
on the mesh  k = 0.0000 0.0000 0.0000  highest filled 1.7055  lowest empty 3.5779
```

The gap is 3.5779 − 1.7055 = 1.8724 eV.

Step 6:

```
point 1
DAV:  13    -0.142859120257E+03   -0.76561E-06   -0.14589E-06  1128   0.197E-02
   1 F= -.14285912E+03 E0= -.14285912E+03  d E =-.831971E-11
  in kB       0.42645   -79.93745     1.19527     0.00000     0.00000     0.00000
  largest force 18.9 meV/Å
point 2
DAV:   9    -0.142860121527E+03   -0.29650E-09   -0.35601E-07   936   0.552E-03
   1 F= -.14286012E+03 E0= -.14286012E+03  d E =-.752476E-25
  in kB      -0.09931   -79.57077    -0.17834     0.00000     0.00000     0.00000
  largest force 2.4 meV/Å
```

The last point's cell, positions and forces are:

```
  volume of cell :      308.80
      direct lattice vectors                 reciprocal lattice vectors
     3.767417846  0.000000000  0.000000000     0.265433791  0.000000000  0.000000000
     0.000000000  4.624834200  0.000000000     0.000000000  0.216223968  0.000000000
     0.000000000  0.000000000 17.723254728     0.000000000  0.000000000  0.056423045

 POSITION                                       TOTAL-FORCE (eV/Angst)
 -----------------------------------------------------------------------------------
      0.00000      2.31242     16.35534        -0.000000      0.000000      0.001290
      1.88371      0.00000      1.36791         0.000000     -0.000000     -0.001290
      0.00000      2.31242     10.99416        -0.000000     -0.000000      0.001040
      1.88371      0.00000     13.68422         0.000000     -0.000000     -0.000291
      0.00000      2.31242      4.03903         0.000000     -0.000000      0.000291
      1.88371      0.00000      6.72910         0.000000      0.000000     -0.001040
      1.88371      2.31242     14.97372         0.000000     -0.000000     -0.000342
      0.00000      0.00000      2.74953        -0.000000      0.000000      0.000342
      1.88371      2.31242     17.67869         0.000000      0.000000     -0.001034
      0.00000      0.00000      0.04456        -0.000000     -0.000000      0.001034
      0.00000      0.00000     15.07068        -0.000000     -0.000000     -0.002399
      1.88371      2.31242     12.24405        -0.000000     -0.000000     -0.000018
      0.00000      0.00000     12.42210        -0.000000     -0.000000     -0.000681
      1.88371      2.31242      2.65258         0.000000      0.000000      0.002399
      1.88371      2.31242      5.30116        -0.000000     -0.000000      0.000681
      0.00000      0.00000      5.47921         0.000000      0.000000      0.000018
      1.88371      0.00000      9.89342         0.000000     -0.000000     -0.000691
      0.00000      2.31242      7.82983        -0.000000     -0.000000      0.000691
 -----------------------------------------------------------------------------------
    total drift:                                0.000000      0.000000      0.000000
```

The levels, in eV, are:

```
on the mesh  k = 0.0000 0.0000 0.0000  highest filled 1.6509  lowest empty 3.3924
```

The gap is 3.3924 − 1.6509 = 1.7415 eV.

Step 7:

```
point 1
DAV:  12    -0.142409270997E+03    0.69227E-06   -0.66220E-06  1888   0.323E-02
   1 F= -.14240927E+03 E0= -.14240927E+03  d E =-.238664E-23
  in kB       0.74981   -79.39756     1.43787     0.00000     0.00000     0.00000
  largest force 14.8 meV/Å
point 2
DAV:  10    -0.142410521878E+03   -0.75287E-06   -0.15561E-07   912   0.400E-03
   1 F= -.14241052E+03 E0= -.14241052E+03  d E =-.638414E-25
  in kB      -0.08753   -79.77199    -0.06207     0.00000     0.00000     0.00000
  largest force 11.5 meV/Å
point 3
DAV:   9    -0.142410743105E+03    0.55178E-06   -0.86390E-07   936   0.817E-03
   1 F= -.14241074E+03 E0= -.14241074E+03  d E =-.117949E-22
  in kB      -0.04398   -79.28468    -0.27689     0.00000     0.00000     0.00000
  largest force 6.2 meV/Å
```

The last point's cell, positions and forces are:

```
  volume of cell :      315.03
      direct lattice vectors                 reciprocal lattice vectors
     3.752572608  0.000000000  0.000000000     0.266483851  0.000000000  0.000000000
     0.000000000  4.763579200  0.000000000     0.000000000  0.209926183  0.000000000
     0.000000000  0.000000000 17.623190848     0.000000000  0.000000000  0.056743413

 POSITION                                       TOTAL-FORCE (eV/Angst)
 -----------------------------------------------------------------------------------
      0.00000      2.38179     16.24100         0.000000      0.000000      0.001364
      1.87629      0.00000      1.38219        -0.000000      0.000000     -0.001364
      0.00000      2.38179     10.85192        -0.000000     -0.000000      0.002104
      1.87629      0.00000     13.57765        -0.000000     -0.000000      0.001071
      0.00000      2.38179      4.04554         0.000000     -0.000000     -0.001071
      1.87629      0.00000      6.77127         0.000000     -0.000000     -0.002104
      1.87629      2.38179     14.85749         0.000000      0.000000      0.004454
      0.00000      0.00000      2.76570        -0.000000     -0.000000     -0.004454
      1.87629      2.38179     17.55557         0.000000      0.000000      0.006197
      0.00000      0.00000      0.06762        -0.000000     -0.000000     -0.006197
      0.00000      0.00000     14.96375         0.000000     -0.000000     -0.000016
      1.87629      2.38179     12.08661        -0.000000     -0.000000     -0.000684
      0.00000      0.00000     12.32849        -0.000000      0.000000      0.002018
      1.87629      2.38179      2.65944        -0.000000      0.000000      0.000016
      1.87629      2.38179      5.29470         0.000000     -0.000000     -0.002018
      0.00000      0.00000      5.53658         0.000000      0.000000      0.000684
      1.87629      0.00000      9.78674        -0.000000      0.000000     -0.002591
      0.00000      2.38179      7.83645         0.000000      0.000000      0.002591
 -----------------------------------------------------------------------------------
    total drift:                                0.000000      0.000000      0.000000
```

The levels, in eV, are:

```
on the mesh  k = 0.0000 0.0000 0.0000  highest filled 1.5599  lowest empty 3.1851
```

The gap is 3.1851 − 1.5599 = 1.6252 eV.

Step 8:

```
point 1
DAV:  15    -0.141951101924E+03   -0.34423E-06   -0.37444E-07   920   0.691E-03
   1 F= -.14195110E+03 E0= -.14195110E+03  d E =-.985612E-18
  in kB       1.67072   -78.89304     0.73993     0.00000     0.00000     0.00000
  largest force 21.9 meV/Å
point 2
DAV:  11    -0.141952621794E+03    0.63329E-06   -0.24212E-08   912   0.128E-03
   1 F= -.14195262E+03 E0= -.14195262E+03  d E =-.127068E-15
  in kB      -0.20321   -78.75566    -0.27234     0.00000     0.00000     0.00000
  largest force 5.0 meV/Å
```

The last point's cell, positions and forces are:

```
  volume of cell :      322.50
      direct lattice vectors                 reciprocal lattice vectors
     3.737422274  0.000000000  0.000000000     0.267564093  0.000000000  0.000000000
     0.000000000  4.906486600  0.000000000     0.000000000  0.203811827  0.000000000
     0.000000000  0.000000000 17.586800626     0.000000000  0.000000000  0.056860825

 POSITION                                       TOTAL-FORCE (eV/Angst)
 -----------------------------------------------------------------------------------
      0.00000      2.45324     16.18500         0.000000     -0.000000      0.000203
      1.86871      0.00000      1.40181         0.000000      0.000000     -0.000203
      0.00000      2.45324     10.76345         0.000000      0.000000      0.001160
      1.86871      0.00000     13.53765        -0.000000      0.000000     -0.000809
      0.00000      2.45324      4.04915        -0.000000     -0.000000      0.000809
      1.86871      0.00000      6.82335        -0.000000     -0.000000     -0.001160
      1.86871      2.45324     14.79844         0.000000      0.000000     -0.003729
      0.00000      0.00000      2.78837        -0.000000      0.000000      0.003729
      1.86871      2.45324     17.48704        -0.000000      0.000000      0.000679
      0.00000      0.00000      0.09976         0.000000     -0.000000     -0.000679
      0.00000      0.00000     14.92521        -0.000000     -0.000000      0.001676
      1.86871      2.45324     11.98076         0.000000      0.000000      0.004806
      0.00000      0.00000     12.30148        -0.000000     -0.000000     -0.005041
      1.86871      2.45324      2.66159        -0.000000      0.000000     -0.001676
      1.86871      2.45324      5.28532         0.000000      0.000000      0.005041
      0.00000      0.00000      5.60604        -0.000000     -0.000000     -0.004806
      1.86871      0.00000      9.72830         0.000000      0.000000     -0.003361
      0.00000      2.45324      7.85850         0.000000     -0.000000      0.003361
 -----------------------------------------------------------------------------------
    total drift:                                0.000000      0.000000      0.000000
```

The levels, in eV, are:

```
on the mesh  k = 0.0000 0.0000 0.0000  highest filled 1.4432  lowest empty 2.9654
```

The gap is 2.9654 − 1.4432 = 1.5222 eV.

Step 9:

```
point 1
DAV:  14    -0.141491999030E+03   -0.68244E-06   -0.86186E-07  1000   0.792E-03
   1 F= -.14149200E+03 E0= -.14149200E+03  d E =-.178467E-26
  in kB       0.58958   -76.47475     0.99259     0.00000     0.00000     0.00000
  largest force 21.2 meV/Å
point 2
DAV:   8    -0.141494010174E+03   -0.31530E-06   -0.14409E-06  1152   0.100E-02
   1 F= -.14149401E+03 E0= -.14149401E+03  d E =-.511970E-22
  in kB       0.01505   -75.98848     0.01844     0.00000     0.00000     0.00000
  largest force 4.3 meV/Å
```

The last point's cell, positions and forces are:

```
  volume of cell :      330.75
      direct lattice vectors                 reciprocal lattice vectors
     3.719719514  0.000000000  0.000000000     0.268837475  0.000000000  0.000000000
     0.000000000  5.053681200  0.000000000     0.000000000  0.197875560  0.000000000
     0.000000000  0.000000000 17.594563369     0.000000000  0.000000000  0.056835738

 POSITION                                       TOTAL-FORCE (eV/Angst)
 -----------------------------------------------------------------------------------
      0.00000      2.52684     16.17744        -0.000000     -0.000000      0.001640
      1.85986      0.00000      1.41713         0.000000      0.000000     -0.001640
      0.00000      2.52684     10.71210        -0.000000      0.000000      0.000507
      1.85986      0.00000     13.53989         0.000000      0.000000     -0.000265
      0.00000      2.52684      4.05468        -0.000000     -0.000000      0.000265
      1.85986      0.00000      6.88246         0.000000     -0.000000     -0.000507
      1.85986      2.52684     14.79325        -0.000000     -0.000000      0.002183
      0.00000      0.00000      2.80131        -0.000000      0.000000     -0.002183
      1.85986      2.52684     17.47066         0.000000      0.000000     -0.001832
      0.00000      0.00000      0.12390        -0.000000     -0.000000      0.001832
      0.00000      0.00000     14.92696        -0.000000     -0.000000     -0.004232
      1.85986      2.52684     11.91680        -0.000000     -0.000000      0.002020
      0.00000      0.00000     12.31070         0.000000      0.000000     -0.004293
      1.85986      2.52684      2.66760         0.000000      0.000000      0.004232
      1.85986      2.52684      5.28387         0.000000     -0.000000      0.004293
      0.00000      0.00000      5.67776         0.000000      0.000000     -0.002020
      1.85986      0.00000      9.70152         0.000000      0.000000     -0.001853
      0.00000      2.52684      7.89304         0.000000     -0.000000      0.001853
 -----------------------------------------------------------------------------------
    total drift:                                0.000000      0.000000      0.000000
```

The levels, in eV, are:

```
on the mesh  k = 0.0000 0.0000 0.0000  highest filled 1.3219  lowest empty 2.7444
```

The gap is 2.7444 − 1.3219 = 1.4225 eV.

The table follows the longest of each kind of bond that the unstrained crystal has, which are the contacts within 1.2 times an atom's nearest distance and under 1 Å longer than the sum of the covalent radii, or else under 1.1 times that sum, counting only a cation's distances to anions. Together, the steps are:

| strain (%) | stress (GPa) | energy (meV/atom) | volume (Å³/atom) | space group | gap on the mesh (eV) | longest Cs–O (Å) | longest Na–O (Å) |
| --- | --- | --- | --- | --- | --- | --- | --- |
| 0.00 | -0.070 | 0.00 | 15.860 | P4/nmm | 2.483 | 3.041 | 2.372 |
| 3.00 | 2.179 | 3.52 | 16.099 | Pmmn | 2.381 | 3.063 | 2.411 |
| 6.09 | 4.121 | 13.14 | 16.299 | Pmmn | 2.273 | 3.083 | 2.459 |
| 9.27 | 5.644 | 28.33 | 16.507 | Pmmn | 2.144 | 3.106 | 2.512 |
| 12.55 | 6.830 | 47.72 | 16.686 | Pmmn | 2.011 | 3.126 | 2.572 |
| 15.93 | 7.437 | 70.10 | 16.888 | Pmmn | 1.872 | 3.151 | 2.642 |
| 19.41 | 7.879 | 94.33 | 17.156 | Pmmn | 1.742 | 3.179 | 2.724 |
| 22.99 | 7.852 | 119.30 | 17.501 | Pmmn | 1.625 | 3.214 | 2.810 |
| 26.68 | 7.801 | 144.75 | 17.917 | Pmmn | 1.522 | 3.253 | 2.906 |
| 30.48 | 7.526 | 170.23 | 18.375 | Pmmn | 1.423 | 3.296 | 3.003 |

In the relaxed steps the other five stresses stay within 0.031 GPa of the unstrained cell's. The first step's rise in stress over its strain is 75.0 GPa, where the elastic tensor, calculated separately, gives 81.5 for a very small one. The work of a step is the mean of stress times volume at its two ends, times its logarithmic strain, summed over the components. Up to step 6 that comes to 93.3 meV per atom, against a rise in energy of 94.3.

The highest stress is 7.88 GPa, at step 6, so the peak lies at a strain between 15.9 and 23.0%. If the curve bends downwards, no step rises by more than the one before it, so the peak is at most 2 × 7.879 − 7.437 = 8.32 GPa. The strength is then 7.88 to 8.32 GPa. At step 7 the bond that has stretched most in proportion, which need not be the longest, is Na–O, from 2.35 Å at rest to 2.80. By the last relaxed step a new bond has formed, Cs–O, from 4.15 Å at rest to 2.82, so the structure is rearranging and not only stretching. A contact that was no bond at rest counts as a new one once it comes from beyond 1.25 to within 1.15 times its atom's nearest distance at rest, or from beyond 1.5 to within 1.2, if it is then under 1 Å longer than the sum of the covalent radii.

### The shear on (0 0 1) along [0 1 0]

In Cartesian axes the plane's normal is (0.00, 0.00, 1.00), and the side that it faces slides along (0.00, 1.00, 0.00). Each step adds a strain of 4% to the last cell. At step 2 the stress fell when the relaxation started from the guess, so that run is set aside, and from that step on the listings are of runs without one.

Step 1:

```
point 1
DAV:  14    -0.144526703778E+03    0.88477E-06   -0.25552E-07   936   0.543E-03
   1 F= -.14452670E+03 E0= -.14452670E+03  d E =-.355125E-13
  in kB      -0.05343    -0.49293     0.29050     0.00000    -8.66717     0.00000
  largest force 21.5 meV/Å
point 2
DAV:  12    -0.144528075138E+03    0.27511E-06   -0.45784E-08   936   0.208E-03
   1 F= -.14452808E+03 E0= -.14452808E+03  d E =-.224413E-11
  in kB      -0.42399    -0.21700     0.01678     0.00000    -8.62925     0.00000
  largest force 19.9 meV/Å
point 3
DAV:  11    -0.144529071909E+03   -0.59751E-06   -0.10530E-06  1056   0.797E-03
   1 F= -.14452907E+03 E0= -.14452907E+03  d E =-.327432E-20
  in kB      -0.66185     0.03623     0.16367     0.00000    -7.93653     0.00000
  largest force 44.1 meV/Å
point 4
DAV:  14    -0.144529048649E+03   -0.49233E-06   -0.34007E-07   912   0.350E-03
   1 F= -.14452905E+03 E0= -.14452905E+03  d E =-.268439E-26
  in kB      -0.34648    -0.14965    -0.16804     0.00000    -8.48579     0.00000
  largest force 10.2 meV/Å
point 5
DAV:  14    -0.144530123887E+03    0.18792E-06   -0.56328E-08   872   0.236E-03
   1 F= -.14453012E+03 E0= -.14453012E+03  d E =-.163091E-22
  in kB      -0.11071    -0.15911     0.08533     0.00000    -8.37526     0.00000
  largest force 12.7 meV/Å
point 6
DAV:  10    -0.144530320320E+03    0.43647E-06   -0.13782E-07   920   0.282E-03
   1 F= -.14453032E+03 E0= -.14453032E+03  d E =-.185928E-20
  in kB      -0.06479    -0.02918    -0.11633     0.00000    -8.05976     0.00000
  largest force 10.0 meV/Å
point 7
DAV:   7    -0.144530328505E+03    0.41162E-06   -0.11528E-06  1112   0.892E-03
   1 F= -.14453033E+03 E0= -.14453033E+03  d E =-.295911E-21
  in kB      -0.12799    -0.08682    -0.27313     0.00000    -8.02806     0.00000
  largest force 5.0 meV/Å
```

The last point's cell, positions and forces are:

```
  volume of cell :      287.05
      direct lattice vectors                 reciprocal lattice vectors
     3.871383827  0.000000000  0.000000000     0.258305568  0.000000000  0.000000000
     0.000000000  3.870862428  0.000000000     0.000000000  0.258340362 -0.010259713
     0.000000000  0.760712197 19.154790881     0.000000000  0.000000000  0.052206260

 POSITION                                       TOTAL-FORCE (eV/Angst)
 -----------------------------------------------------------------------------------
      0.00000      2.65878     17.78874         0.000000      0.001323     -0.000111
      1.93569      3.90822      1.36605        -0.000000     -0.001323      0.000111
      0.00000      2.55050     12.37378         0.000000     -0.000130      0.001389
      1.93569      0.65053     15.05410         0.000000      0.001353     -0.002705
      0.00000      2.04561      4.10069        -0.000000     -0.001353      0.002705
      1.93569      4.01650      6.78101        -0.000000      0.000130     -0.001389
      1.93569      2.61506     16.42233        -0.000000     -0.000557      0.002783
      0.00000      3.95194      2.73246         0.000000      0.000557     -0.002783
      1.93569      2.70173     19.15130         0.000000     -0.000860     -0.001051
      0.00000      3.86527      0.00349         0.000000      0.000860      0.001051
      0.00000      0.69246     16.42317         0.000000     -0.000151     -0.004948
      1.93569      2.55230     13.70738        -0.000000      0.003671      0.000260
      0.00000      0.62683     13.70646         0.000000      0.001402     -0.003685
      1.93569      2.00369      2.73162        -0.000000      0.000151      0.004948
      1.93569      2.06932      5.44833        -0.000000     -0.001402      0.003685
      0.00000      4.01471      5.44741         0.000000     -0.003671     -0.000260
      1.93569      0.47891     11.03651         0.000000     -0.001061      0.002743
      0.00000      2.21724      8.11828        -0.000000      0.001061     -0.002743
 -----------------------------------------------------------------------------------
    total drift:                                0.000000      0.000000      0.000000
```

The levels, in eV, are:

```
on the mesh  k = 0.0000 0.0000 0.0000  highest filled 1.7915  lowest empty 4.2601
```

The gap is 4.2601 − 1.7915 = 2.4686 eV.

Step 2:

```
point 1
DAV:  12    -0.144429213678E+03   -0.88387E-07   -0.64679E-07   944   0.648E-03
   1 F= -.14442921E+03 E0= -.14442921E+03  d E =-.764881E-20
  in kB       0.30609     2.00497     2.36344     0.00000   -20.37906     0.00000
  largest force 145.2 meV/Å
point 2
DAV:  14    -0.144448284603E+03   -0.16277E-06   -0.14813E-07   928   0.347E-03
   1 F= -.14444828E+03 E0= -.14444828E+03  d E =-.994061E-20
  in kB       0.25463     0.35447     0.83292     0.00000   -15.50499     0.00000
  largest force 38.9 meV/Å
point 3
DAV:  11    -0.144450650340E+03    0.68206E-06   -0.25512E-07   936   0.720E-03
   1 F= -.14445065E+03 E0= -.14445065E+03  d E =-.271194E-17
  in kB      -0.00108    -0.30138     0.22080     0.00000   -14.21733     0.00000
  largest force 46.8 meV/Å
point 4
DAV:  14    -0.144453109074E+03   -0.34645E-06   -0.23983E-07   920   0.491E-03
   1 F= -.14445311E+03 E0= -.14445311E+03  d E =-.215511E-24
  in kB      -1.28041    -0.52770    -2.38912     0.00000   -10.44213     0.00000
  largest force 75.0 meV/Å
point 5
DAV:  13    -0.144456766798E+03    0.40598E-07   -0.27366E-07   936   0.568E-03
   1 F= -.14445677E+03 E0= -.14445677E+03  d E =-.139251E-23
  in kB      -0.65945    -0.87184    -1.10635     0.00000   -11.91567     0.00000
  largest force 51.3 meV/Å
point 6
DAV:  11    -0.144459636973E+03    0.11922E-06   -0.16122E-07   936   0.365E-03
   1 F= -.14445964E+03 E0= -.14445964E+03  d E =-.102901E-21
  in kB      -0.14975    -0.24321    -0.73508     0.00000   -11.85677     0.00000
  largest force 28.9 meV/Å
point 7
DAV:  11    -0.144461831855E+03    0.25086E-06   -0.55006E-07   936   0.630E-03
   1 F= -.14446183E+03 E0= -.14446183E+03  d E =-.337862E-20
  in kB       0.24426    -0.36748     0.03513     0.00000   -11.43761     0.00000
  largest force 23.4 meV/Å
point 8
DAV:  13    -0.144464561471E+03   -0.16799E-06   -0.14798E-07   912   0.394E-03
   1 F= -.14446456E+03 E0= -.14446456E+03  d E =-.107528E-10
  in kB       0.26540    -0.51526     0.80045     0.00000    -9.90578     0.00000
  largest force 14.2 meV/Å
point 9
DAV:  11    -0.144466383159E+03   -0.56378E-07   -0.81178E-06  1512   0.235E-02
   1 F= -.14446638E+03 E0= -.14446638E+03  d E =-.678723E-27
  in kB       0.09719     0.91644     0.39121     0.00000    -5.92447     0.00000
  largest force 37.3 meV/Å
point 10
DAV:  11    -0.144467596731E+03    0.23402E-06   -0.27277E-07   936   0.639E-03
   1 F= -.14446760E+03 E0= -.14446760E+03  d E =-.658257E-20
  in kB      -0.46294    -0.10689    -0.51679     0.00000    -7.19126     0.00000
  largest force 22.9 meV/Å
point 11
DAV:  11    -0.144467868765E+03   -0.53078E-08   -0.22008E-07   928   0.359E-03
   1 F= -.14446787E+03 E0= -.14446787E+03  d E =-.410443E-23
  in kB      -0.30298    -0.30179    -0.65514     0.00000    -6.47719     0.00000
  largest force 11.9 meV/Å
```

The last point's cell, positions and forces are:

```
  volume of cell :      293.87
      direct lattice vectors                 reciprocal lattice vectors
     3.866342427  0.000000000  0.000000000     0.258642378  0.000000000 -0.000000000
    -0.000000000  3.860253371 -0.000000000     0.000000000  0.259050353 -0.020033750
     0.000000000  1.522718953 19.689817943    -0.000000000  0.000000000  0.050787671

 POSITION                                       TOTAL-FORCE (eV/Angst)
 -----------------------------------------------------------------------------------
      0.00000      3.42546     18.32185        -0.000000     -0.001002     -0.003164
      1.93317      3.88764      1.36797         0.000000      0.001002      0.003164
      0.00000      3.34474     12.90184        -0.000000      0.002038      0.001776
      1.93317      1.44052     15.58248        -0.000000      0.000129      0.000504
      0.00000      2.01232      4.10733         0.000000     -0.000129     -0.000504
      1.93317      3.96836      6.78798         0.000000     -0.002038     -0.001776
      1.93317      3.39369     16.95335        -0.000000     -0.006566     -0.009921
      0.00000      3.91940      2.73647         0.000000      0.006566      0.009921
      1.93317      3.45720     19.68873         0.000000      0.002616     -0.001540
      0.00000      3.85590      0.00109        -0.000000     -0.002616      0.001540
      0.00000      1.47153     16.95156         0.000000      0.003884     -0.007924
      1.93317      3.34474     14.23443        -0.000000     -0.009029     -0.002399
      0.00000      1.42428     14.23416        -0.000000     -0.001618     -0.009152
      1.93317      1.98132      2.73826        -0.000000     -0.003884      0.007924
      1.93317      2.02856      5.45566         0.000000      0.001618      0.009152
      0.00000      3.96835      5.45539         0.000000      0.009029      0.002399
      1.93317      1.27085     11.54232         0.000000      0.003650     -0.002646
      0.00000      2.18199      8.14750        -0.000000     -0.003650      0.002646
 -----------------------------------------------------------------------------------
    total drift:                                0.000000     -0.000000      0.000000
```

The levels, in eV, are:

```
on the mesh  k = 0.0000 0.0000 0.0000  highest filled 1.6936  lowest empty 3.8298
```

The gap is 3.8298 − 1.6936 = 2.1362 eV.

The table follows the longest of each kind of bond that the unstrained crystal has, which are the contacts within 1.2 times an atom's nearest distance and under 1 Å longer than the sum of the covalent radii, or else under 1.1 times that sum, counting only a cation's distances to anions. Together, the steps are:

| strain (%) | stress (GPa) | energy (meV/atom) | volume (Å³/atom) | space group | gap on the mesh (eV) | longest Cs–O (Å) | longest Na–O (Å) |
| --- | --- | --- | --- | --- | --- | --- | --- |
| 0.00 | 0.000 | 0.00 | 15.860 | P4/nmm | 2.483 | 3.041 | 2.372 |
| 4.00 | 0.803 | 1.54 | 15.947 | P21/m | 2.469 | 3.135 | 2.397 |
| 8.00 | 0.648 | 5.01 | 16.326 | P21/m | 2.136 | 3.144 | 2.387 |

In the relaxed steps the other five stresses stay within 0.040 GPa of the unstrained cell's. The first step's rise in stress over its strain is 20.1 GPa, where the elastic tensor, calculated separately, gives 20.5 for a very small one. The work of a step is the mean of stress times volume at its two ends, times its logarithmic strain, summed over the components. Up to step 1 that comes to 1.6 meV per atom, against a rise in energy of 1.5.

The highest stress is 0.80 GPa, at step 1, so the peak lies at a strain between 0.0 and 8.0%. If the curve bends downwards, no step rises by more than the one before it, so the peak is at most 2 × 0.803 − 0.000 = 1.61 GPa. The strength is then 0.80 to 1.61 GPa. At step 2 the bond that has stretched most in proportion, which need not be the longest, is Cs–O, from 3.04 Å at rest to 3.14.

### All the loads

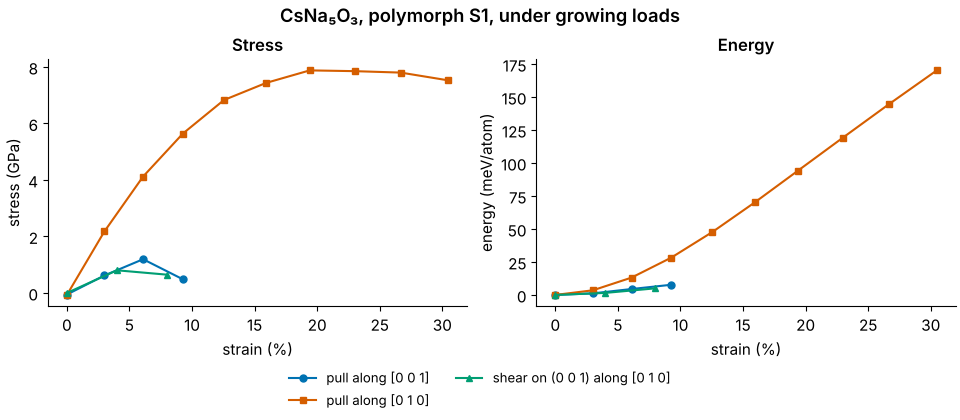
The stress (left) and the energy (right) of polymorph S1 along each load, with the other strains and the atoms relaxed at every step. A curve's peak, which lies near its highest point, is its ideal strength.

These strengths are for a perfect crystal at 0 K, with its symmetry kept, and along these loads alone. The weakest direction may be another, and vibrations and flaws would lower them all. Their ranges come from the steps' size alone, and leave out the k-mesh and the functional's error.

## Optical properties of CsNa5O3 in polymorph S1

It is one ordered structure, in space group P4/nmm.

#### Set-up

The cell has 18 atoms, and these vectors in Å, which fix the axes x, y and z and all fractional coordinates: a₁ = (3.8768, 0.0000, 0.0000); a₂ = (0.0000, 3.8768, 0.0000); a₃ = (0.0000, 0.0000, 18.9839). The ground state is that of r²SCAN+rVV10 in VASP, at 600 eV on a 6×6×2 mesh, with 124 valence electrons.

```
       N       E                     dE             d eps       ncg     rms          rms(c)
DAV:   1    -0.144753804677E+03   -0.14475E+03   -0.37924E+00  4040   0.161E+01    0.514E+00
DAV:   2    -0.144586680953E+03    0.16712E+00   -0.88801E-01  4304   0.828E+00    0.245E+00
DAV:   3    -0.144571030289E+03    0.15651E-01   -0.11039E-01  4360   0.240E+00    0.937E-01
DAV:   4    -0.144564792218E+03    0.62381E-02   -0.13833E-02  4592   0.991E-01    0.298E-01
DAV:   5    -0.144564054532E+03    0.73769E-03   -0.42678E-03  4448   0.510E-01    0.256E-01
DAV:   6    -0.144563121520E+03    0.93301E-03   -0.82550E-04  5136   0.490E-01    0.121E-01
DAV:   7    -0.144562835185E+03    0.28634E-03   -0.10957E-03  4504   0.223E-01    0.375E-02
DAV:   8    -0.144562826574E+03    0.86107E-05   -0.14270E-04  4200   0.834E-02    0.154E-02
DAV:   9    -0.144562812824E+03    0.13750E-04   -0.11977E-05  3240   0.587E-02    0.129E-02
DAV:  10    -0.144562804154E+03    0.86695E-05   -0.21123E-05  2968   0.304E-02    0.598E-03
DAV:  11    -0.144562800742E+03    0.34122E-05   -0.49372E-06  2280   0.209E-02
   1 F= -.14456280E+03 E0= -.14456280E+03  d E =-.462898E-14
```

Its density was then held while many empty bands were found on other meshes. ε₂ is the sum of the squared dipoles of all the vertical transitions at each energy, integrated by tetrahedra, and ε₁ follows from it by the Kramers–Kronig relation. This treats electrons and holes as independent, so it has no excitons, no local fields and no transitions that need a phonon. These are the optical run's main settings.

```
ENCUT = 600
NBANDS = 156
ISMEAR = -5
SIGMA = 0.03
METAGGA = R2SCAN
LUSE_VDW = True
BPARAM = 11.95
CPARAM = 0.0093
ICHARG = 11
LOPTICS = True
OMEGAMAX = 120
NEDOS = 12001
CSHIFT = 1e-06
```

#### Convergence

On the 10×10×2 mesh VASP's real part begins with the static tensor:

```
  frequency dependent      REAL DIELECTRIC FUNCTION (independent particle, no local field effects) density-density
     E(ev)        X           Y           Z          XY          YZ          ZX
    0.000000    3.177062    3.177062    3.196930    0.000000    0.000000   -0.000000
```

On the 13×13×3 mesh VASP's real part begins with the static tensor:

```
  frequency dependent      REAL DIELECTRIC FUNCTION (independent particle, no local field effects) density-density
     E(ev)        X           Y           Z          XY          YZ          ZX
    0.000000    3.184913    3.184913    3.207331    0.000000   -0.000000   -0.000000
```

| Mesh | Distinct points | Bands | Complete to (eV) | Least direct gap (eV) | ε₁(0) along x | Along y | Along z | Mean |
| --- | --- | --- | --- | --- | --- | --- | --- | --- |
| 10×10×2 | 42 | 160 | 24.4 | 2.489 | 3.177 | 3.177 | 3.197 | 3.184 |
| 13×13×3 | 56 | 160 | 24.54 | 2.489 | 3.185 | 3.185 | 3.207 | 3.192 |

A run is complete up to its top band's lowest level, measured from the valence top. VASP rounds the number of bands up to suit its processors, so two meshes can have unlike numbers. The finer mesh is the one used from here on. As a check, the static limit was also summed directly from the dipoles at the mesh's points, as ε = 1 + (8π e²/V) Σ w r²/ΔE, where r² is the squared dipole as a mean over x, y and z, with e² = 14.400 eV Å, V = 285.32 Å³ and w each point's weight with its spins. That gives 3.193, against 3.192 from VASP. Up to 22 eV, where both runs are complete, this sum is 3.115 on the coarser mesh and 3.115 on the finer. The table shows how this sum and the oscillator strengths build up with the transitions' energy.

| Up to (eV) | ε₁(0) so far | Electrons' worth of strength |
| --- | --- | --- |
| 3 | 1.017 | 0.03 |
| 4 | 1.208 | 0.52 |
| 5 | 1.655 | 2.41 |
| 6 | 1.968 | 4.34 |
| 7 | 2.186 | 6.26 |
| 8 | 2.296 | 7.53 |
| 9 | 2.370 | 8.64 |
| 10 | 2.451 | 10.15 |
| 12 | 2.631 | 14.84 |
| 14 | 2.849 | 22.31 |
| 16 | 2.975 | 28.12 |
| 18 | 3.044 | 32.19 |
| 20 | 3.088 | 35.44 |
| 22 | 3.115 | 37.94 |
| 24 | 3.140 | 40.66 |
| 26 | 3.157 | 42.87 |
| 28 | 3.162 | 43.54 |
| 30 | 3.165 | 44.06 |
| all | 3.193 | 52.58 |

A complete set of bands would give about the cell's 124 electrons, so 71 are missing, all in transitions above 24.54 eV. One electron's strength at the energy ΔE adds (4π e² ħ²/mV)/ΔE² = 4.83 eV²/ΔE² to the static permittivity. So the permittivity here is too low, by at most 71 × 4.83/24.54² = 0.57, and by less as far as those transitions lie higher.

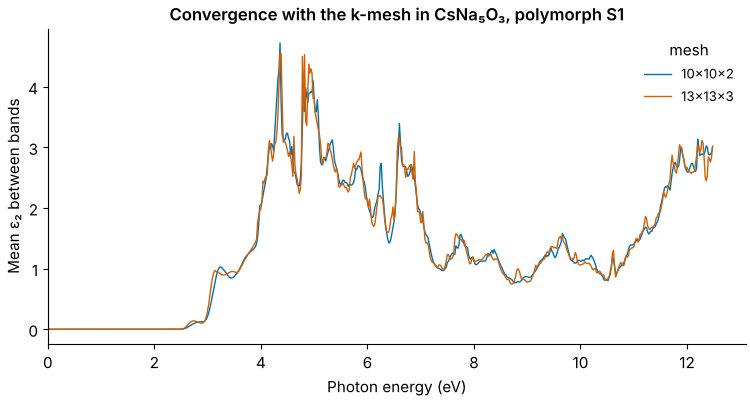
The mean ε₂ of transitions between bands on each k-mesh, as calculated, with no shift and no further smoothing.

#### The gap

The band edges were sought on the finer mesh and in a further run at the held density, at Γ and at the band edges' own points. These are VASP's levels in eV round the gap, where the edges and the least direct gap lie.

```
 k-point     1 :       0.0000    0.0000    0.0000
  band No.  band energies     occupation
     61       1.8290      2.00000
     62       1.8290      2.00000
     63       4.3176      0.00000
     64       5.0055      0.00000
```

So r²SCAN+rVV10 has the valence top at Γ and the conduction bottom at Γ, and its gap is 4.3176 − 1.8290 = 2.489 eV. The least direct gap is 2.489 eV, at Γ.

A semilocal functional tends to make gaps too narrow, so the levels were calculated again in the hybrid HSE06. A gap needs fewer k-points than a spectrum does. It was run at 500 eV on a 4×4×1 mesh, with the band edges' own points added at no weight where the mesh lacks them. r²SCAN was run first with the same settings and no rVV10, to give the starting orbitals and a gap to compare with.

```
 k-point     1 :       0.0000    0.0000    0.0000
  band No.  band energies     occupation
     61       1.8619      2.00000
     62       1.8619      2.00000
     63       4.4059      0.00000
     64       5.0706      0.00000
```

Its gap is 4.4059 − 1.8619 = 2.544 eV, and its least direct gap among these few points 2.544 eV. The hybrid then took these settings and cycles.

```
ENCUT = 500
NBANDS = 80
GGA = PE
LHFCALC = True
HFSCREEN = 0.20787
PRECFOCK = Fast
```

```
       N       E                     dE             d eps       ncg     rms          rms(c)
DAV:   1    -0.822846742283E+02   -0.82285E+02   -0.12348E+00  1000   0.664E+00    0.140E+01
DAV:   2    -0.822953355975E+02   -0.10661E-01   -0.48511E-02  1248   0.134E+00    0.124E+01
DAV:   3    -0.822945244160E+02    0.81118E-03   -0.13171E-03   968   0.239E-01    0.103E+01
DAV:   4    -0.822940682959E+02    0.45612E-03   -0.57169E-04   792   0.177E-01    0.786E+00
DAV:   5    -0.822939281938E+02    0.14010E-03   -0.31413E-04   624   0.125E-01    0.606E+00
DAV:   6    -0.822938961390E+02    0.32055E-04   -0.16979E-04   496   0.936E-02    0.464E+00
DAV:   7    -0.822939037778E+02   -0.76388E-05   -0.97822E-05   480   0.614E-02
   1 F= -.82293904E+02 E0= -.82293904E+02  d E =-.947319E-30
```

These are its levels at every point that was run.

```
 k-point     1 :       0.0000    0.0000    0.0000
  band No.  band energies     occupation
     61       1.1313      2.00000
     62       1.1313      2.00000
     63       4.4803      0.00000
     64       5.2401      0.00000
 k-point     2 :       0.2500    0.0000    0.0000
  band No.  band energies     occupation
     61       1.0088      2.00000
     62       1.0164      2.00000
     63       5.7098      0.00000
     64       5.8471      0.00000
 k-point     3 :       0.5000    0.0000    0.0000
  band No.  band energies     occupation
     61       1.0585      2.00000
     62       1.0585      2.00000
     63       5.8721      0.00000
     64       5.8721      0.00000
 k-point     4 :       0.2500    0.2500    0.0000
  band No.  band energies     occupation
     61       0.9297      2.00000
     62       0.9620      2.00000
     63       5.9878      0.00000
     64       6.5868      0.00000
 k-point     5 :       0.5000    0.2500    0.0000
  band No.  band energies     occupation
     61       1.0354      2.00000
     62       1.0354      2.00000
     63       6.1471      0.00000
     64       6.1471      0.00000
 k-point     6 :       0.5000    0.5000    0.0000
  band No.  band energies     occupation
     61       0.7761      2.00000
     62       0.7761      2.00000
     63       6.3090      0.00000
     64       6.3090      0.00000
```

The valence top lies at Γ and the conduction bottom at Γ, so the gap is 4.4803 − 1.1313 = 3.349 eV. Among these points the least direct gap is 3.349 eV, at Γ. At the same settings the hybrid thus changes the gap by +0.805 eV. Those settings, with no rVV10, a lower cutoff and fewer points, take the gap from r²SCAN+rVV10's 2.489 to 2.544 eV, which no error bar here covers. Against the gap of the spectrum's own bands, HSE06's lies 3.3490 − 2.4886 = 0.8604 eV higher. Moving all their empty levels up by that puts their least direct gap at 2.489 + 0.860 = 3.35 eV.

For an error bar both were run again on a 3×3×1 mesh. First r²SCAN, then HSE06:

```
 k-point     1 :       0.0000    0.0000    0.0000
  band No.  band energies     occupation
     61       1.8639      2.00000
     62       1.8639      2.00000
     63       4.4060      0.00000
     64       5.0754      0.00000
```

```
 k-point     1 :       0.0000    0.0000    0.0000
  band No.  band energies     occupation
     61       1.1309      2.00000
     62       1.1309      2.00000
     63       4.4856      0.00000
     64       5.2457      0.00000
```

Here the gaps are 4.4060 − 1.8639 = 2.542 eV and 4.4856 − 1.1309 = 3.355 eV, so the hybrid's change is +0.813 eV. HSE06's gaps on the two meshes differ by |3.3490 − 3.3547| = 0.0057 eV.

Spin–orbit coupling was left out, since no p, d or f shell of arsenic or a heavier element makes up 5% of either band edge.

#### Which transitions are allowed

A transition's oscillator strength along an axis is f = ΔE |r|² / (ħ²/2m), with r the dipole between its two states, read from VASP's file WAVEDER. It is added up over degenerate levels, for one spin. ħ²/2m is 3.810 eV Å². Here and below, physical constants are CODATA's. V1 is the highest filled band and C1 the lowest empty one. Here a transition counts as allowed if f reaches 0.05 along some axis, as forbidden if it stays under 0.001, and as weak in between. These are the lowest at the points of the further run, among those from at most the 11 highest filled bands to at most the 7 lowest empty ones, with r²SCAN+rVV10's own energies.

At Γ:

| ΔE (eV) | From | To | r² along x, y, z (Å²) | f along x | f along y | f along z | Kind |
| --- | --- | --- | --- | --- | --- | --- | --- |
| 2.489 | V1+2 (O p 93%) | C1 (Na s 53%, O s 21% and Cs s 20%) | 0.7572, 0.7572, 0.0000 | 0.4946 | 0.4946 | 0.0000 | allowed |
| 2.518 | V3+4 (O p 93%) | C1 (Na s 53%, O s 21% and Cs s 20%) | 0.0000, 0.0000, 0.0000 | 0.0000 | 0.0000 | 0.0000 | forbidden |
| 2.887 | V5 (O p 96%) | C1 (Na s 53%, O s 21% and Cs s 20%) | 0.0000, 0.0000, 2.1371 | 0.0000 | 0.0000 | 1.6196 | allowed |
| 2.926 | V6+7 (O p 99%) | C1 (Na s 53%, O s 21% and Cs s 20%) | 1.5477, 1.5477, 0.0000 | 1.1887 | 1.1887 | 0.0000 | allowed |
| 2.984 | V8+9 (O p 97%) | C1 (Na s 53%, O s 21% and Cs s 20%) | 0.0000, 0.0000, 0.0000 | 0.0000 | 0.0000 | 0.0000 | forbidden |
| 3.176 | V1+2 (O p 93%) | C2 (Cs d 96%) | 0.0000, 0.0000, 0.0000 | 0.0000 | 0.0000 | 0.0000 | forbidden |
| 3.206 | V3+4 (O p 93%) | C2 (Cs d 96%) | 0.0414, 0.0414, 0.0000 | 0.0348 | 0.0348 | 0.0000 | weak |
| 3.444 | V1+2 (O p 93%) | C3 (Na s 42%, O p 22% and O s 17%) | 0.0000, 0.0000, 0.0000 | 0.0000 | 0.0000 | 0.0000 | forbidden |
| 3.473 | V3+4 (O p 93%) | C3 (Na s 42%, O p 22% and O s 17%) | 0.2802, 0.2802, 0.0000 | 0.2554 | 0.2554 | 0.0000 | allowed |
| 3.513 | V1+2 (O p 93%) | C4 (Cs s 50%, O p 18% and Na s 14%) | 0.6669, 0.6669, 0.0000 | 0.6149 | 0.6149 | 0.0000 | allowed |
| 3.543 | V3+4 (O p 93%) | C4 (Cs s 50%, O p 18% and Na s 14%) | 0.0000, 0.0000, 0.0000 | 0.0000 | 0.0000 | 0.0000 | forbidden |
| 3.575 | V5 (O p 96%) | C2 (Cs d 96%) | 0.0000, 0.0000, 0.0000 | 0.0000 | 0.0000 | 0.0000 | forbidden |

The lowest transition, at Γ, goes from O p 93% to Na s 53%, O s 21% and Cs s 20%. It is allowed, with f = 0.495 along x.

#### The spectrum

These are rows of VASP's imaginary part, every 0.1 eV and then every 0.5, on the 13×13×3 mesh, from just under the gap, before any shift.

```
  frequency dependent IMAGINARY DIELECTRIC FUNCTION (independent particle, no local field effects) density-density
     E(ev)      X         Y         Z        XY        YZ        ZX
    2.200000    0.000000    0.000000    0.000000    0.000000    0.000000    0.000000
    2.300000    0.000000    0.000000    0.000000    0.000000    0.000000    0.000000
    2.400000    0.000000    0.000000    0.000000    0.000000    0.000000    0.000000
    2.500000    0.000618    0.000618    0.000006    0.000000    0.000000    0.000000
    2.600000    0.066952    0.066952    0.004810    0.000000    0.000000   -0.000000
    2.700000    0.174977    0.174977    0.035681    0.000000    0.000000    0.000000
    2.800000    0.148005    0.148005    0.074030    0.000000    0.000000    0.000000
    2.900000    0.109440    0.109440    0.084872    0.000000    0.000000    0.000000
    3.000000    0.252886    0.252886    0.409048    0.000000    0.000000    0.000000
    3.100000    0.827837    0.827837    0.981237    0.000000    0.000000    0.000000
    3.200000    0.970113    0.970113    0.858388    0.000000    0.000000   -0.000000
    3.300000    0.927222    0.927222    0.826993    0.000000    0.000000    0.000000
    3.400000    0.949383    0.949383    0.901319    0.000000    0.000000    0.000000
    3.500000    0.964204    0.964204    0.913034    0.000000    0.000000    0.000000
    3.600000    0.986130    0.986130    0.959670    0.000000    0.000000   -0.000000
    3.700000    1.160399    1.160399    1.122185    0.000000    0.000000    0.000000
    3.800000    1.273615    1.273615    1.332040    0.000000    0.000000   -0.000000
    3.900000    1.426571    1.426571    1.450725    0.000000    0.000000    0.000000
    4.000000    2.096631    2.096631    1.651152    0.000000    0.000000    0.000000
    4.100000    2.855207    2.855207    1.841243    0.000000    0.000000    0.000000
    4.200000    3.001486    3.001486    2.468350    0.000000    0.000000    0.000000
    4.300000    3.814496    3.814496    2.115462    0.000000    0.000000    0.000000
    4.400000    4.057949    4.057949    2.780229    0.000000    0.000000   -0.000000
    4.500000    2.854960    2.854960    3.200616    0.000000   -0.000000    0.000000
    4.600000    2.401340    2.401340    2.768969    0.000000    0.000000    0.000000
    4.700000    1.894043    1.894043    3.257846    0.000000    0.000000    0.000000
    4.800000    2.312150    2.312150    5.524352    0.000000    0.000000   -0.000000
    4.900000    3.537103    3.537103    6.364455    0.000000    0.000000    0.000000
    5.000000    3.631736    3.631736    4.382258    0.000000   -0.000000    0.000000
    5.100000    2.920182    2.920182    3.822325    0.000000    0.000000    0.000000
    5.200000    2.223560    2.223560    3.923484    0.000000    0.000000    0.000000
    5.300000    2.523960    2.523960    3.795145    0.000000    0.000000    0.000000
    5.400000    2.150004    2.150004    3.414576    0.000000    0.000000   -0.000000
    5.500000    2.035967    2.035967    3.086108    0.000000   -0.000000   -0.000000
    5.600000    2.083778    2.083778    2.933388    0.000000    0.000000    0.000000
    5.700000    2.066707    2.066707    3.504311    0.000000   -0.000000    0.000000
    5.800000    2.300471    2.300471    3.530948    0.000000    0.000000   -0.000000
    5.900000    2.445902    2.445902    2.808350    0.000000    0.000000    0.000000
    6.000000    2.019155    2.019155    2.197518    0.000000    0.000000    0.000000
    6.100000    1.661966    1.661966    1.813927    0.000000    0.000000    0.000000
    6.200000    2.415935    2.415935    1.882828    0.000000    0.000000    0.000000
    6.300000    2.241892    2.241892    1.522178    0.000000    0.000000    0.000000
    6.400000    1.555410    1.555410    1.643580    0.000000    0.000000    0.000000
    6.500000    1.753325    1.753325    1.792807    0.000000    0.000000   -0.000000
    6.600000    3.843036    3.843036    1.820360    0.000000    0.000000    0.000000
    6.700000    3.093098    3.093098    1.803649    0.000000    0.000000    0.000000
    6.800000    3.103759    3.103759    1.886905    0.000000    0.000000    0.000000
    6.900000    2.728215    2.728215    1.702758    0.000000    0.000000   -0.000000
    7.000000    1.756006    1.756006    1.769955    0.000000    0.000000    0.000000
    7.100000    1.468355    1.468355    1.322377    0.000000    0.000000   -0.000000
    7.200000    1.212195    1.212195    0.956332    0.000000    0.000000    0.000000
    7.300000    1.124045    1.124045    0.814167    0.000000    0.000000    0.000000
    7.400000    1.074377    1.074377    0.860031    0.000000    0.000000    0.000000
    7.500000    1.303936    1.303936    1.055977    0.000000   -0.000000    0.000000
    7.600000    1.150799    1.150799    1.312761    0.000000    0.000000    0.000000
    7.700000    1.660008    1.660008    1.310911    0.000000    0.000000   -0.000000
    7.800000    1.473113    1.473113    1.512990    0.000000    0.000000    0.000000
    7.900000    1.124584    1.124584    1.189668    0.000000   -0.000000    0.000000
    8.000000    1.092702    1.092702    1.245354    0.000000   -0.000000    0.000000
    8.100000    1.287261    1.287261    0.926114    0.000000    0.000000    0.000000
    8.200000    1.375410    1.375410    0.858927    0.000000    0.000000    0.000000
    8.300000    1.406830    1.406830    0.849183    0.000000    0.000000    0.000000
    8.400000    1.303039    1.303039    0.871219    0.000000   -0.000000    0.000000
    8.500000    1.096870    1.096870    0.801050    0.000000    0.000000    0.000000
    8.600000    0.917855    0.917855    0.712110    0.000000   -0.000000    0.000000
    8.700000    0.778779    0.778779    0.684206    0.000000    0.000000   -0.000000
    8.800000    1.082046    1.082046    0.720877    0.000000    0.000000    0.000000
    8.900000    0.962549    0.962549    0.530289    0.000000   -0.000000    0.000000
    9.000000    0.901604    0.901604    0.526091    0.000000    0.000000    0.000000
    9.100000    1.012764    1.012764    0.623604    0.000000    0.000000    0.000000
    9.200000    1.184858    1.184858    0.695691    0.000000   -0.000000    0.000000
    9.300000    1.274656    1.274656    0.881972    0.000000    0.000000    0.000000
    9.400000    1.375594    1.375594    1.012307    0.000000    0.000000   -0.000000
    9.500000    1.535875    1.535875    0.959775    0.000000   -0.000000    0.000000
    9.600000    1.745427    1.745427    0.978380    0.000000   -0.000000    0.000000
    9.700000    1.648666    1.648666    0.952609    0.000000    0.000000    0.000000
    9.800000    1.278176    1.278176    0.979512    0.000000    0.000000    0.000000
    9.900000    1.410159    1.410159    0.958356    0.000000   -0.000000    0.000000
   10.000000    1.141325    1.141325    0.898466    0.000000    0.000000    0.000000
   10.100000    1.173672    1.173672    0.925725    0.000000    0.000000    0.000000
   10.200000    1.110755    1.110755    0.946070    0.000000    0.000000    0.000000
   10.300000    1.054420    1.054420    0.690918    0.000000    0.000000    0.000000
   10.400000    1.015604    1.015604    0.677863    0.000000   -0.000000    0.000000
   10.500000    0.906917    0.906917    0.629487    0.000000    0.000000    0.000000
   10.600000    1.559142    1.559142    0.741475    0.000000    0.000000    0.000000
   10.700000    0.978394    0.978394    0.925807    0.000000   -0.000000    0.000000
   10.800000    1.072861    1.072861    0.982418    0.000000    0.000000    0.000000
   10.900000    1.237178    1.237178    1.115781    0.000000    0.000000    0.000000
   11.000000    1.243201    1.243201    1.562546    0.000000    0.000000    0.000000
   11.100000    1.404162    1.404162    1.614540    0.000000    0.000000    0.000000
   11.200000    1.783754    1.783754    1.664698    0.000000    0.000000    0.000000
   11.300000    1.639229    1.639229    1.667821    0.000000    0.000000    0.000000
   11.400000    1.617621    1.617621    1.962626    0.000000    0.000000   -0.000000
   11.500000    1.932036    1.932036    1.917713    0.000000   -0.000000    0.000000
   11.600000    2.273396    2.273396    1.931317    0.000000    0.000000    0.000000
   11.700000    2.949477    2.949477    2.280443    0.000000   -0.000000   -0.000000
   11.800000    2.774910    2.774910    2.088072    0.000000    0.000000    0.000000
   11.900000    3.394026    3.394026    2.320759    0.000000   -0.000000    0.000000
   12.000000    2.698787    2.698787    2.585736    0.000000    0.000000    0.000000
   12.100000    2.292978    2.292978    3.209182    0.000000    0.000000   -0.000000
   12.200000    2.136216    2.136216    5.075670    0.000000    0.000000    0.000000
   12.300000    2.212894    2.212894    4.786518    0.000000   -0.000000    0.000000
   12.400000    2.080043    2.080043    4.306714    0.000000    0.000000    0.000000
   12.500000    2.340841    2.340841    4.862669    0.000000   -0.000000    0.000000
   13.000000    2.037861    2.037861    2.183025    0.000000    0.000000    0.000000
   13.500000    1.876371    1.876371    2.175701    0.000000    0.000000    0.000000
   14.000000    1.312348    1.312348    2.072329    0.000000    0.000000    0.000000
   14.500000    2.010948    2.010948    2.242299    0.000000    0.000000   -0.000000
   15.000000    1.642689    1.642689    1.149197    0.000000    0.000000    0.000000
   15.500000    1.212082    1.212082    0.880808    0.000000    0.000000    0.000000
   16.000000    1.235840    1.235840    1.024535    0.000000   -0.000000    0.000000
   16.500000    0.985397    0.985397    1.017790    0.000000    0.000000    0.000000
   17.000000    0.995791    0.995791    0.777502    0.000000    0.000000    0.000000
   17.500000    0.772003    0.772003    0.882104    0.000000    0.000000   -0.000000
   18.000000    0.529440    0.529440    1.121963    0.000000    0.000000   -0.000000
   18.500000    0.631578    0.631578    0.441646    0.000000    0.000000    0.000000
   19.000000    0.902871    0.902871    0.380681    0.000000    0.000000    0.000000
   19.500000    0.619181    0.619181    0.617036    0.000000    0.000000    0.000000
   20.000000    0.631400    0.631400    0.584492    0.000000    0.000000   -0.000000
   20.500000    0.477289    0.477289    0.443286    0.000000    0.000000    0.000000
   21.000000    0.468626    0.468626    0.451655    0.000000    0.000000    0.000000
   21.500000    0.347317    0.347317    0.346530    0.000000    0.000000    0.000000
   22.000000    0.341934    0.341934    0.378656    0.000000   -0.000000    0.000000
   22.500000    0.373673    0.373673    0.322047    0.000000    0.000000   -0.000000
   23.000000    0.493579    0.493579    0.473434    0.000000    0.000000   -0.000000
   23.500000    0.415372    0.415372    0.477560    0.000000    0.000000   -0.000000
   24.000000    0.482966    0.482966    0.415156    0.000000    0.000000    0.000000
```

Every transition under 30 eV was moved up by the 0.860 eV that brings the gap to HSE06's, with its dipole kept, and ε₁ was found again. That takes the mean static permittivity from 3.19 to 2.95, with principal values from 2.94 to 2.96.

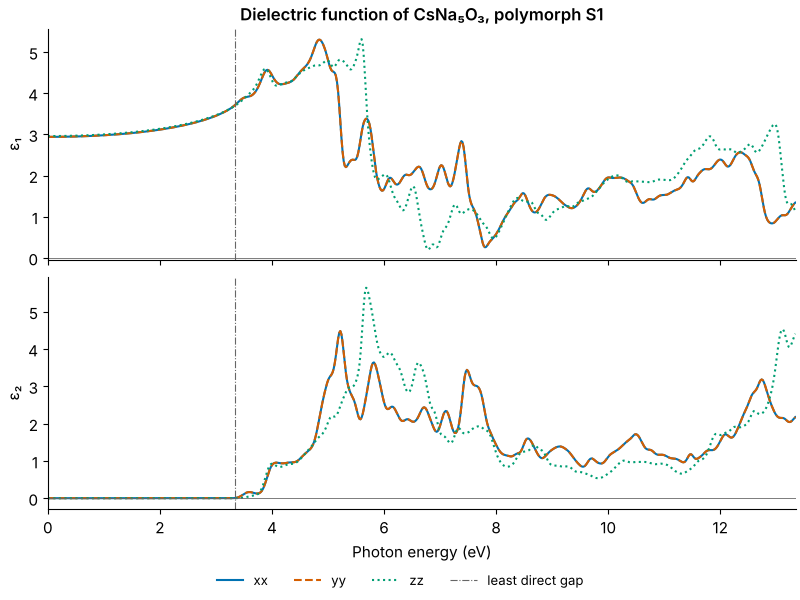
The real (top) and imaginary (bottom) diagonal parts of the dielectric tensor from independent transitions in r²SCAN+rVV10, moved up by 0.86 eV to HSE06's gap, smoothed by 0.05 eV.

The table gives the tensor that results, in the axes above, each value as a mean over 0.02 eV. The complex index is n + ik = √ε, the absorption coefficient is α = 4πk/λ, and the reflectance face on is |(√ε − 1)/(√ε + 1)|². In the table n, k and α are those of the mean of the tensor's diagonal, and R is the mean over its three principal polarisations.

| Energy (eV) | ε₁ xx | ε₁ yy | ε₁ zz | ε₂ xx | ε₂ yy | ε₂ zz | n | k | α (1/µm) | R (%) |
| --- | --- | --- | --- | --- | --- | --- | --- | --- | --- | --- |
| 0.0 | 2.94 | 2.94 | 2.96 | 0.00 | 0.00 | 0.00 | 1.716 | 0.000 | 0.00 | 7.0 |
| 0.5 | 2.95 | 2.95 | 2.97 | 0.00 | 0.00 | 0.00 | 1.719 | 0.000 | 0.00 | 7.0 |
| 1.0 | 2.98 | 2.98 | 3.00 | 0.00 | 0.00 | 0.00 | 1.728 | 0.000 | 0.00 | 7.1 |
| 1.5 | 3.03 | 3.03 | 3.05 | 0.00 | 0.00 | 0.00 | 1.743 | 0.000 | 0.00 | 7.3 |
| 2.0 | 3.12 | 3.12 | 3.14 | 0.00 | 0.00 | 0.00 | 1.767 | 0.000 | 0.00 | 7.7 |
| 2.4 | 3.21 | 3.21 | 3.23 | 0.00 | 0.00 | 0.00 | 1.794 | 0.000 | 0.00 | 8.1 |
| 2.5 | 3.24 | 3.24 | 3.26 | 0.00 | 0.00 | 0.00 | 1.803 | 0.000 | 0.00 | 8.2 |
| 2.6 | 3.28 | 3.28 | 3.30 | 0.00 | 0.00 | 0.00 | 1.812 | 0.000 | 0.00 | 8.3 |
| 2.7 | 3.31 | 3.31 | 3.33 | 0.00 | 0.00 | 0.00 | 1.822 | 0.000 | 0.00 | 8.5 |
| 2.8 | 3.35 | 3.35 | 3.37 | 0.00 | 0.00 | 0.00 | 1.833 | 0.000 | 0.00 | 8.6 |
| 2.9 | 3.40 | 3.40 | 3.42 | 0.00 | 0.00 | 0.00 | 1.845 | 0.000 | 0.00 | 8.8 |
| 3.0 | 3.45 | 3.45 | 3.46 | 0.00 | 0.00 | 0.00 | 1.859 | 0.000 | 0.00 | 9.0 |
| 3.1 | 3.51 | 3.51 | 3.52 | 0.00 | 0.00 | 0.00 | 1.874 | 0.000 | 0.00 | 9.3 |
| 3.2 | 3.58 | 3.58 | 3.58 | 0.00 | 0.00 | 0.00 | 1.892 | 0.000 | 0.00 | 9.5 |
| 3.3 | 3.66 | 3.66 | 3.66 | 0.00 | 0.00 | 0.00 | 1.913 | 0.000 | 0.00 | 9.8 |
| 3.4 | 3.79 | 3.79 | 3.75 | 0.01 | 0.01 | 0.00 | 1.943 | 0.002 | 0.08 | 10.3 |
| 3.5 | 3.90 | 3.90 | 3.87 | 0.12 | 0.12 | 0.01 | 1.973 | 0.021 | 0.74 | 10.7 |
| 3.6 | 3.91 | 3.91 | 3.99 | 0.18 | 0.18 | 0.05 | 1.985 | 0.035 | 1.28 | 10.9 |
| 3.7 | 4.01 | 4.01 | 4.13 | 0.13 | 0.13 | 0.08 | 2.012 | 0.027 | 1.02 | 11.3 |
| 3.8 | 4.27 | 4.27 | 4.44 | 0.12 | 0.12 | 0.15 | 2.081 | 0.031 | 1.18 | 12.3 |
| 3.9 | 4.65 | 4.65 | 4.68 | 0.48 | 0.48 | 0.67 | 2.162 | 0.126 | 4.97 | 13.6 |
| 4.0 | 4.43 | 4.43 | 4.24 | 0.95 | 0.95 | 1.00 | 2.102 | 0.230 | 9.34 | 13.1 |
| 4.1 | 4.22 | 4.22 | 4.16 | 0.96 | 0.96 | 0.82 | 2.061 | 0.221 | 9.18 | 12.5 |
| 4.2 | 4.22 | 4.22 | 4.25 | 0.92 | 0.92 | 0.86 | 2.067 | 0.218 | 9.28 | 12.6 |
| 4.3 | 4.26 | 4.26 | 4.27 | 0.96 | 0.96 | 0.92 | 2.076 | 0.229 | 9.98 | 12.7 |
| 4.4 | 4.33 | 4.33 | 4.34 | 0.95 | 0.95 | 0.92 | 2.093 | 0.224 | 9.99 | 12.9 |
| 4.5 | 4.53 | 4.53 | 4.49 | 1.05 | 1.05 | 1.04 | 2.139 | 0.245 | 11.16 | 13.7 |
| 4.6 | 4.64 | 4.64 | 4.60 | 1.21 | 1.21 | 1.20 | 2.168 | 0.278 | 12.98 | 14.3 |
| 4.7 | 4.84 | 4.84 | 4.63 | 1.33 | 1.33 | 1.37 | 2.206 | 0.304 | 14.50 | 14.9 |
| 4.8 | 5.40 | 5.40 | 4.70 | 1.81 | 1.81 | 1.66 | 2.304 | 0.381 | 18.56 | 16.7 |
| 4.9 | 5.32 | 5.32 | 4.72 | 2.81 | 2.81 | 1.68 | 2.322 | 0.524 | 26.04 | 17.9 |
| 5.0 | 5.05 | 5.05 | 4.88 | 3.44 | 3.44 | 1.95 | 2.323 | 0.633 | 32.10 | 18.9 |
| 5.1 | 4.64 | 4.64 | 4.48 | 3.28 | 3.28 | 2.10 | 2.237 | 0.645 | 33.34 | 17.9 |
| 5.2 | 4.36 | 4.36 | 5.03 | 4.96 | 4.96 | 2.24 | 2.313 | 0.876 | 46.18 | 21.6 |
| 5.3 | 2.11 | 2.11 | 4.88 | 3.33 | 3.33 | 2.66 | 1.920 | 0.809 | 43.47 | 17.5 |
| 5.4 | 2.38 | 2.38 | 4.57 | 2.91 | 2.91 | 2.94 | 1.921 | 0.761 | 41.65 | 16.1 |
| 5.5 | 1.95 | 1.95 | 4.95 | 2.52 | 2.52 | 3.10 | 1.865 | 0.728 | 40.57 | 15.2 |
| 5.6 | 3.15 | 3.15 | 5.77 | 1.88 | 1.88 | 3.15 | 2.081 | 0.554 | 31.44 | 14.7 |
| 5.7 | 3.32 | 3.32 | 1.95 | 2.90 | 2.90 | 4.60 | 1.918 | 0.903 | 52.17 | 18.3 |
| 5.8 | 2.80 | 2.80 | 1.91 | 4.09 | 4.09 | 4.71 | 1.934 | 1.111 | 65.31 | 21.5 |
| 5.9 | 1.76 | 1.76 | 1.91 | 3.35 | 3.35 | 3.73 | 1.692 | 1.027 | 61.40 | 18.5 |
| 6.0 | 1.52 | 1.52 | 1.96 | 2.42 | 2.42 | 3.62 | 1.572 | 0.897 | 54.54 | 15.1 |
| 6.1 | 2.17 | 2.17 | 1.83 | 2.37 | 2.37 | 3.99 | 1.676 | 0.868 | 53.66 | 15.2 |
| 6.2 | 1.73 | 1.73 | 1.36 | 2.41 | 2.41 | 3.60 | 1.556 | 0.902 | 56.70 | 15.2 |
| 6.3 | 1.81 | 1.81 | 1.00 | 2.06 | 2.06 | 3.64 | 1.509 | 0.856 | 54.66 | 14.3 |
| 6.4 | 2.07 | 2.07 | 1.22 | 2.25 | 2.25 | 2.73 | 1.548 | 0.780 | 50.57 | 13.1 |
| 6.5 | 2.02 | 2.02 | 1.78 | 2.01 | 2.01 | 2.78 | 1.568 | 0.722 | 47.55 | 11.9 |
| 6.6 | 2.23 | 2.23 | 1.25 | 2.09 | 2.09 | 4.01 | 1.617 | 0.844 | 56.47 | 14.8 |
| 6.7 | 2.04 | 2.04 | 0.76 | 2.52 | 2.52 | 3.35 | 1.556 | 0.899 | 61.04 | 15.8 |
| 6.8 | 1.60 | 1.60 | 0.04 | 2.13 | 2.13 | 2.54 | 1.339 | 0.847 | 58.37 | 14.8 |
| 6.9 | 1.65 | 1.65 | 0.53 | 1.76 | 1.76 | 2.91 | 1.374 | 0.780 | 54.54 | 12.6 |
| 7.0 | 2.36 | 2.36 | 0.47 | 1.84 | 1.84 | 1.52 | 1.446 | 0.601 | 42.61 | 10.7 |
| 7.1 | 2.04 | 2.04 | 0.68 | 2.48 | 2.48 | 1.67 | 1.466 | 0.752 | 54.14 | 12.5 |
| 7.2 | 1.57 | 1.57 | 1.10 | 1.89 | 1.89 | 1.31 | 1.345 | 0.630 | 46.01 | 8.8 |
| 7.3 | 2.36 | 2.36 | 1.43 | 1.74 | 1.74 | 1.98 | 1.548 | 0.588 | 43.49 | 9.8 |
| 7.4 | 3.46 | 3.46 | 1.13 | 2.59 | 2.59 | 1.57 | 1.760 | 0.640 | 47.97 | 12.7 |
| 7.5 | 1.42 | 1.42 | 1.16 | 3.64 | 3.64 | 1.71 | 1.519 | 0.987 | 75.03 | 16.5 |
| 7.6 | 1.31 | 1.31 | 1.15 | 2.94 | 2.94 | 2.05 | 1.447 | 0.913 | 70.33 | 15.1 |
| 7.7 | 0.69 | 0.69 | 0.98 | 2.87 | 2.87 | 1.96 | 1.318 | 0.973 | 75.96 | 16.5 |
| 7.8 | 0.02 | 0.02 | 0.92 | 2.07 | 2.07 | 1.69 | 1.070 | 0.910 | 71.93 | 16.8 |
| 7.9 | 0.46 | 0.46 | 0.58 | 1.98 | 1.98 | 1.87 | 1.118 | 0.868 | 69.52 | 14.7 |
| 8.0 | 0.57 | 0.57 | 0.48 | 1.49 | 1.49 | 1.22 | 1.010 | 0.692 | 56.08 | 10.6 |
| 8.1 | 0.85 | 0.85 | 0.79 | 1.18 | 1.18 | 0.94 | 1.050 | 0.524 | 43.04 | 6.2 |
| 8.2 | 1.10 | 1.10 | 1.10 | 1.18 | 1.18 | 0.83 | 1.147 | 0.463 | 38.46 | 4.9 |
| 8.3 | 1.32 | 1.32 | 1.38 | 1.06 | 1.06 | 0.85 | 1.225 | 0.405 | 34.10 | 4.2 |
| 8.4 | 1.33 | 1.33 | 1.47 | 1.17 | 1.17 | 1.24 | 1.263 | 0.471 | 40.11 | 5.5 |
| 8.5 | 1.79 | 1.79 | 1.35 | 1.60 | 1.60 | 1.23 | 1.388 | 0.531 | 45.77 | 7.2 |
| 8.6 | 1.25 | 1.25 | 1.34 | 1.61 | 1.61 | 1.23 | 1.272 | 0.584 | 50.88 | 7.6 |
| 8.7 | 1.07 | 1.07 | 1.04 | 1.27 | 1.27 | 1.59 | 1.183 | 0.583 | 51.41 | 7.3 |
| 8.8 | 1.28 | 1.28 | 1.23 | 1.01 | 1.01 | 1.25 | 1.209 | 0.450 | 40.12 | 4.9 |
| 8.9 | 1.54 | 1.54 | 0.88 | 1.17 | 1.17 | 1.04 | 1.236 | 0.455 | 41.03 | 5.4 |
| 9.0 | 1.52 | 1.52 | 1.09 | 1.29 | 1.29 | 0.85 | 1.260 | 0.455 | 41.46 | 5.2 |
| 9.1 | 1.44 | 1.44 | 1.18 | 1.39 | 1.39 | 0.91 | 1.261 | 0.487 | 44.94 | 5.7 |
| 9.2 | 1.27 | 1.27 | 1.24 | 1.37 | 1.37 | 0.81 | 1.222 | 0.484 | 45.14 | 5.5 |
| 9.3 | 1.22 | 1.22 | 1.25 | 1.30 | 1.30 | 0.90 | 1.208 | 0.482 | 45.44 | 5.4 |
| 9.4 | 1.22 | 1.22 | 1.26 | 1.05 | 1.05 | 0.68 | 1.179 | 0.392 | 37.33 | 3.8 |
| 9.5 | 1.36 | 1.36 | 1.39 | 0.87 | 0.87 | 0.73 | 1.220 | 0.338 | 32.57 | 3.2 |
| 9.6 | 1.68 | 1.68 | 1.41 | 0.83 | 0.83 | 0.65 | 1.296 | 0.296 | 28.81 | 3.3 |
| 9.7 | 1.61 | 1.61 | 1.45 | 1.18 | 1.18 | 0.58 | 1.302 | 0.378 | 37.15 | 4.4 |
| 9.8 | 1.63 | 1.63 | 1.62 | 0.96 | 0.96 | 0.53 | 1.313 | 0.312 | 31.02 | 3.7 |
| 9.9 | 1.80 | 1.80 | 1.79 | 0.91 | 0.91 | 0.55 | 1.372 | 0.288 | 28.85 | 3.9 |
| 10.0 | 2.02 | 2.02 | 1.91 | 1.14 | 1.14 | 0.68 | 1.449 | 0.339 | 34.37 | 5.2 |
| 10.1 | 1.93 | 1.93 | 2.01 | 1.23 | 1.23 | 0.79 | 1.448 | 0.374 | 38.25 | 5.6 |
| 10.2 | 1.97 | 1.97 | 2.01 | 1.31 | 1.31 | 0.95 | 1.467 | 0.407 | 42.05 | 6.2 |
| 10.3 | 1.95 | 1.95 | 1.88 | 1.50 | 1.50 | 1.05 | 1.462 | 0.461 | 48.15 | 6.8 |
| 10.4 | 1.81 | 1.81 | 1.86 | 1.55 | 1.55 | 0.91 | 1.430 | 0.468 | 49.34 | 6.7 |
| 10.5 | 1.58 | 1.58 | 1.85 | 1.74 | 1.74 | 0.98 | 1.397 | 0.532 | 56.57 | 7.5 |
| 10.6 | 1.27 | 1.27 | 1.86 | 1.49 | 1.49 | 0.98 | 1.312 | 0.503 | 54.08 | 6.7 |
| 10.7 | 1.43 | 1.43 | 1.83 | 1.27 | 1.27 | 0.97 | 1.326 | 0.441 | 47.83 | 5.5 |
| 10.8 | 1.32 | 1.32 | 1.84 | 1.25 | 1.25 | 0.90 | 1.298 | 0.437 | 47.85 | 5.4 |
| 10.9 | 1.52 | 1.52 | 1.91 | 1.14 | 1.14 | 0.93 | 1.345 | 0.398 | 44.02 | 5.0 |
| 11.0 | 1.53 | 1.53 | 1.90 | 1.17 | 1.17 | 0.92 | 1.348 | 0.402 | 44.81 | 5.1 |
| 11.1 | 1.57 | 1.57 | 1.91 | 1.06 | 1.06 | 0.81 | 1.347 | 0.363 | 40.88 | 4.6 |
| 11.2 | 1.66 | 1.66 | 1.98 | 1.08 | 1.08 | 0.69 | 1.375 | 0.345 | 39.20 | 4.7 |
| 11.3 | 1.68 | 1.68 | 2.12 | 1.01 | 1.01 | 0.65 | 1.390 | 0.320 | 36.66 | 4.6 |
| 11.4 | 1.98 | 1.98 | 2.40 | 0.93 | 0.93 | 0.75 | 1.486 | 0.292 | 33.70 | 5.2 |
| 11.5 | 1.54 | 1.54 | 2.52 | 1.15 | 1.15 | 0.77 | 1.413 | 0.363 | 42.34 | 5.6 |
| 11.6 | 2.06 | 2.06 | 2.63 | 1.08 | 1.08 | 1.06 | 1.540 | 0.348 | 40.94 | 6.3 |
| 11.7 | 2.21 | 2.21 | 2.74 | 1.20 | 1.20 | 1.07 | 1.588 | 0.365 | 43.25 | 7.1 |
| 11.8 | 2.11 | 2.11 | 3.01 | 1.31 | 1.31 | 1.34 | 1.605 | 0.411 | 49.16 | 7.8 |
| 11.9 | 2.25 | 2.25 | 2.84 | 1.28 | 1.28 | 1.90 | 1.629 | 0.456 | 55.00 | 8.4 |
| 12.0 | 2.37 | 2.37 | 2.62 | 1.52 | 1.52 | 1.69 | 1.640 | 0.480 | 58.43 | 8.9 |
| 12.1 | 2.15 | 2.15 | 2.57 | 1.83 | 1.83 | 1.83 | 1.616 | 0.567 | 69.48 | 9.8 |
| 12.2 | 2.26 | 2.26 | 2.69 | 1.58 | 1.58 | 1.87 | 1.633 | 0.513 | 63.44 | 9.2 |
| 12.3 | 2.56 | 2.56 | 2.50 | 1.83 | 1.83 | 1.88 | 1.686 | 0.548 | 68.36 | 10.3 |
| 12.4 | 2.62 | 2.62 | 2.66 | 2.23 | 2.23 | 1.90 | 1.735 | 0.611 | 76.81 | 11.6 |
| 12.5 | 2.49 | 2.49 | 2.74 | 2.49 | 2.49 | 2.00 | 1.738 | 0.669 | 84.78 | 12.6 |
| 12.6 | 1.97 | 1.97 | 2.57 | 2.86 | 2.86 | 2.48 | 1.682 | 0.811 | 103.61 | 14.4 |
| 12.7 | 2.05 | 2.05 | 2.61 | 3.22 | 3.22 | 2.20 | 1.715 | 0.838 | 107.93 | 15.2 |
| 12.8 | 0.95 | 0.95 | 2.86 | 3.03 | 3.03 | 2.34 | 1.549 | 0.903 | 117.17 | 16.6 |
| 12.9 | 0.84 | 0.84 | 3.08 | 2.53 | 2.53 | 2.76 | 1.522 | 0.856 | 111.89 | 15.7 |
| 13.0 | 0.89 | 0.89 | 3.43 | 2.15 | 2.15 | 3.50 | 1.559 | 0.833 | 109.77 | 15.0 |
| 13.1 | 1.09 | 1.09 | 2.07 | 2.13 | 2.13 | 4.47 | 1.527 | 0.954 | 126.64 | 15.9 |
| 13.2 | 0.98 | 0.98 | 0.89 | 1.98 | 1.98 | 3.64 | 1.351 | 0.938 | 125.44 | 15.2 |
| 13.3 | 1.25 | 1.25 | 1.21 | 2.04 | 2.04 | 4.19 | 1.460 | 0.945 | 127.40 | 15.4 |
| 13.5 | 1.04 | 1.04 | -0.06 | 2.55 | 2.55 | 3.01 | 1.314 | 1.027 | 140.54 | 18.4 |
| 14.0 | 0.76 | 0.76 | 0.14 | 2.49 | 2.49 | 1.81 | 1.201 | 0.941 | 133.53 | 16.6 |
| 14.5 | -0.37 | -0.37 | -0.19 | 1.33 | 1.33 | 0.77 | 0.662 | 0.866 | 127.26 | 24.8 |
| 15.0 | 0.63 | 0.63 | 0.20 | 0.90 | 0.90 | 2.32 | 0.986 | 0.698 | 106.10 | 10.5 |
| 15.5 | 0.73 | 0.73 | -0.65 | 2.11 | 2.11 | 1.34 | 1.035 | 0.896 | 140.72 | 19.9 |
| 16.0 | 0.32 | 0.32 | -0.15 | 1.64 | 1.64 | 0.92 | 0.886 | 0.790 | 128.16 | 16.8 |
| 16.5 | 0.33 | 0.33 | 0.48 | 1.26 | 1.26 | 1.18 | 0.913 | 0.674 | 112.68 | 11.2 |
| 17.0 | 0.05 | 0.05 | 0.30 | 1.09 | 1.09 | 1.14 | 0.790 | 0.701 | 120.80 | 14.7 |
| 17.5 | 0.11 | 0.11 | 0.14 | 0.95 | 0.95 | 1.26 | 0.769 | 0.687 | 121.83 | 14.7 |
| 18.0 | 0.10 | 0.10 | 0.27 | 0.85 | 0.85 | 0.88 | 0.718 | 0.600 | 109.51 | 13.4 |
| 18.5 | 0.17 | 0.17 | 0.25 | 0.73 | 0.73 | 0.84 | 0.705 | 0.546 | 102.45 | 12.1 |
| 19.0 | 0.46 | 0.46 | -0.15 | 0.53 | 0.53 | 0.54 | 0.651 | 0.408 | 78.53 | 12.5 |
| 19.5 | 0.73 | 0.73 | 0.27 | 0.88 | 0.88 | 0.42 | 0.868 | 0.417 | 82.43 | 6.5 |
| 20.0 | 0.13 | 0.13 | 0.50 | 0.73 | 0.73 | 0.46 | 0.686 | 0.466 | 94.46 | 10.7 |
| 20.5 | 0.33 | 0.33 | 0.50 | 0.62 | 0.62 | 0.71 | 0.754 | 0.431 | 89.45 | 7.7 |
| 21.0 | 0.28 | 0.28 | 0.33 | 0.64 | 0.64 | 0.58 | 0.703 | 0.443 | 94.19 | 9.2 |
| 21.5 | 0.30 | 0.30 | 0.36 | 0.52 | 0.52 | 0.46 | 0.677 | 0.368 | 80.15 | 8.1 |
| 22.0 | 0.38 | 0.38 | 0.39 | 0.48 | 0.48 | 0.42 | 0.701 | 0.326 | 72.60 | 6.5 |
| 22.5 | 0.39 | 0.39 | 0.46 | 0.37 | 0.37 | 0.34 | 0.695 | 0.260 | 59.30 | 5.5 |
| 23.0 | 0.61 | 0.61 | 0.55 | 0.33 | 0.33 | 0.31 | 0.795 | 0.202 | 47.16 | 2.6 |
| 23.5 | 0.58 | 0.58 | 0.65 | 0.45 | 0.45 | 0.34 | 0.818 | 0.255 | 60.65 | 2.9 |
| 24.0 | 0.52 | 0.52 | 0.65 | 0.55 | 0.55 | 0.54 | 0.819 | 0.334 | 81.27 | 4.3 |
| 24.5 | 0.47 | 0.47 | 0.53 | 0.47 | 0.47 | 0.52 | 0.769 | 0.315 | 78.32 | 4.8 |
| 25.0 | 0.41 | 0.41 | 0.50 | 0.51 | 0.51 | 0.62 | 0.754 | 0.362 | 91.71 | 6.0 |

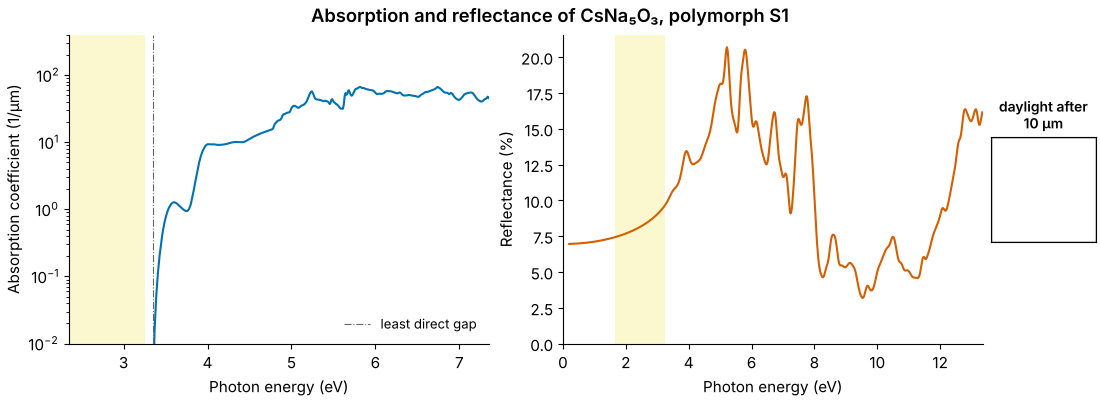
The absorption coefficient of the mean permittivity (left), and the reflectance face on as a mean over polarisations, smoothed by 0.05 eV (middle), moved up by 0.86 eV to HSE06's gap. Yellow marks the visible range. The square is the colour of daylight after 10 µm of the crystal, with no loss to reflection.

Daylight that has passed 10 µm of the crystal has the CIELAB coordinates L* 100, a* 0, b* 0, which is colourless. With no shift it has L* 98, a* -25, b* 106, which is yellow. Daylight and the eye are the CIE's standards, D65 and the observer of 1931. Excitons, which are left out, absorb below the gap, and so could colour it.

These are the most prominent peaks of the mean ε₂ between bands below 13 eV, after smoothing by 0.1 eV. The shares are those of the transitions within 0.25 eV of each, by the shells on which they start and end.

| Energy (eV) | ε₂ | Largest shares |
| --- | --- | --- |
| 5.22 | 3.43 | O p → Cs d 33%, O p → Cs s 19% and O p → O p 14% |
| 5.78 | 3.78 | O p → Cs d 43%, O p → O p 18% and O p → Na s 8% |
| 7.54 | 2.69 | O p → Cs d 33%, O p → O p 29% and O p → Na p 16% |
| 8.58 | 1.41 | O p → Cs d 40%, O p → O p 12% and O p → Na s 12% |
| 10.48 | 1.40 | O p → Cs d 30%, O p → Na s 22% and O p → O p 13% |

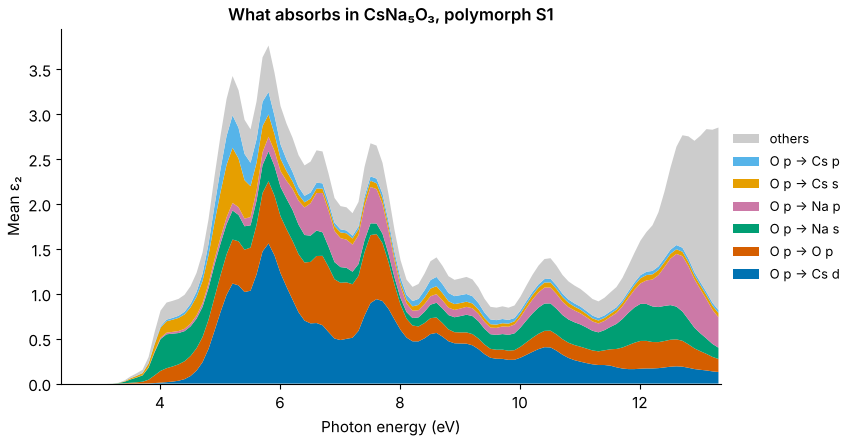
The mean ε₂, moved up by 0.86 eV to HSE06's gap, smoothed by 0.1 eV and split by the shells on which its transitions start and end. The shares are those at the coarser mesh's points, by the states' weights in the atoms' spheres.

#### Energy loss and films

A fast electron loses energy in proportion to −Im(1/ε), which peaks at a plasmon, where ε₁ passes through zero. A peak at which ε₁ stays far from zero comes from transitions between bands, and the main plasmon can lie above the range shown. Local fields, which are left out, move such peaks, and transitions above 30 eV count here only by their static part.

A free-standing film of thickness d passes the share |(1 − r²) e^(iδ) / (1 − r² e^(2iδ))|² of the light, with r = (√ε − 1)/(√ε + 1) and δ = 2π √ε d/λ. The table gives it in %, for the mean permittivity.

| Wavelength (nm) | 50 nm | 200 nm | 1000 nm |
| --- | --- | --- | --- |
| 193 | 8.0 | 0.0 | 0.0 |
| 248 | 15.5 | 0.1 | 0.0 |
| 355 | 64.1 | 71.1 | 44.0 |
| 405 | 69.6 | 91.1 | 84.3 |
| 486 | 75.0 | 71.8 | 72.6 |
| 589 | 80.6 | 88.4 | 99.8 |
| 656 | 83.4 | 98.2 | 77.0 |
| 1064 | 92.6 | 79.1 | 85.3 |
| 1550 | 96.3 | 75.9 | 88.0 |
| 2500 | 98.5 | 84.2 | 78.4 |

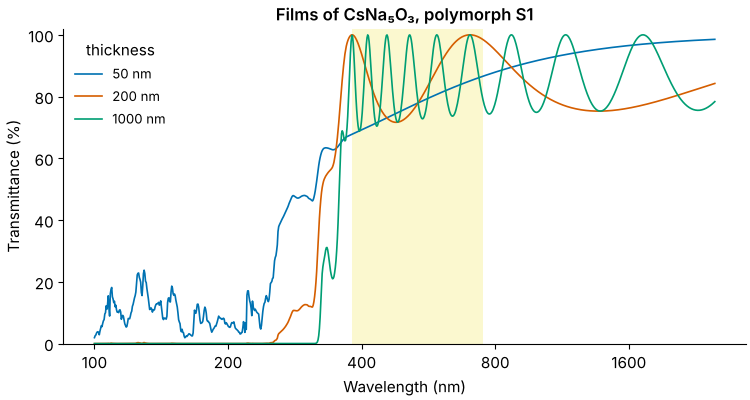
The transmittance of free-standing films of fine grains, with their interference fringes, moved up by 0.86 eV to HSE06's gap. Yellow marks the visible range.

#### Refractive index

Under the gap the principal indices are the roots of the tensor's eigenvalues, and the birefringence is the greatest less the least. The lattice's part, which lowers the index in the infrared, is left out.

| Wavelength (nm) | Least | Middle | Greatest | Mean | Birefringence |
| --- | --- | --- | --- | --- | --- |
| 405 | 1.867 | 1.867 | 1.870 | 1.868 | 0.003 |
| 486 | 1.806 | 1.806 | 1.811 | 1.807 | 0.005 |
| 589 | 1.771 | 1.771 | 1.777 | 1.773 | 0.006 |
| 656 | 1.759 | 1.759 | 1.765 | 1.761 | 0.006 |
| 1064 | 1.730 | 1.730 | 1.736 | 1.732 | 0.006 |
| 1550 | 1.722 | 1.722 | 1.727 | 1.723 | 0.006 |
| 2500 | 1.717 | 1.717 | 1.723 | 1.719 | 0.006 |
| 5000 | 1.715 | 1.715 | 1.721 | 1.717 | 0.006 |

The Abbe number is (n₅₈₉ − 1)/(n₄₈₆ − n₆₅₆) = 0.7732/0.04651 = 17. Infrared phonons and excitons, which are missing, would both lower it.

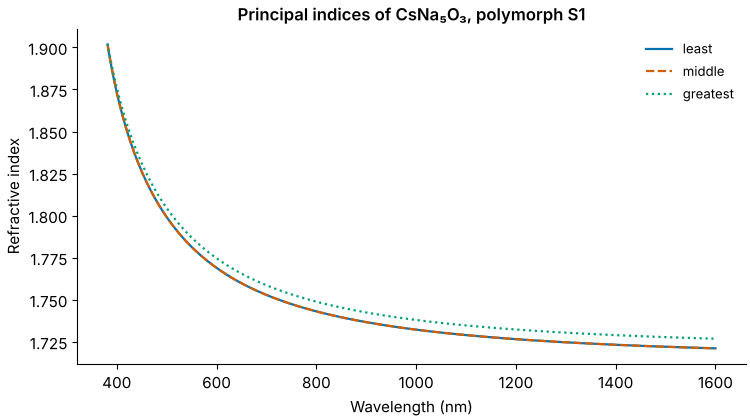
The three principal refractive indices where the crystal doesn't absorb by direct transitions, moved up by 0.86 eV to HSE06's gap. The lattice's part is left out.

Up to 2.51 eV the mean permittivity fits Sellmeier's form n² = 1.8678 + 1.0776 λ²/(λ² − 0.05413), with λ in µm, and misses by 1.2e-04 as a root mean square. From it come the group index, n − λ dn/dλ, and the dispersion of the group velocity, λ³/(2πc²) d²n/dλ². The lattice's part, which turns the dispersion negative in the infrared, is left out.

| Wavelength (nm) | Index | Group index | Dispersion (fs²/mm) |
| --- | --- | --- | --- |
| 589 | 1.773 | 1.906 | 509 |
| 656 | 1.761 | 1.862 | 412 |
| 1064 | 1.732 | 1.765 | 197 |
| 1550 | 1.723 | 1.738 | 125 |
| 2500 | 1.719 | 1.724 | 74 |

#### Excitons

The band structure's run gave the edges' curvatures along x, y and z, as inverse masses in units of the free electron's: 0.635, 0.635, 0.000 for holes and 2.646, 2.646, 2.278 for electrons. Their means are 0.423 and 2.523, so the reduced mass is μ = 1/(0.423 + 2.523) = 0.339. With the electronic permittivity ε = 2.95, the hydrogen model binds an exciton by 13.606 eV × μ/ε² = 532 meV, at a radius of 0.529 Å × ε/μ = 4.6 Å. That radius is under 8 Å, the least at which the model is trusted here, so the number only says that the exciton is tightly bound.

#### As a solar absorber

A film of thickness d with a mirror behind it absorbs the share 1 − exp(−2αd) of each energy in the standard spectrum AM1.5G (ASTM G173, 1000 W/m²), which gives its short-circuit current J. Its dark current is taken as the emission of a perfect absorber with its gap of 3.3490 eV, without spin–orbit coupling, at 300 K: J₀ = 2πq (kT)³ (x² + 2x + 2) exp(−x)/(h³c²) = 2.56e-50 mA/cm², with q the electron's charge and x the gap over kT. So a weak edge lowers the current, and isn't allowed to raise the open-circuit voltage, V = kT ln(J/J₀ + 1)/q. The efficiency is the greatest power on the diode's curve, J × V × the fill factor, over the sunlight's. All the sunlight above the gap would give 0.7 mA/cm² and 2.0%, which is Shockley and Queisser's limit. Defects, reflection and transport are left out.

| Thickness (nm) | J (mA/cm²) | Share of the light above the gap (%) | V (V) | Fill factor | Efficiency (%) |
| --- | --- | --- | --- | --- | --- |
| 50 | 0.07 | 10 | 2.883 | 0.949 | 0.2 |
| 100 | 0.12 | 17 | 2.898 | 0.949 | 0.3 |
| 200 | 0.20 | 29 | 2.911 | 0.950 | 0.6 |
| 500 | 0.36 | 50 | 2.925 | 0.950 | 1.0 |
| 1000 | 0.48 | 66 | 2.933 | 0.950 | 1.3 |
| 2000 | 0.55 | 77 | 2.937 | 0.950 | 1.5 |
| 5000 | 0.61 | 85 | 2.939 | 0.950 | 1.7 |

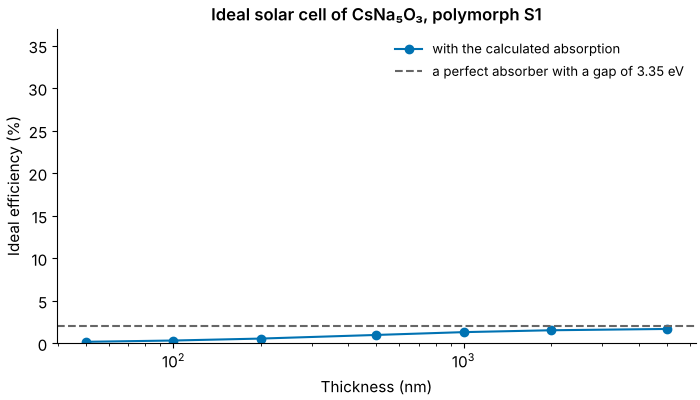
An ideal solar cell's efficiency against the film's thickness, with two passes of the light and a perfect absorber's dark current.

#### Error bars

Each value was found again from the coarser mesh's spectrum, and with the gap raised by its own error bar. Its error bar is the root of the sum of the two changes' squares. That covers the sampling of the Brillouin zone alone. The last column has each value with r²SCAN+rVV10's own gap, and so shows how much it hangs on the functional. Neither covers excitons, local fields or the lattice's motion.

|  | Finer mesh | Coarser mesh | Gap raised by its error bar | ± | With no shift |
| --- | --- | --- | --- | --- | --- |
| Mean electronic permittivity after the shift | 2.945 | 2.938 | 2.944 | 0.007 | 3.192 |
| Least principal permittivity | 2.939 | 2.933 | 2.937 | 0.006 | 3.185 |
| Greatest principal permittivity | 2.958 | 2.950 | 2.957 | 0.009 | 3.207 |
| Mean index at 589 nm | 1.7732 | 1.7705 | 1.7727 | 0.0028 | 1.8876 |
| Birefringence at 589 nm without local fields | 0.0057 | 0.0051 | 0.0057 | 0.0006 | 0.0043 |
| Abbe number | 16.6 | 16.9 | 16.7 | 0.2 | – |
| Energy at which absorption first reaches 1 per µm (eV) | 3.532 | 3.637 | 3.538 | 0.105 | 2.947 |
| Absorption 0.5 eV above the least direct gap (1/µm) | 2.37 | 1.80 | 2.39 | 0.56 | 1.82 |
| Absorption 1 eV above the least direct gap (1/µm) | 10.07 | 9.09 | 10.08 | 0.98 | 7.99 |
| Ideal solar efficiency of a 500 nm film (%) | 0.99 | 0.84 | 0.98 | 0.15 | 7.41 |
| Ideal solar efficiency of a 2 µm film (%) | 1.54 | 1.40 | 1.52 | 0.14 | 10.49 |
| Solar limit of a perfect absorber with the same gap (%) | 2.00 | 2.00 | 1.96 | 0.03 | 12.78 |
| Reflectance at 589 nm (%) | 7.77 | 7.74 | 7.77 | 0.04 | 9.45 |

The error bar of HSE06's gaps is the 0.0057 eV between its two meshes, and covers the mesh alone.

#### Limits

The shift rests on HSE06. Another hybrid can give another gap, which the error bars don't cover.

The exciton's radius is too small for the hydrogen model, so its binding is only a rough size.

Tetrahedra give too little absorption just above a light band's edge, and that converges slowly with the mesh. So the onset may be too high, and any thin film's efficiency too low, by more than their error bars.

Local fields differ between the axes, so they can change the birefringence by far more than its error bar here. A self-consistent response to a field includes them, and this spectrum doesn't.



Further known sources of error: the limited number of empty bands.

## Carrier masses, polarons and mobility of CsNa5O3 (S1)

The bands are VASP's, in r²SCAN, with a Hubbard U where the polymorph has one.

The values are those of state S1, which stands for the polymorph.

### The bands

The cell, in Å, is the one relaxed in r²SCAN+rVV10, with 18 atoms. Tensors below are in its Cartesian frame, directions in square brackets are the nearest short multiples of its vectors, within 8°, and k-points are fractions of its reciprocal vectors.

```
    3.8768     0.0000     0.0000
    0.0000     3.8768     0.0000
    0.0000     0.0000    18.9839
```

The density was found in r²SCAN without spin–orbit coupling, in VASP, with plane waves to 500 eV on a 7×7×2 mesh. rVV10, which serves the forces, is left out.

VASP printed these iterations, with the energy, its change and the residuals:

```
       N       E                     dE             d eps       ncg     rms          rms(c)
DAV:   1    -0.149085260724E+03   -0.14909E+03   -0.34381E+00  3832   0.150E+01    0.374E+00
DAV:   2    -0.149027649543E+03    0.57611E-01   -0.49479E-01  4204   0.561E+00    0.236E+00
DAV:   3    -0.149011191684E+03    0.16458E-01   -0.57637E-02  4640   0.189E+00    0.698E-01
DAV:   4    -0.149007072019E+03    0.41197E-02   -0.82089E-03  4812   0.674E-01    0.383E-01
DAV:   5    -0.149007022338E+03    0.49681E-04   -0.18424E-03  4184   0.282E-01    0.283E-01
DAV:   6    -0.149005853385E+03    0.11690E-02   -0.75589E-04  4808   0.671E-01    0.249E-01
DAV:   7    -0.149005740820E+03    0.11257E-03   -0.59564E-04  4280   0.161E-01    0.283E-02
DAV:   8    -0.149005721987E+03    0.18832E-04   -0.38138E-05  2808   0.580E-02    0.158E-02
DAV:   9    -0.149005688834E+03    0.33153E-04   -0.13417E-05  2504   0.728E-02    0.958E-03
DAV:  10    -0.149005678068E+03    0.10766E-04   -0.19284E-05  2208   0.319E-02    0.378E-03
DAV:  11    -0.149005680726E+03   -0.26580E-05   -0.79563E-06  1988   0.197E-02
   1 F= -.14900568E+03 E0= -.14900568E+03  d E =-.117620E-27
```

Transport needs the bands' slopes within a few kT of each edge, which a uniform mesh smooths over where a valley is narrow. So the levels were found on a 10×10×4 mesh, and its spacing was then halved, up to three times, wherever a band bends sharply near an edge. That gave 75 distinct k-points, 63 of them on the uniform mesh. 15 valence and 4 conduction bands come within 1.2 eV of the edges, and BoltzTraP2 fitted each by a Fourier series that reaches 140 Å in real space. The density, the levels and the fit took 327 s on 16 CPUs (AMD EPYC).

These are the levels in eV that VASP returned at those k-points, beginning with the nearest to either edge. V1 is the highest valence level and C1 the lowest conduction level.

| k | V3 | V2 | V1 | C1 | C2 | C3 |
| --- | --- | --- | --- | --- | --- | --- |
| (0, 0, 0) | 1.8303 | 1.8599 | 1.8599 | 4.4039 | 5.0688 | 5.3567 |
| (0, 0, 0.125) | 1.8302 | 1.8598 | 1.8598 | 4.4186 | 5.0687 | 5.2192 |
| (0, 0, 0.25) | 1.8302 | 1.8596 | 1.8596 | 4.4597 | 5.0669 | 5.0687 |
| (0, 0, 0.5) | 1.8302 | 1.8596 | 1.8596 | 4.5431 | 4.8920 | 5.0687 |
| (0, 0, 0.375) | 1.8301 | 1.8596 | 1.8596 | 4.5134 | 4.9447 | 5.0687 |
| (0, 0.05, 0) | 1.8267 | 1.8354 | 1.8533 | 4.4683 | 5.1174 | 5.4039 |
| (0, 0.05, 0.125) | 1.8267 | 1.8361 | 1.8533 | 4.4824 | 5.1174 | 5.2688 |
| (0, 0.05, 0.25) | 1.8268 | 1.8378 | 1.8532 | 4.5215 | 5.1127 | 5.1247 |
| (0, 0.05, 0.375) | 1.8269 | 1.8393 | 1.8532 | 4.5725 | 5.0009 | 5.1179 |
| (0, 0.05, 0.5) | 1.8267 | 1.8398 | 1.8531 | 4.6003 | 4.9505 | 5.1178 |
| (0.05, 0.05, 0) | 1.8154 | 1.8164 | 1.8466 | 4.5300 | 5.1677 | 5.4493 |
| (0.05, 0.05, 0.125) | 1.8151 | 1.8182 | 1.8466 | 4.5435 | 5.1677 | 5.3161 |
| (0.05, 0.05, 0.25) | 1.8152 | 1.8204 | 1.8466 | 4.5810 | 5.1677 | 5.1703 |
| (0.05, 0.05, 0.375) | 1.8152 | 1.8222 | 1.8465 | 4.6297 | 5.0549 | 5.1677 |
| (0.05, 0.05, 0.5) | 1.8151 | 1.8229 | 1.8465 | 4.6561 | 5.0061 | 5.1677 |
| (0, 0.1, 0) | 1.7899 | 1.8167 | 1.8350 | 4.6484 | 5.2463 | 5.5451 |
| (0, 0.1, 0.25) | 1.7908 | 1.8166 | 1.8350 | 4.6949 | 5.2364 | 5.2830 |
| (0, 0.1, 0.5) | 1.7926 | 1.8168 | 1.8349 | 4.7619 | 5.1140 | 5.2516 |
| (0.1, 0.1, 0) | 1.7733 | 1.7748 | 1.8120 | 4.8581 | 5.4454 | 5.7067 |
| (0.1, 0.1, 0.25) | 1.7727 | 1.7734 | 1.8119 | 4.9008 | 5.4414 | 5.4454 |
| (0.1, 0.1, 0.5) | 1.7697 | 1.7735 | 1.8117 | 4.9623 | 5.2964 | 5.4454 |
| (0.1, 0.5, 0) | 1.5349 | 1.8071 | 1.8071 | 5.8270 | 5.8270 | 6.9058 |
| (0.1, 0.5, 0.25) | 1.5381 | 1.8071 | 1.8071 | 5.8271 | 5.8271 | 6.9107 |
| (0.1, 0.5, 0.5) | 1.5409 | 1.8069 | 1.8069 | 5.8271 | 5.8271 | 6.9157 |
| (0.1, 0.4, 0.5) | 1.5663 | 1.7711 | 1.8025 | 5.8211 | 5.9833 | 6.6468 |
| (0.1, 0.4, 0.25) | 1.5642 | 1.7718 | 1.8018 | 5.8212 | 5.9827 | 6.6551 |
| (0.1, 0.4, 0) | 1.5596 | 1.7725 | 1.8011 | 5.8214 | 5.9821 | 6.6673 |
| (0.2, 0.5, 0) | 1.5272 | 1.7930 | 1.7930 | 5.9515 | 5.9515 | 6.9122 |
| (0.2, 0.5, 0.5) | 1.5276 | 1.7930 | 1.7930 | 5.9518 | 5.9518 | 6.9382 |
| (0.2, 0.5, 0.25) | 1.5274 | 1.7929 | 1.7929 | 5.9517 | 5.9517 | 6.9244 |
| (0.2, 0.4, 0) | 1.5371 | 1.7599 | 1.7918 | 5.9424 | 6.0905 | 6.7936 |
| (0.2, 0.4, 0.25) | 1.5384 | 1.7600 | 1.7917 | 5.9434 | 6.0902 | 6.8247 |
| (0.2, 0.4, 0.5) | 1.5398 | 1.7601 | 1.7917 | 5.9444 | 6.0899 | 6.8425 |
| (0, 0.2, 0) | 1.7153 | 1.7705 | 1.7767 | 5.2358 | 5.5763 | 5.9724 |
| (0, 0.2, 0.5) | 1.7142 | 1.7704 | 1.7767 | 5.3045 | 5.6050 | 5.6302 |
| (0, 0.2, 0.25) | 1.7147 | 1.7704 | 1.7766 | 5.2656 | 5.5804 | 5.7649 |
| (0.1, 0.3, 0) | 1.6271 | 1.7211 | 1.7664 | 5.9219 | 5.9706 | 6.2721 |
| (0.1, 0.3, 0.25) | 1.6268 | 1.7215 | 1.7661 | 5.9145 | 6.0055 | 6.2205 |
| (0.1, 0.3, 0.5) | 1.6263 | 1.7218 | 1.7658 | 5.9104 | 6.0562 | 6.1552 |
| (0, 0.4, 0.5) | 1.6511 | 1.7261 | 1.7646 | 5.7004 | 5.9960 | 6.5113 |
| (0, 0.5, 0) | 1.6145 | 1.7630 | 1.7630 | 5.7764 | 5.7764 | 6.7949 |
| (0, 0.5, 0.25) | 1.6146 | 1.7628 | 1.7628 | 5.7765 | 5.7765 | 6.7971 |
| (0, 0.5, 0.5) | 1.6147 | 1.7627 | 1.7627 | 5.7765 | 5.7765 | 6.7994 |
| (0.1, 0.2, 0.5) | 1.6890 | 1.7303 | 1.7624 | 5.4665 | 5.7212 | 5.8142 |
| (0.1, 0.2, 0) | 1.6873 | 1.7301 | 1.7623 | 5.3784 | 5.7974 | 6.0464 |
| (0.1, 0.2, 0.25) | 1.6886 | 1.7302 | 1.7623 | 5.4140 | 5.7883 | 5.8687 |
| (0, 0.4, 0.25) | 1.6511 | 1.7293 | 1.7617 | 5.7004 | 5.9956 | 6.5193 |
| (0, 0.4, 0) | 1.6511 | 1.7333 | 1.7581 | 5.7005 | 5.9952 | 6.5290 |
| (0.2, 0.3, 0.5) | 1.5618 | 1.7008 | 1.7412 | 5.9777 | 6.2742 | 6.4207 |
| (0.2, 0.3, 0) | 1.5627 | 1.7010 | 1.7411 | 5.9530 | 6.2898 | 6.4377 |
| (0.2, 0.3, 0.25) | 1.5621 | 1.7009 | 1.7411 | 5.9648 | 6.2828 | 6.4292 |
| (0, 0.3, 0) | 1.6905 | 1.7151 | 1.7341 | 5.7384 | 5.9361 | 6.2244 |
| (0, 0.3, 0.25) | 1.6906 | 1.7152 | 1.7320 | 5.7345 | 5.9698 | 6.1617 |
| (0, 0.3, 0.5) | 1.6938 | 1.7153 | 1.7297 | 5.7312 | 6.0399 | 6.0740 |
| (0.3, 0.3, 0.5) | 1.6156 | 1.6737 | 1.7220 | 5.9045 | 6.4746 | 6.6968 |
| (0.3, 0.3, 0) | 1.6183 | 1.6737 | 1.7217 | 5.8967 | 6.4746 | 6.6152 |
| (0.3, 0.3, 0.25) | 1.6170 | 1.6736 | 1.7217 | 5.9006 | 6.4746 | 6.6416 |
| (0.3, 0.4, 0) | 1.5484 | 1.6818 | 1.7198 | 5.9362 | 6.3232 | 6.6211 |
| (0.3, 0.4, 0.25) | 1.5483 | 1.6820 | 1.7196 | 5.9379 | 6.3233 | 6.6400 |
| (0.3, 0.4, 0.5) | 1.5480 | 1.6822 | 1.7194 | 5.9395 | 6.3234 | 6.6649 |
| (0.2, 0.2, 0) | 1.6392 | 1.6398 | 1.7119 | 5.7180 | 6.1868 | 6.2210 |
| (0.2, 0.2, 0.25) | 1.6390 | 1.6404 | 1.7117 | 5.7615 | 6.0623 | 6.2210 |
| (0.2, 0.2, 0.5) | 1.6385 | 1.6409 | 1.7114 | 5.8736 | 5.8977 | 6.2210 |
| (0.3, 0.5, 0.5) | 1.4918 | 1.6966 | 1.6966 | 6.0976 | 6.0976 | 6.6435 |
| (0.3, 0.5, 0.25) | 1.4926 | 1.6964 | 1.6964 | 6.0970 | 6.0970 | 6.6338 |
| (0.3, 0.5, 0) | 1.4934 | 1.6962 | 1.6962 | 6.0963 | 6.0963 | 6.6248 |
| (0.4, 0.4, 0.5) | 1.5101 | 1.5496 | 1.6559 | 6.0253 | 6.4081 | 6.4306 |
| (0.4, 0.4, 0.25) | 1.5109 | 1.5525 | 1.6554 | 6.0224 | 6.4081 | 6.4231 |
| (0.4, 0.4, 0) | 1.5118 | 1.5552 | 1.6550 | 6.0195 | 6.4081 | 6.4160 |
| (0.4, 0.5, 0.5) | 1.4022 | 1.5833 | 1.5833 | 6.1952 | 6.1952 | 6.4096 |
| (0.4, 0.5, 0.25) | 1.4033 | 1.5832 | 1.5832 | 6.1904 | 6.1904 | 6.4055 |
| (0.4, 0.5, 0) | 1.4045 | 1.5830 | 1.5830 | 6.1856 | 6.1856 | 6.4019 |
| (0.5, 0.5, 0) | 1.3350 | 1.5331 | 1.5331 | 6.1727 | 6.1727 | 6.3716 |
| (0.5, 0.5, 0.25) | 1.3464 | 1.5297 | 1.5297 | 6.1814 | 6.1814 | 6.3716 |
| (0.5, 0.5, 0.5) | 1.3575 | 1.5262 | 1.5262 | 6.1906 | 6.1906 | 6.3717 |

BoltzTraP2 returned 1.8599 eV for the valence band's top and 4.4039 eV for the conduction band's bottom. Their difference is a gap of 2.544 eV, against 2.481 eV in the run that relaxed the cell, which had rVV10 and other settings. A semilocal gap is too narrow, and a hybrid functional widens it by mixing in exact exchange. In separate runs in our DFT code, the dielectric-dependent hybrid of r²SCAN made this state's gap 2.382 eV wider than r²SCAN did, so for transport the two sides were moved that much further apart. That matters only for carriers that heat excites across it, and leaves the masses as they are.

A series can swing between its points, so 20 further k-points beside the edges were calculated and kept out of the fit:

| k | V1 calculated | V1 fitted | C1 calculated | C1 fitted |
| --- | --- | --- | --- | --- |
| (0.007, −0.003, 0.011) | 1.8596 | 1.8597 | 4.4055 | 4.4056 |
| (0.005, 0.016, −0.028) | 1.8589 | 1.8592 | 4.4118 | 4.4118 |
| (−0.019, 0.01, 0.071) | 1.8584 | 1.8586 | 4.4206 | 4.4206 |
| (−0.035, 0.041, −0.057) | 1.8519 | 1.8520 | 4.4817 | 4.4813 |
| (0.007, −0.003, 0.261) | 1.8594 | 1.8594 | 4.4656 | 4.4656 |
| (0.005, 0.016, 0.222) | 1.8588 | 1.8589 | 4.4555 | 4.4554 |
| (−0.019, 0.01, 0.321) | 1.8583 | 1.8584 | 4.5014 | 4.5016 |
| (−0.035, 0.041, 0.193) | 1.8519 | 1.8520 | 4.5114 | 4.5109 |
| (0.007, −0.003, −0.489) | 1.8594 | 1.8594 | 4.5442 | 4.5441 |
| (0.005, 0.016, 0.472) | 1.8588 | 1.8589 | 4.5477 | 4.5474 |
| (−0.019, 0.01, −0.429) | 1.8583 | 1.8584 | 4.5433 | 4.5431 |
| (−0.035, 0.041, 0.443) | 1.8517 | 1.8518 | 4.6034 | 4.6031 |
| (0.007, 0.097, 0.011) | 1.8362 | 1.8362 | 4.6365 | 4.6366 |
| (0.005, 0.116, −0.028) | 1.8270 | 1.8274 | 4.7253 | 4.7250 |
| (−0.019, 0.11, 0.071) | 1.8293 | 1.8296 | 4.7059 | 4.7059 |
| (−0.035, 0.141, −0.057) | 1.8097 | 1.8113 | 4.8869 | 4.8855 |
| (0.007, 0.097, 0.261) | 1.8362 | 1.8362 | 4.6870 | 4.6872 |
| (0.005, 0.116, 0.222) | 1.8270 | 1.8274 | 4.7600 | 4.7602 |
| (−0.019, 0.11, 0.321) | 1.8293 | 1.8296 | 4.7710 | 4.7718 |
| (−0.035, 0.141, 0.193) | 1.8097 | 1.8113 | 4.9094 | 4.9091 |

Over all the bands, weighted by how near each level is to its edge, the root mean square miss is 1.2 meV. The series doesn't overshoot the calculated edges.

### Valleys and band edges

A valley is a minimum of a band's distance from the gap. Minima with a barrier of under 15 meV between them count as one valley, which is placed at a point of symmetry if it holds one, and its depth is that of its lowest point. These lie within 0.3 eV of their edge. Copies are those that symmetry makes, less any that are joined in that way, and more copies or bands hold more carriers at the same energy.

| Carriers | k | Depth (eV) | Copies | Bands |
| --- | --- | --- | --- | --- |
| holes | (0, 0, 0) | 0.000 | 1 | 2 |
| holes | (0, 0, 0) | 0.029 | 1 | 2 |
| holes | (0.458, 0.135, 0.417) | 0.044 | 4 | 1 |
| holes | (0.5, 0.135, 0) | 0.045 | 4 | 1 |
| holes | (0.302, 0.302, 0) | 0.241 | 4 | 1 |
| holes | (0.208, 0.208, 0) | 0.294 | 4 | 1 |
| electrons | (0, 0, 0) | 0.000 | 1 | 1 |

The highest valence band is 0.33 eV wide among the calculated points, and the lowest conduction band 1.79 eV.

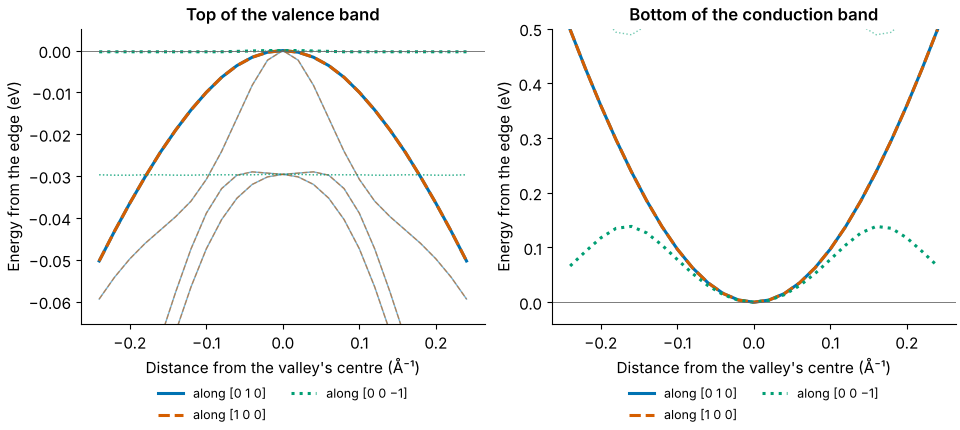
The interpolated bands of CsNa5O3 (S1) near each edge, in r²SCAN, along the three principal axes of that side's conductivity. Thick lines are the band at the edge, and thin ones any of the next three that come into view. The two panels have their own scales.

The band at the holes' edge, in eV from that edge, through k = (0, 0, 0):

| Distance (Å⁻¹) | Along [0 1 0] | Along [1 0 0] | Along [0 0 −1] |
| --- | --- | --- | --- |
| −0.24 | −0.0503 | −0.0503 | −0.0003 |
| −0.22 | −0.0432 | −0.0432 | −0.0003 |
| −0.20 | −0.0365 | −0.0365 | −0.0003 |
| −0.18 | −0.0302 | −0.0302 | −0.0003 |
| −0.16 | −0.0243 | −0.0243 | −0.0003 |
| −0.14 | −0.0190 | −0.0190 | −0.0003 |
| −0.12 | −0.0142 | −0.0142 | −0.0003 |
| −0.10 | −0.0100 | −0.0100 | −0.0003 |
| −0.08 | −0.0064 | −0.0064 | −0.0003 |
| −0.06 | −0.0036 | −0.0036 | −0.0002 |
| −0.04 | −0.0016 | −0.0016 | −0.0001 |
| −0.02 | −0.0004 | −0.0004 | 0.0000 |
| 0.00 | 0.0000 | 0.0000 | 0.0000 |
| 0.02 | −0.0004 | −0.0004 | 0.0000 |
| 0.04 | −0.0016 | −0.0016 | −0.0001 |
| 0.06 | −0.0036 | −0.0036 | −0.0002 |
| 0.08 | −0.0064 | −0.0064 | −0.0003 |
| 0.10 | −0.0100 | −0.0100 | −0.0003 |
| 0.12 | −0.0142 | −0.0142 | −0.0003 |
| 0.14 | −0.0190 | −0.0190 | −0.0003 |
| 0.16 | −0.0243 | −0.0243 | −0.0003 |
| 0.18 | −0.0302 | −0.0302 | −0.0003 |
| 0.20 | −0.0365 | −0.0365 | −0.0003 |
| 0.22 | −0.0432 | −0.0432 | −0.0003 |
| 0.24 | −0.0503 | −0.0503 | −0.0003 |

Its rise is its mean move away from the gap at ±0.04 Å⁻¹, and a parabola has m/mₑ = 3.81 eV Å² × k² over that rise. These masses are the fitted series' at this one point, and the next section's average over all the warm carriers.

| Along | Rise (meV) | Mass (mₑ) |
| --- | --- | --- |
| [0 1 0] | 1.60 | 3.8 |
| [1 0 0] | 1.60 | 3.8 |
| [0 0 −1] | 0.10 | flat |

The band at the electrons' edge, in eV from that edge, through k = (0, 0, 0):

| Distance (Å⁻¹) | Along [0 1 0] | Along [1 0 0] | Along [0 0 −1] |
| --- | --- | --- | --- |
| −0.24 | 0.4982 | 0.4982 | 0.0662 |
| −0.22 | 0.4270 | 0.4270 | 0.0927 |
| −0.20 | 0.3597 | 0.3597 | 0.1175 |
| −0.18 | 0.2969 | 0.2969 | 0.1350 |
| −0.16 | 0.2387 | 0.2387 | 0.1386 |
| −0.14 | 0.1856 | 0.1856 | 0.1267 |
| −0.12 | 0.1382 | 0.1382 | 0.1044 |
| −0.10 | 0.0971 | 0.0971 | 0.0781 |
| −0.08 | 0.0628 | 0.0628 | 0.0524 |
| −0.06 | 0.0356 | 0.0356 | 0.0304 |
| −0.04 | 0.0159 | 0.0159 | 0.0138 |
| −0.02 | 0.0040 | 0.0040 | 0.0035 |
| 0.00 | 0.0000 | 0.0000 | 0.0000 |
| 0.02 | 0.0040 | 0.0040 | 0.0035 |
| 0.04 | 0.0159 | 0.0159 | 0.0138 |
| 0.06 | 0.0356 | 0.0356 | 0.0304 |
| 0.08 | 0.0628 | 0.0628 | 0.0524 |
| 0.10 | 0.0971 | 0.0971 | 0.0781 |
| 0.12 | 0.1382 | 0.1382 | 0.1044 |
| 0.14 | 0.1856 | 0.1856 | 0.1267 |
| 0.16 | 0.2387 | 0.2387 | 0.1386 |
| 0.18 | 0.2969 | 0.2969 | 0.1350 |
| 0.20 | 0.3597 | 0.3597 | 0.1175 |
| 0.22 | 0.4270 | 0.4270 | 0.0927 |
| 0.24 | 0.4982 | 0.4982 | 0.0662 |

Its rises and masses are found in the same way.

| Along | Rise (meV) | Mass (mₑ) |
| --- | --- | --- |
| [0 1 0] | 15.90 | 0.38 |
| [1 0 0] | 15.90 | 0.38 |
| [0 0 −1] | 13.80 | 0.44 |

### Effective masses

The mass that counts for conduction averages over every valley and band that the carriers occupy. With one time τ between collisions, σ = ne²τ/m, so the calculated σ/τ and n give the tensor 1/m without any knowledge of τ.

For holes at 300 K, BoltzTraP2 returned these densities and conductivities, with σ/τ in 10¹⁶ S/(m s):

| Fermi level into the band (eV) | Holes per cm³ | xx | xy | xz | yy | yz | zz |
| --- | --- | --- | --- | --- | --- | --- | --- |
| −0.290 | 1.02×10¹⁶ | 0.0076 | 0.0000 | 0.0000 | 0.0076 | 0.0000 | 0.0000 |
| −0.270 | 2.21×10¹⁶ | 0.0164 | 0.0000 | 0.0000 | 0.0164 | 0.0000 | 0.0000 |
| −0.250 | 4.79×10¹⁶ | 0.0356 | 0.0000 | 0.0000 | 0.0356 | 0.0000 | 0.0001 |
| −0.230 | 1.04×10¹⁷ | 0.0771 | 0.0000 | 0.0000 | 0.0771 | 0.0000 | 0.0002 |
| −0.210 | 2.25×10¹⁷ | 0.1670 | 0.0000 | 0.0000 | 0.1670 | 0.0000 | 0.0004 |
| −0.190 | 4.88×10¹⁷ | 0.3621 | 0.0000 | 0.0000 | 0.3621 | 0.0000 | 0.0008 |
| −0.170 | 1.06×10¹⁸ | 0.7846 | 0.0000 | 0.0000 | 0.7846 | 0.0000 | 0.0017 |
| −0.150 | 2.29×10¹⁸ | 1.6999 | 0.0000 | 0.0000 | 1.6999 | 0.0000 | 0.0037 |
| −0.130 | 4.96×10¹⁸ | 3.6806 | 0.0000 | 0.0000 | 3.6806 | 0.0000 | 0.0079 |
| −0.110 | 1.07×10¹⁹ | 7.9592 | 0.0000 | 0.0000 | 7.9592 | 0.0000 | 0.0171 |
| −0.090 | 2.32×10¹⁹ | 17.1639 | 0.0000 | 0.0000 | 17.1639 | 0.0000 | 0.0367 |
| −0.070 | 4.98×10¹⁹ | 36.8003 | 0.0000 | 0.0000 | 36.8003 | 0.0000 | 0.0784 |

Between those rows, the 1.0×10¹⁷ holes per cm³ of a net doping of 10¹⁷ have this σ/τ, in the same unit:

```
    0.074202     0.000000     0.000000
    0.000000     0.074202     0.000000
    0.000000     0.000000     0.000159
```

Dividing by ne²/mₑ = 0.2818, also in that unit, gives 1/m in 1/mₑ:

```
    0.26332     0.00000     0.00000
    0.00000     0.26332     0.00000
    0.00000     0.00000     0.00057
```

Its principal masses are 3.8 along [0 1 0], 3.8 along [1 0 0] and over 30 along [0 0 1]. The conductivity mass of grains side by side is their harmonic mean, 5.69 mₑ. The Fermi level lies 0.231 eV from the edge, inside the gap, where one parabolic band of free electrons would hold 3.31×10¹⁵ per cm³. The density-of-states mass is therefore (1.00×10¹⁷/3.31×10¹⁵)^(2/3) = 9.71 mₑ.

With four different tenths of the k-points left out of the fit, though never the two at the edges, the conductivity mass is 5.688, 5.695, 5.693 and 5.723. Its largest change, 0.033 mₑ, is taken as the error from the sampling.

For electrons at 300 K, BoltzTraP2 returned these densities and conductivities, with σ/τ in 10¹⁶ S/(m s):

| Fermi level into the band (eV) | Electrons per cm³ | xx | xy | xz | yy | yz | zz |
| --- | --- | --- | --- | --- | --- | --- | --- |
| −0.160 | 1.37×10¹⁶ | 0.0970 | 0.0000 | 0.0000 | 0.0970 | 0.0000 | 0.0759 |
| −0.140 | 2.97×10¹⁶ | 0.2102 | 0.0000 | 0.0000 | 0.2102 | 0.0000 | 0.1644 |
| −0.120 | 6.42×10¹⁶ | 0.4548 | 0.0000 | 0.0000 | 0.4548 | 0.0000 | 0.3557 |
| −0.100 | 1.39×10¹⁷ | 0.9819 | 0.0000 | 0.0000 | 0.9819 | 0.0000 | 0.7677 |
| −0.080 | 2.98×10¹⁷ | 2.1108 | 0.0000 | 0.0000 | 2.1108 | 0.0000 | 1.6493 |
| −0.060 | 6.35×10¹⁷ | 4.4957 | 0.0000 | 0.0000 | 4.4957 | 0.0000 | 3.5080 |
| −0.040 | 1.33×10¹⁸ | 9.3999 | 0.0000 | 0.0000 | 9.3999 | 0.0000 | 7.3138 |
| −0.020 | 2.69×10¹⁸ | 18.9955 | 0.0000 | 0.0000 | 18.9955 | 0.0000 | 14.6956 |
| 0.000 | 5.15×10¹⁸ | 36.3255 | 0.0000 | 0.0000 | 36.3255 | 0.0000 | 27.8030 |
| +0.020 | 9.18×10¹⁸ | 64.4688 | 0.0000 | 0.0000 | 64.4688 | 0.0000 | 48.4365 |
| +0.040 | 1.51×10¹⁹ | 105.3180 | 0.0000 | 0.0000 | 105.3180 | 0.0000 | 76.8243 |
| +0.060 | 2.29×10¹⁹ | 159.2100 | 0.0000 | 0.0000 | 159.2100 | 0.0000 | 111.1500 |
| +0.080 | 3.28×10¹⁹ | 225.5910 | 0.0000 | 0.0000 | 225.5910 | 0.0000 | 148.0230 |
| +0.100 | 4.45×10¹⁹ | 303.7210 | 0.0000 | 0.0000 | 303.7210 | 0.0000 | 183.1970 |
| +0.120 | 5.81×10¹⁹ | 392.7400 | 0.0000 | 0.0000 | 392.7400 | 0.0000 | 212.4120 |
| +0.140 | 7.33×10¹⁹ | 491.2410 | 0.0000 | 0.0000 | 491.2410 | 0.0000 | 232.7070 |

Between those rows, the 1.0×10¹⁷ electrons per cm³ of a net doping of 10¹⁷ have this σ/τ, in the same unit:

```
    0.7082     0.0000     0.0000
    0.0000     0.7082     0.0000
    0.0000     0.0000     0.5538
```

Dividing by ne²/mₑ = 0.2818, also in that unit, gives 1/m in 1/mₑ:

```
    2.513     0.000     0.000
    0.000     2.513     0.000
    0.000     0.000     1.965
```

Its principal masses are 0.40 along [0 1 0], 0.40 along [1 0 0] and 0.51 along [0 0 1]. The conductivity mass of grains side by side is their harmonic mean, 0.429 mₑ. The Fermi level lies 0.108 eV from the edge, inside the gap, where one parabolic band of free electrons would hold 3.75×10¹⁷ per cm³. The density-of-states mass is therefore (1.00×10¹⁷/3.75×10¹⁷)^(2/3) = 0.414 mₑ.

With four different tenths of the k-points left out of the fit, though never the two at the edges, the conductivity mass is 0.4289, 0.4292, 0.4292 and 0.4286. Its largest change, 4.8×10⁻⁴ mₑ, is taken as the error from the sampling. BoltzTraP2's four fits and sums, for both carriers, took 24 s on 4 CPUs (AMD EPYC).

Hotter carriers reach further from the edge, where a band is no longer a parabola and other valleys begin:

| Carriers | T (K) | Lightest | Middle | Heaviest | Conductivity mass | Density-of-states mass |
| --- | --- | --- | --- | --- | --- | --- |
| holes | 300 | 3.80 | 3.80 | over 30 | 5.69 | 9.71 |
| holes | 600 | 5.57 | 5.57 | over 30 | 8.34 | 11.1 |
| holes | 900 | 7.27 | 7.27 | over 30 | 10.9 | 11.1 |
| electrons | 300 | 0.398 | 0.398 | 0.509 | 0.429 | 0.414 |
| electrons | 600 | 0.413 | 0.413 | 0.688 | 0.477 | 0.429 |
| electrons | 900 | 0.429 | 0.429 | 0.928 | 0.522 | 0.436 |

### Polarons

A carrier in a polar crystal polarises the ions round it, and drags that cloud along. The coupling comes from the gap between the electronic permittivity ε∞ and the static one ε₀, which were calculated with the infrared response:

```
    3.216     0.000     0.000
    0.000     3.216     0.000
    0.000     0.000     3.104
```

```
   13.244     0.000     0.000
    0.000    13.244     0.000
    0.000     0.000     6.646
```

For long waves along x, y and z the longitudinal modes are the zeros of ε(ω), and each contributes a part of 1/ε∞ − 1/ε₀, here divided by three for the mean over the directions. The strongest are:

| Wave along | Energy (meV) | Frequency (THz) | Part of 1/ε∞ − 1/ε₀ |
| --- | --- | --- | --- |
| y | 52.9 | 12.80 | 0.0547 |
| x | 52.9 | 12.80 | 0.0547 |
| z | 55.9 | 13.52 | 0.0423 |
| x | 5.6 | 1.37 | 0.0112 |
| y | 5.6 | 1.37 | 0.0112 |
| y | 11.2 | 2.70 | 0.0087 |
| x | 11.2 | 2.70 | 0.0087 |
| z | 53.1 | 12.84 | 0.0048 |
| z | 46.1 | 11.15 | 0.0044 |
| z | 10.5 | 2.54 | 0.0021 |
| z | 23.4 | 5.65 | 0.0021 |
| y | 30.2 | 7.29 | 0.0019 |
| x | 30.2 | 7.29 | 0.0019 |
| z | 36.4 | 8.79 | 0.0015 |
| y | 16.2 | 3.92 | 0.0009 |
| x | 16.2 | 3.92 | 0.0009 |

All of them add up to 0.2142. They are replaced by the one phonon that a slow carrier would absorb as often, which is 29.8 meV at 300 K.

For holes, with their conductivity mass at 300 K, Fröhlich's coupling is α = (1/ε∞ − 1/ε₀) √(m Ry/ħω) = 0.2142 × √(5.69 × 13.606/0.0298) = 10.93. Feynman's model ties the carrier by a spring to a second particle that stands for the cloud, and chooses its two frequencies v and w, in units of ω, to make the energy least. At 0 K they are 15.19 and 1.16, which binds the polaron by 462 meV. At 300 K the free energy is least for 19.82 and 2.42. The length √(ħ/mω) is 6.7 Å, so the radius is 6.7 × √(3v/(2(v² − w²))) = 1.9 Å. That is under 5 Å, no more than a few bonds, so the continuum fails: its binding isn't to be believed, and its mass and mobility aren't given. Such a carrier is likely to trap itself on one site and move by hopping.

For electrons, with their conductivity mass at 300 K, Fröhlich's coupling is α = (1/ε∞ − 1/ε₀) √(m Ry/ħω) = 0.2142 × √(0.429 × 13.606/0.0298) = 3.00. Feynman's model ties the carrier by a spring to a second particle that stands for the cloud, and chooses its two frequencies v and w, in units of ω, to make the energy least. At 0 K they are 3.42 and 2.56, which binds the polaron by 93.2 meV. At 300 K the free energy is least for 7.37 and 5.12. The length √(ħ/mω) is 24.4 Å, so the radius is 24.4 × √(3v/(2(v² − w²))) = 15 Å. That spans many atoms, so the continuum applies. The mass rises by a factor of about (v/w)² = 2.07, and Hellwarth and Biaggio's formula gives a mobility of 16 cm²/(V s).

| Carriers | T (K) | Phonon (meV) | α | v | w | Radius (Å) | Mobility (cm²/(V s)) |
| --- | --- | --- | --- | --- | --- | --- | --- |
| holes | 300 | 29.8 | 10.93 | 19.82 | 2.42 | 1.9 | none |
| holes | 600 | 30.6 | 10.76 | 23.94 | 6.00 | 1.7 | none |
| holes | 900 | 30.6 | 10.78 | 29.56 | 10.45 | 1.6 | none |
| electrons | 300 | 29.8 | 3.00 | 7.37 | 5.12 | 15 | 16 |
| electrons | 600 | 30.6 | 2.96 | 12.91 | 9.97 | 13 | 11 |
| electrons | 900 | 30.6 | 2.96 | 18.70 | 15.18 | 12 | 9.1 |

The model takes one round, parabolic band, with its mass at 300 K in every row, and one phonon, and leaves out the short-range pull of the lattice, which can trap a carrier even where the radius is large. Unlike the Boltzmann solver below, it allows for a collision that only deflects a carrier slightly, and doesn't follow hot carriers into other parts of the bands.

### Deformation potentials

A sound wave scatters a carrier by moving its level. So the cell was stretched and sheared by ±1% in each of the six ways, which takes 6 distinct runs, and every level was followed on a 6×6×3 mesh, without spin–orbit coupling. The atoms shift with each strain, as they would in a sound wave, by the linear response of the potential PET-MAD, at most 0.023 Å here. Without rVV10 the cell isn't quite at rest, so a strain can lower the energy. A periodic cell has no vacuum to measure from, so levels are measured from the mean electrostatic potential at the atoms' cores. The table has the highest valence and lowest conduction levels on that mesh. The first strained cell took 487 s on 16 CPUs (AMD EPYC).

For the unstrained cell VASP printed:

```
       N       E                     dE             d eps       ncg     rms          rms(c)
DAV:   1    -0.149111725922E+03   -0.14911E+03   -0.32006E+00 10278   0.146E+01    0.378E+00
DAV:   2    -0.149028029403E+03    0.83697E-01   -0.53759E-01 11493   0.558E+00    0.241E+00
DAV:   3    -0.149011175567E+03    0.16854E-01   -0.59021E-02 12563   0.196E+00    0.734E-01
DAV:   4    -0.149007331396E+03    0.38442E-02   -0.81883E-03 12642   0.705E-01    0.413E-01
DAV:   5    -0.149006733091E+03    0.59831E-03   -0.14778E-03 12697   0.343E-01    0.201E-01
DAV:   6    -0.149005479047E+03    0.12540E-02   -0.11191E-03 13280   0.544E-01    0.162E-01
DAV:   7    -0.149005616987E+03   -0.13794E-03   -0.89163E-04 10716   0.215E-01    0.281E-02
DAV:   8    -0.149005596220E+03    0.20767E-04   -0.53448E-05  7480   0.846E-02    0.106E-02
DAV:   9    -0.149005573790E+03    0.22430E-04   -0.17122E-05  6313   0.892E-02    0.198E-02
DAV:  10    -0.149005566802E+03    0.69874E-05   -0.20963E-05  5600   0.302E-02    0.871E-03
DAV:  11    -0.149005569058E+03   -0.22555E-05   -0.62692E-06  5579   0.190E-02
   1 F= -.14900557E+03 E0= -.14900557E+03  d E =-.137689E-16
```

Its potentials at the cores, in eV, are O −119.1655, O −119.1655, O −118.8981, O −119.1513, O −119.1513, O −118.8981, Na −50.5368, Na −50.5369, Na −50.5287, Na −50.5287, Na −50.5368, Na −50.3988, Na −50.3988, Na −50.5369, Na −50.3988, Na −50.3988, Cs −76.4243 and Cs −76.4243. A shift in the table is the change in a level less the change in their mean.

| Strain | Energy change (meV) | Core potential (eV) | Valence top (eV) | Conduction bottom (eV) | Top's shift (meV) | Bottom's shift (meV) |
| --- | --- | --- | --- | --- | --- | --- |
| none | 0.0 | −76.2266 | 1.8600 | 4.4039 | 0.0 | 0.0 |
| +xx | −5.0 | −76.2938 | 1.8137 | 4.3152 | +20.9 | −21.5 |
| −xx | 20.0 | −76.1581 | 1.9346 | 4.4941 | +6.1 | +21.7 |
| +zz | −12.4 | −76.2851 | 1.8117 | 4.3124 | +10.2 | −33.0 |
| −zz | 21.1 | −76.1669 | 1.9079 | 4.4945 | −11.7 | +31.0 |
| +yz | 1.5 | −76.2265 | 1.8595 | 4.4038 | −0.6 | −0.2 |
| +xy | 3.0 | −76.2267 | 1.8651 | 4.4042 | +5.3 | +0.5 |

A deformation potential is the size of a level's shift over the strain, averaged over both signs. AMSET takes each level's own. To sum them up, each level counts by exp(−ΔE/30 meV), where ΔE is its distance from the edge. These levels have 47% of the weight at the holes' edge, with their potentials in eV:

| Level | k | ΔE (meV) | Weight | xx | yy | zz | yz | xz | xy |
| --- | --- | --- | --- | --- | --- | --- | --- | --- | --- |
| V2 | (0, 0, 0) | 0 | 0.053 | 1.28 | 1.28 | 1.10 | 0.09 | 0.09 | 0.50 |
| V1 | (0, 0, 0) | 0 | 0.053 | 1.35 | 1.35 | 1.10 | 0.06 | 0.06 | 0.53 |
| V2 | (0, 0, 0.333) | 0 | 0.053 | 1.26 | 1.26 | 1.09 | 0.07 | 0.07 | 0.48 |
| V2 | (0, 0, −0.333) | 0 | 0.053 | 1.26 | 1.26 | 1.09 | 0.07 | 0.07 | 0.48 |
| V1 | (0, 0, 0.333) | 0 | 0.053 | 1.37 | 1.37 | 1.10 | 0.04 | 0.04 | 0.55 |
| V1 | (0, 0, −0.333) | 0 | 0.053 | 1.37 | 1.37 | 1.10 | 0.04 | 0.04 | 0.55 |
| V4 | (0, 0, 0) | 29 | 0.020 | 1.56 | 1.56 | 1.18 | 0.10 | 0.10 | 0.08 |
| V3 | (0, 0, 0) | 29 | 0.020 | 1.51 | 1.51 | 1.18 | 0.08 | 0.08 | 0.08 |
| V4 | (0, 0, 0.333) | 30 | 0.020 | 1.57 | 1.57 | 1.16 | 0.09 | 0.09 | 0.08 |
| V4 | (0, 0, −0.333) | 30 | 0.020 | 1.57 | 1.57 | 1.16 | 0.09 | 0.09 | 0.08 |
| V3 | (0, 0, 0.333) | 30 | 0.020 | 1.53 | 1.53 | 1.16 | 0.07 | 0.07 | 0.11 |
| V3 | (0, 0, −0.333) | 30 | 0.020 | 1.53 | 1.53 | 1.16 | 0.07 | 0.07 | 0.11 |
| V2 | (0.167, 0.5, 0) | 51 | 0.010 | 0.75 | 1.65 | 0.79 | 0.37 | 0.01 | 0.08 |
| V2 | (0.167, 0.5, 0.333) | 51 | 0.010 | 0.75 | 1.65 | 0.78 | 0.37 | 0.02 | 0.08 |
| V2 | (0.167, 0.5, −0.333) | 51 | 0.010 | 0.75 | 1.65 | 0.78 | 0.37 | 0.02 | 0.08 |
| V2 | (0.5, 0.167, 0) | 51 | 0.010 | 1.65 | 0.75 | 0.79 | 0.01 | 0.37 | 0.08 |

The mean over all the levels is:

```
    1.33     0.27     0.09
    0.27     1.33     0.09
    0.09     0.09     1.02
```

These levels have 100% of the weight at the electrons' edge, with their potentials in eV:

| Level | k | ΔE (meV) | Weight | xx | yy | zz | yz | xz | xy |
| --- | --- | --- | --- | --- | --- | --- | --- | --- | --- |
| C1 | (0, 0, 0) | 0 | 0.915 | 2.16 | 2.16 | 3.20 | 0.02 | 0.02 | 0.05 |
| C1 | (0, 0, 0.333) | 92 | 0.043 | 1.76 | 1.76 | 2.51 | 0.03 | 0.03 | 0.04 |
| C1 | (0, 0, −0.333) | 92 | 0.043 | 1.76 | 1.76 | 2.51 | 0.03 | 0.03 | 0.04 |

The mean over all the levels is:

```
    2.12     0.05     0.02
    0.05     2.12     0.02
    0.02     0.02     3.14
```

### Mobility from the Boltzmann equation

AMSET 0.6.0 sums each state's rate of scattering into all the others, weighted by the overlaps of their orbitals (from the strained runs' mesh, without spin–orbit coupling), and then solves the Boltzmann equation with each state's own time. It counts polar optical phonons, from the permittivities and the one effective phonon above; sound waves, from the deformation potentials and the elastic constants; and ionised dopants, screened by the carriers. The carriers aren't allowed to screen the phonons' fields. To shorten its table of energies, AMSET is given a gap of 25 kT at most, which shows in the Fermi levels that it prints and lets heat excite too many carriers. That can spoil the conductivity and the Seebeck coefficient of the lightest doping, of which only the mobility is used. The elastic constants from the calculation of the elasticity, in GPa, were:

```
   94.3    26.4    21.9     0.0     0.0     0.0
   26.4    94.3    21.9     0.0     0.0     0.0
   21.9    21.9    50.1     0.0     0.0     0.0
    0.0     0.0     0.0    20.5     0.0     0.0
    0.0     0.0     0.0     0.0    20.5     0.0
    0.0     0.0     0.0     0.0     0.0    33.3
```

For electrons at 300 K the rates were summed on a 69×69×15 mesh. Its first doping is so light that it stands for the pure crystal, and a negative one means electrons. AMSET printed:

```
DOS parameters:
  ├── emin: -0.33 eV
  ├── emax: 1.32 eV
  ├── dos weight: 2
  └── n points: 384
Generating tetrahedral DOS:
  └── time: 1.1279 s
Intrinsic DOS Fermi level: 0.3231 eV
Calculated Fermi levels:
  conc [cm⁻³]    temp [K]    E_fermi [eV]
-------------  ----------  --------------
    -1.00e+15         300          0.4218
    -3.00e+17         300          0.5688
    -1.00e+18         300          0.6009
    -3.00e+18         300          0.6319
    -1.00e+19         300          0.6718
    -3.00e+19         300          0.7231
    -1.00e+20         300          0.8193
Calculated Fermi–Dirac cut-offs:
  ├── min: 0.619 eV
  └── max: 1.085 eV
Scattering mechanisms to be calculated: ADP, IMP, POP
Initializing deformation potential interpolator
Inverse screening length (β) and impurity concentration (Nᵢᵢ):
  conc [cm⁻³]    temp [K]    β² [a₀⁻²]    Nᵢᵢ [cm⁻³]
-------------  ----------  -----------  ------------
    -1.00e+15         300     1.89e-07      1.00e+15
    -3.00e+17         300     5.24e-05      3.00e+17
    -1.00e+18         300     1.69e-04      1.00e+18
    -3.00e+18         300     4.63e-04      3.00e+18
    -1.00e+19         300     1.20e-03      1.00e+19
    -3.00e+19         300     2.37e-03      3.00e+19
    -1.00e+20         300     4.09e-03      1.00e+20
Initializing POP scattering
  ├── average N_po: 0.4615
  ├── ω_po: 45.27 2π THz
  └── ħω: 0.0298 eV
Forking 3 processes to calculate scattering
  └── time: 0.2793 s
Scattering information:
  └── # ir k-points: 5040
Calculating rates for spin-up band 1
  ├── # k-points within Fermi–Dirac cut-offs: 0
  └── time: 0.0077 s
Calculating rates for spin-up band 2
  ├── # k-points within Fermi–Dirac cut-offs: 4331
  └── time: 67.1023 s
Calculating rates for spin-up band 3
  ├── # k-points within Fermi–Dirac cut-offs: 0
  └── time: 0.0071 s
Calculating rates for spin-up band 4
  ├── # k-points within Fermi–Dirac cut-offs: 0
  └── time: 0.0068 s
Interpolating missing scattering rates
  └── time: 0.0298 s
Filling scattering rates [s⁻¹] outside FD cutoffs with:
  conc [cm⁻³]    temp [K]       ADP       IMP       POP
-------------  ----------  --------  --------  --------
    -1.00e+15         300  2.82e+12  2.58e+10  3.40e+14
    -3.00e+17         300  2.82e+12  5.93e+11  3.40e+14
    -1.00e+18         300  2.82e+12  1.35e+12  3.40e+14
    -3.00e+18         300  2.82e+12  2.85e+12  3.40e+14
    -1.00e+19         300  2.82e+12  6.33e+12  3.39e+14
    -3.00e+19         300  2.82e+12  1.32e+13  3.36e+14
    -1.00e+20         300  2.82e+12  3.10e+13  3.32e+14
Calculating conductivity, Seebeck, and electronic thermal conductivity
  └── time: 0.6780 s
Calculating overall mobility
  └── time: 0.5271 s
Average conductivity (σ), Seebeck (S) and mobility (μ) results:
  conc [cm⁻³]    temp [K]    σ [S/m]    S [µV/K]    μ [cm²/Vs]
-------------  ----------  ---------  ----------  ------------
    -1.00e+15         300   3.00e-01   -9.16e+02          18.1
    -3.00e+17         300   8.23e+01   -4.35e+02          17.1
    -1.00e+18         300   2.60e+02   -3.36e+02          16.3
    -3.00e+18         300   7.19e+02   -2.50e+02          15.0
    -1.00e+19         300   2.07e+03   -1.67e+02          12.9
    -3.00e+19         300   5.34e+03   -1.02e+02          11.1
    -1.00e+20         300   1.43e+04   -4.92e+01           9.0
```

Without the dopants' scattering, the mobility that it returned for the pure crystal is, in cm²/(V s):

```
   19.62     0.00     0.00
    0.00    19.62     0.00
    0.00     0.00    15.22
```

Its mean is 18.2, and a coarser mesh of 53×53×11 gives 17.7. Single entries are less sure, and any that symmetry forbids come from the mesh. By how much the mobility falls as each cause's rates rise, the scattering is 99% by polar optical phonons and 1% by sound waves' deformation of the bands. With a mass of 0.429 mₑ the time between collisions is τ = μm/e = 4.4 fs. The thermal speed √(3kT/m) is 1.8 Å/fs, so the free path is 7.9 Å. That is only a few atomic spacings, so band transport is doubtful here. AMSET's two meshes together took 110 s on 16 CPUs (AMD EPYC).

| Electrons per cm³ | Fermi level into the band (eV) | μ xx | μ yy | μ zz | Mean μ | Mean without the dopants' scattering |
| --- | --- | --- | --- | --- | --- | --- |
| 3×10¹⁷ | −0.077 | 18.5 | 18.5 | 14.3 | 17.1 | 17.9 |
| 10¹⁸ | −0.045 | 17.6 | 17.6 | 13.6 | 16.3 | 17.4 |
| 3×10¹⁸ | −0.014 | 16.2 | 16.2 | 12.4 | 15.0 | 16.3 |
| 10¹⁹ | +0.025 | 14.1 | 14.1 | 10.5 | 12.9 | 14.0 |
| 3×10¹⁹ | +0.077 | 12.6 | 12.6 | 8.13 | 11.1 | 12.2 |
| 10²⁰ | +0.173 | 11.5 | 11.5 | 3.90 | 8.95 | 10.3 |

For electrons at 600 K the rates were summed on a 49×49×11 mesh. Its first doping is so light that it stands for the pure crystal, and a negative one means electrons. AMSET printed:

```
Average conductivity (σ), Seebeck (S) and mobility (μ) results:
  conc [cm⁻³]    temp [K]    σ [S/m]    S [µV/K]    μ [cm²/Vs]
-------------  ----------  ---------  ----------  ------------
    -1.00e+15         600   1.25e-01   -9.98e+02           6.1
    -3.00e+17         600   2.89e+01   -5.49e+02           6.0
    -1.00e+18         600   9.53e+01   -4.46e+02           5.9
    -3.00e+18         600   2.80e+02   -3.54e+02           5.8
    -1.00e+19         600   8.92e+02   -2.56e+02           5.6
    -3.00e+19         600   2.48e+03   -1.72e+02           5.2
    -1.00e+20         600   7.36e+03   -9.23e+01           4.6
```

Without the dopants' scattering, the mobility that it returned for the pure crystal is, in cm²/(V s):

```
    7.03     0.00     0.00
    0.00     7.03     0.00
    0.00     0.00     4.21
```

Its mean is 6.09, and a coarser mesh of 37×37×9 gives 6.52. By how much the mobility falls as each cause's rates rise, the scattering is 99% by polar optical phonons and 1% by sound waves' deformation of the bands. With a mass of 0.477 mₑ the time between collisions is τ = μm/e = 1.7 fs. The thermal speed √(3kT/m) is 2.4 Å/fs, so the free path is 3.9 Å. That is only a few atomic spacings, so band transport is doubtful here. AMSET's two meshes together took 190 s on 16 CPUs (Intel Xeon).

| Electrons per cm³ | Fermi level into the band (eV) | μ xx | μ yy | μ zz | Mean μ | Mean without the dopants' scattering |
| --- | --- | --- | --- | --- | --- | --- |
| 3×10¹⁷ | −0.213 | 6.96 | 6.96 | 4.14 | 6.02 | 6.08 |
| 10¹⁸ | −0.150 | 6.89 | 6.89 | 4.06 | 5.95 | 6.05 |
| 3×10¹⁸ | −0.091 | 6.77 | 6.77 | 3.92 | 5.82 | 5.98 |
| 10¹⁹ | −0.023 | 6.55 | 6.55 | 3.59 | 5.57 | 5.77 |
| 3×10¹⁹ | +0.050 | 6.26 | 6.26 | 2.97 | 5.16 | 5.41 |
| 10²⁰ | +0.165 | 6.01 | 6.01 | 1.76 | 4.59 | 4.89 |

For electrons at 900 K the rates were summed on a 39×39×9 mesh. Its first doping is so light that it stands for the pure crystal, and a negative one means electrons. AMSET printed:

```
Average conductivity (σ), Seebeck (S) and mobility (μ) results:
  conc [cm⁻³]    temp [K]    σ [S/m]    S [µV/K]    μ [cm²/Vs]
-------------  ----------  ---------  ----------  ------------
    -1.00e+15         900   9.81e-02   -1.02e+03           3.7
    -3.00e+17         900   1.76e+01   -6.03e+02           3.7
    -1.00e+18         900   5.83e+01   -5.00e+02           3.6
    -3.00e+18         900   1.73e+02   -4.06e+02           3.6
    -1.00e+19         900   5.63e+02   -3.05e+02           3.5
    -3.00e+19         900   1.62e+03   -2.17e+02           3.4
    -1.00e+20         900   4.98e+03   -1.28e+02           3.1
    -3.00e+20         900   1.40e+04   -8.15e+01           2.9
```

Without the dopants' scattering, the mobility that it returned for the pure crystal is, in cm²/(V s):

```
    4.54     0.00     0.00
    0.00     4.54     0.00
    0.00     0.00     1.96
```

Its mean is 3.68, and a coarser mesh of 31×31×7 gives 3.84. By how much the mobility falls as each cause's rates rise, the scattering is 99% by polar optical phonons and 1% by sound waves' deformation of the bands. With a mass of 0.522 mₑ the time between collisions is τ = μm/e = 1.1 fs. The thermal speed √(3kT/m) is 2.8 Å/fs, so the free path is 3.1 Å. That is only a few atomic spacings, so band transport is doubtful here. AMSET's two meshes together took 162 s on 16 CPUs (AMD EPYC).

| Electrons per cm³ | Fermi level into the band (eV) | μ xx | μ yy | μ zz | Mean μ | Mean without the dopants' scattering |
| --- | --- | --- | --- | --- | --- | --- |
| 3×10¹⁷ | −0.368 | 4.52 | 4.52 | 1.94 | 3.66 | 3.68 |
| 10¹⁸ | −0.275 | 4.50 | 4.50 | 1.92 | 3.64 | 3.67 |
| 3×10¹⁸ | −0.188 | 4.46 | 4.46 | 1.88 | 3.60 | 3.65 |
| 10¹⁹ | −0.090 | 4.39 | 4.39 | 1.77 | 3.52 | 3.59 |
| 3×10¹⁹ | +0.009 | 4.27 | 4.27 | 1.54 | 3.36 | 3.46 |
| 10²⁰ | +0.148 | 4.14 | 4.14 | 1.05 | 3.11 | 3.24 |
| 3×10²⁰ | +0.365 | 4.08 | 4.08 | 0.596 | 2.92 | 3.07 |

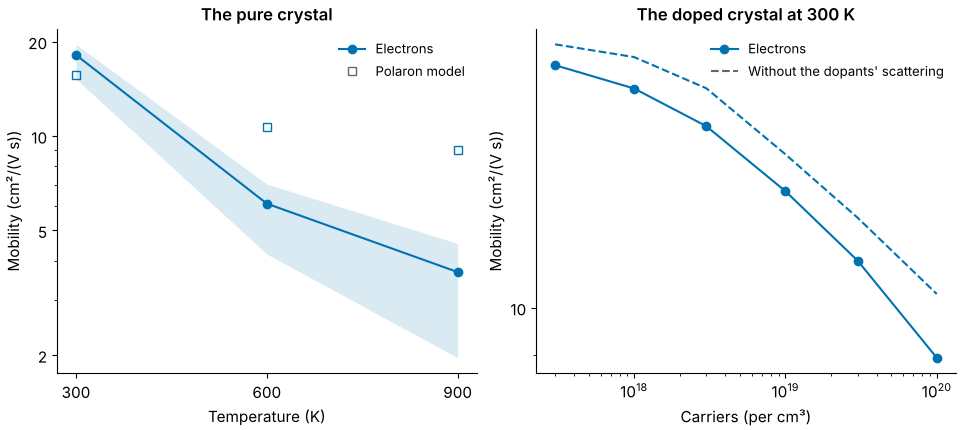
The mobility of electrons in CsNa5O3 (S1), from the Boltzmann equation with calculated scattering rates. Lines are means over the three directions, and the shading on the left runs from the worst direction to the best. Open squares are the polaron model's values, which count polar phonons alone and keep the mass at 300 K. On the right each carrier comes from one singly charged dopant.

### Rates of scattering

A carrier can emit a polar phonon only once it has that much energy, so that rate steps up there. Dopants scatter slow carriers most.

At 300 K AMSET returned these rates for electrons, per ps, averaged over the states in each range of energy. The dopants' are for 10¹⁹ per cm³.

| Energy from the edge (eV) | States | Deformation | Dopants | Polar phonons |
| --- | --- | --- | --- | --- |
| 0.004 | 7 | 0.225 | 40.0 | 128 |
| 0.013 | 22 | 0.530 | 50.3 | 124 |
| 0.025 | 36 | 0.824 | 39.5 | 120 |
| 0.034 | 26 | 0.947 | 31.9 | 178 |
| 0.045 | 44 | 1.19 | 27.9 | 286 |
| 0.054 | 28 | 1.24 | 23.0 | 345 |
| 0.061 | 50 | 1.37 | 21.4 | 344 |
| 0.071 | 56 | 1.53 | 18.8 | 354 |
| 0.084 | 44 | 1.70 | 17.0 | 363 |
| 0.091 | 70 | 1.79 | 15.9 | 365 |
| 0.103 | 64 | 1.98 | 15.4 | 371 |
| 0.111 | 72 | 2.05 | 14.6 | 381 |
| 0.122 | 66 | 2.27 | 17.2 | 380 |
| 0.131 | 52 | 2.49 | 18.1 | 380 |
| 0.140 | 130 | 2.76 | 24.4 | 379 |
| 0.150 | 80 | 2.85 | 15.9 | 376 |
| 0.159 | 72 | 2.56 | 18.6 | 409 |
| 0.168 | 108 | 2.82 | 13.1 | 405 |
| 0.180 | 88 | 2.69 | 12.0 | 430 |
| 0.189 | 108 | 2.79 | 9.54 | 401 |
| 0.199 | 88 | 2.67 | 9.12 | 406 |
| 0.209 | 88 | 3.05 | 8.06 | 370 |
| 0.218 | 128 | 2.65 | 7.30 | 393 |
| 0.228 | 64 | 2.93 | 5.91 | 372 |

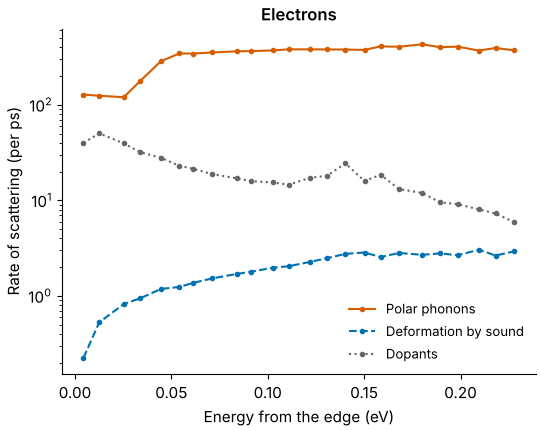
The rates at which electrons in CsNa5O3 (S1) are scattered at 300 K, by cause, averaged over the states at each energy. The dopants' rate is for the doping that the table gives.

### The undoped crystal, and its dopants

A band holds carriers as N = 2(m kT/2πħ²)^(3/2) levels at its edge would, with m the density-of-states mass above. Heat then excites nᵢ = √(N_c N_v) exp(−E_g/2kT) of each kind. The gap is 2.544 + 2.382 = 4.926 eV, with the correction from the dielectric-dependent hybrid of r²SCAN, and is kept at its value for atoms at rest. Hybrids differ in how much exact exchange they mix in, and so in the gap. In the calculation of this polymorph's optics, HSE06 widens it by 3.349 − 2.489 = 0.860 eV. That would multiply nᵢ at 300 K by exp((2.382 − 0.860) eV/2kT), which is about 6.1×10¹², and shows how uncertain nᵢ is.

| T (K) | N_c (per cm³) | N_v (per cm³) | E_g/2kT | nᵢ (per cm³) | Fermi level above the valence top (eV) |
| --- | --- | --- | --- | --- | --- |
| 300 | 6.68×10¹⁸ | 7.59×10²⁰ | 95.27 | 2.99×10⁻²² | 2.524 |
| 600 | 2.00×10¹⁹ | 2.64×10²¹ | 47.64 | 0.470 | 2.589 |
| 900 | 3.76×10¹⁹ | 4.81×10²¹ | 31.76 | 6.86×10⁶ | 2.651 |

A singly charged acceptor that kept the band's shape would hold one of its holes as a hydrogen atom does. With the mean static permittivity of 11.05, it is bound by 13.606 eV × 5.69/11.05² = 635 meV, at a radius of 0.529 Å × 11.05/5.69 = 1.0 Å. That is under 5 Å, too small for this picture, so the real level depends on the dopant and is likely to be deep.

A singly charged donor that kept the band's shape would hold one of its electrons as a hydrogen atom does. With the mean static permittivity of 11.05, it is bound by 13.606 eV × 0.429/11.05² = 47.9 meV, at a radius of 0.529 Å × 11.05/0.429 = 14 Å.

Doping fills the band, which moves the absorption edge up once the Fermi level is inside it, and the free carriers reflect light below their plasma energy ħ√((σ/τ)/(ε_vac ε∞)), where ε_vac is the vacuum's permittivity. Carriers with a mass over 3 are left out. With a mean ε∞ of 3.18, at 300 K:

| Carriers | Per cm³ | Fermi level into the band (eV) | Mean σ/τ (10¹⁶ S/(m s)) | Plasma energy (eV) |
| --- | --- | --- | --- | --- |
| electrons | 10¹⁸ | −0.048 | 6.55 | 0.0318 |
| electrons | 10¹⁹ | +0.023 | 64.3 | 0.0995 |
| electrons | 10²⁰ | +0.171 | 522 | 0.283 |

### The Hall effect

With one kind of carrier alone, a Hall measurement gives n/r in place of the carriers' density n. With one time between collisions, the factor r is 1 for a single parabolic band, and departs from it where bands are warped or where light and heavy carriers conduct together. The sums were taken on a mesh of 125×125×25. For each carrier, S is the sum of v²(−∂f/∂E) along an axis, in 1/mₑ, and A is that of the slopes times the band's curvature in the plane of two axes, in 1/mₑ². For a field along axis 3, r₃ = A₁₂/(S₁S₂), and likewise for the others. None is given where the carriers would have to move along an axis with a mass over 3, since they would hop. A time that changes with energy would raise r. The fit and these sums took 21 s on 16 CPUs (AMD EPYC).

For electrons, axes 1, 2 and 3 lie along [−1 −1 0], [−1 1 0] and [0 0 1].

| T (K) | Per cm³ | S₁ | S₂ | S₃ | A₂₃ | A₁₃ | A₁₂ | r₁ | r₂ | r₃ |
| --- | --- | --- | --- | --- | --- | --- | --- | --- | --- | --- |
| 300 | 10¹⁷ | 2.514 | 2.514 | 1.966 | 4.963 | 4.963 | 6.322 | 1.00 | 1.00 | 1.00 |
| 300 | 10¹⁹ | 2.490 | 2.490 | 1.863 | 4.666 | 4.666 | 6.202 | 1.01 | 1.01 | 1.00 |
| 300 | 10²⁰ | 2.340 | 2.340 | 0.8748 | 2.108 | 2.108 | 5.478 | 1.03 | 1.03 | 1.00 |
| 600 | 10¹⁷ | 2.419 | 2.419 | 1.454 | 3.605 | 3.605 | 5.867 | 1.02 | 1.02 | 1.00 |
| 600 | 10¹⁹ | 2.404 | 2.404 | 1.370 | 3.382 | 3.382 | 5.793 | 1.03 | 1.03 | 1.00 |
| 600 | 10²⁰ | 2.286 | 2.286 | 0.7458 | 1.788 | 1.788 | 5.239 | 1.05 | 1.05 | 1.00 |
| 900 | 10¹⁷ | 2.332 | 2.332 | 1.077 | 2.635 | 2.635 | 5.465 | 1.05 | 1.05 | 1.01 |
| 900 | 10¹⁹ | 2.320 | 2.320 | 1.023 | 2.494 | 2.494 | 5.411 | 1.05 | 1.05 | 1.01 |
| 900 | 10²⁰ | 2.221 | 2.221 | 0.6349 | 1.506 | 1.506 | 4.962 | 1.07 | 1.07 | 1.01 |

### Limits

A mass's error bar is its largest change when a tenth of the k-points is left out of the fit. An error bar on a value with calculated scattering is its change on a coarser mesh. That covers the sampling alone, and not the functional or the model. The electrons' coupling to polar phonons is α = 3.0, and AMSET's rates are only of the first order in it, so their mobility from the Boltzmann equation is rough. Two of the holes' bands meet within 0.1 eV of the edge. The series rounds such a crossing, which can move the mass by more than its error bar. No Boltzmann mobility is given for holes. The holes' conductivity mass is over 3 electron masses, so they would go only about an atomic spacing between collisions, and band transport doesn't describe them. Scattering by optical phonons' short-range forces, by other defects and by grain boundaries is left out, which makes a mobility too high. AMSET counts each collision with a polar phonon in full, though most only deflect a carrier slightly, which makes it too low. These mobilities are of carriers that stay in their bands. One that traps itself on a site hops in every direction, and its band's mobility then doesn't apply. AMSET can't tell whether that happens. Whether the crystal can be doped is a question for its defects.

## The gap against temperature of CsNa5O3 in polymorph S1

Structure: S1 (P4/nmm), 18 atoms

Atoms move even at 0 K, and that moves the band edges. The shift is found here by freezing the motion. In a supercell every phonon is given its root mean square amplitude at a temperature, with a random sign, and DFT gives the levels of that one arrangement. Each pattern of signs is calculated forward and reversed, which cancels every term that is odd in the displacements, and several patterns show how much is left of the cross terms between modes. The same signs serve at every temperature. Freezing the atoms is sound between levels that lie far more than a phonon's energy apart, and is rough for closer ones.

The levels are from VASP with r²SCAN+rVV10 at a cutoff of 500 eV. The density is summed at the one wave vector (¼, ¼, ¼) of the supercell, which can split degenerate levels a little, and the wave vectors of the band edges are added with no weight. The weighted point alone sets the Fermi level, so the occupations that VASP prints at the others mean nothing, and the edges are found by counting bands. Only differences from the same supercell at rest are used. A single edge's shift is measured from the cell's mean electrostatic potential, and only the gap's is free of that reference.

### The supercells and their phonons

A displaced supercell samples only the phonons whose waves fit it, so it should be wide in every direction. Among the multiples of the cell of its size, the roundest was taken, and a smaller one to show how much the size matters.

| Supercell | Atoms | Rows, in the cell's vectors | Lengths (Å) | Volume (Å³) |
| --- | --- | --- | --- | --- |
| Main | 162 | 3 0 0; 1 3 0; 0 0 1 | 11.63, 12.26, 18.98 | 2568 |
| Small | 72 | 2 0 0; 1 2 0; 0 0 1 | 7.75, 8.67, 18.98 | 1141 |

The phonons come from PET-MAD, a potential learned from r²SCAN, which is the one meant here unless another is named, by displacements of 0.02 Å at DFT's lattice. Its atoms were first relaxed, and moved by at most 0.034 Å. The modes are then laid on DFT's own positions. All of that took 68 s of wall time on 16 virtual x86-64 CPUs (Intel(R) Xeon(R) Processor), loading included. The main supercell has 483 modes besides the translations, all real. Their frequencies in THz are:

```
0.93 0.93 1.15 1.15 1.26 1.26 1.31 1.31 1.32 1.32 1.45 1.45 1.55 1.55 1.74 1.74
1.86 1.86 1.89 1.89 1.89 1.90 2.02 2.02 2.02 2.02 2.04 2.04 2.07 2.07 2.10 2.10
2.18 2.18 2.32 2.32 2.37 2.37 2.38 2.38 2.38 2.38 2.41 2.41 2.45 2.52 2.52 2.62
2.68 2.68 2.81 2.81 2.93 2.93 2.95 2.95 2.97 2.97 3.25 3.25 3.30 3.30 3.35 3.35
3.39 3.39 3.52 3.52 3.55 3.55 3.69 3.69 3.72 3.72 3.75 3.75 3.78 3.78 3.78 3.78
3.79 3.79 3.81 3.81 3.82 3.84 3.84 3.84 3.93 3.93 3.94 3.94 3.94 3.94 3.96 3.96
3.96 3.97 3.97 4.14 4.14 4.14 4.14 4.15 4.15 4.16 4.16 4.16 4.16 4.27 4.27 4.28
4.28 4.32 4.33 4.33 4.35 4.35 4.35 4.35 4.36 4.36 4.40 4.40 4.50 4.50 4.60 4.60
4.66 4.66 4.75 4.75 4.80 4.81 4.81 4.89 4.89 5.05 5.05 5.10 5.10 5.11 5.11 5.21
5.21 5.25 5.25 5.29 5.29 5.40 5.40 5.47 5.47 5.48 5.48 5.52 5.52 5.52 5.52 5.56
5.56 5.66 5.66 5.70 5.70 5.70 5.70 5.71 5.71 5.75 5.75 5.89 5.90 5.97 5.97 6.08
6.08 6.16 6.16 6.18 6.18 6.23 6.23 6.26 6.26 6.26 6.26 6.28 6.28 6.32 6.32 6.32
6.32 6.35 6.35 6.41 6.41 6.41 6.41 6.42 6.42 6.45 6.45 6.51 6.51 6.55 6.55 6.56
6.56 6.63 6.63 6.70 6.70 6.71 6.71 6.74 6.76 6.76 6.79 6.79 6.85 6.85 6.90 6.90
6.90 6.91 6.91 6.93 6.93 6.93 6.93 6.93 7.01 7.01 7.08 7.08 7.11 7.11 7.13 7.13
7.13 7.13 7.13 7.13 7.21 7.21 7.24 7.24 7.27 7.33 7.33 7.34 7.34 7.44 7.46 7.46
7.46 7.49 7.52 7.52 7.53 7.53 7.58 7.58 7.60 7.60 7.65 7.65 7.66 7.68 7.71 7.71
7.73 7.73 7.76 7.76 7.78 7.78 7.79 7.79 7.81 7.81 7.82 7.84 7.84 7.84 7.84 7.84
7.85 7.85 7.90 7.90 7.97 7.97 7.99 7.99 8.01 8.01 8.02 8.02 8.04 8.04 8.04 8.04
8.06 8.06 8.10 8.10 8.11 8.11 8.18 8.18 8.19 8.20 8.21 8.21 8.21 8.21 8.21 8.21
8.28 8.28 8.36 8.36 8.38 8.38 8.42 8.42 8.46 8.46 8.52 8.52 8.53 8.53 8.57 8.57
8.63 8.63 8.66 8.66 8.73 8.73 8.73 8.73 8.75 8.75 8.78 8.78 8.86 8.86 8.86 8.89
8.89 8.89 8.89 8.94 8.94 8.97 8.97 8.98 8.98 8.99 8.99 9.00 9.00 9.01 9.01 9.02
9.03 9.05 9.05 9.07 9.07 9.09 9.09 9.09 9.09 9.09 9.09 9.10 9.11 9.11 9.12 9.17
9.17 9.18 9.18 9.19 9.19 9.19 9.19 9.21 9.21 9.21 9.21 9.25 9.25 9.28 9.28 9.28
9.28 9.31 9.31 9.31 9.31 9.36 9.36 9.37 9.37 9.45 9.45 9.47 9.48 9.49 9.50 9.50
9.50 9.51 9.51 9.63 9.63 9.66 9.66 9.77 9.77 9.88 9.88 9.88 10.01 10.01 10.04 10.04
10.08 10.08 10.13 10.13 10.16 10.16 10.26 10.26 10.45 10.45 10.49 10.49 10.59 10.59 10.65 10.65
10.66 10.66 10.69 10.91 10.91 10.98 10.98 11.03 11.03 11.19 11.19 11.26 11.26 11.26 11.52 11.52
11.60 11.60 11.63 11.63 11.89 11.89 12.01 12.01 12.01 12.06 12.06 12.31 12.31 12.34 12.34 12.35
12.35 12.53 12.57
```

A mode of angular frequency ω has the mean square amplitude σ² = (ħ/2ω) coth(ħω/2kT), in coordinates weighted by the square root of the mass. Summed over the modes, that gives each element's root mean square displacement along one axis, in pm:

| T (K) | O | Na | Cs |
| --- | --- | --- | --- |
| 0 | 6.3 | 6.2 | 4.3 |
| 75 | 6.6 | 6.6 | 6.2 |
| 150 | 7.4 | 7.8 | 8.4 |
| 300 | 9.4 | 10.3 | 11.8 |
| 600 | 12.8 | 14.3 | 16.6 |

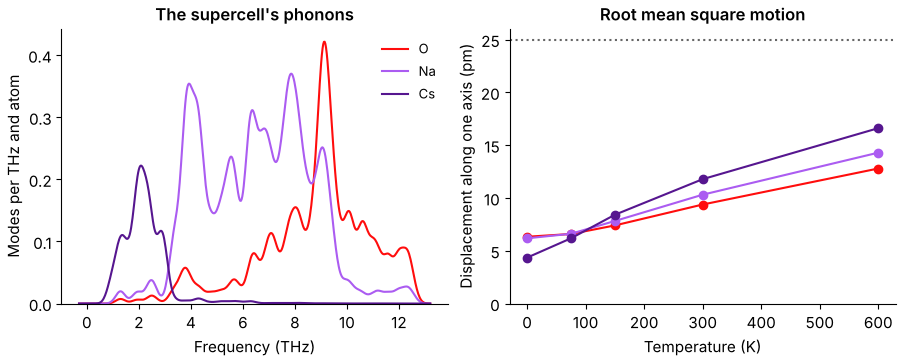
The phonons from which the supercell of 162 atoms is displaced, divided among the elements by their shares of each mode's kinetic energy (left), and each element's harmonic motion (right). Temperatures at which any element passes the dotted line aren't used.

Harmonic motion is taken as a guide only up to 25 pm, and the supercells are displaced as at 0, 300 and 600 K.

### The main supercell, of 162 atoms

At rest its 1116 electrons fill 558 bands. VASP's settings, its cycles and its levels round the gap were:

```
ENCUT = 500
EDIFF = 4.8599999999999995e-05
NBANDS = 704
ISMEAR = 0
SIGMA = 0.02
METAGGA = R2SCAN
LUSE_VDW = True
BPARAM = 11.95
CPARAM = 0.0093
ISYM = -1
```

```
       N       E                     dE             d eps       ncg     rms          rms(c)
DAV:   1    -0.130259870334E+04   -0.13026E+04   -0.29537E+01  3285   0.145E+01    0.129E+01
DAV:   2    -0.130147701521E+04    0.11217E+01   -0.62198E+00  3540   0.653E+00    0.771E+00
DAV:   3    -0.130132186894E+04    0.15515E+00   -0.68105E-01  3720   0.222E+00    0.273E+00
DAV:   4    -0.130128004390E+04    0.41825E-01   -0.93163E-02  3840   0.829E-01    0.109E+00
DAV:   5    -0.130127450760E+04    0.55363E-02   -0.31712E-02  3960   0.528E-01    0.575E-01
DAV:   6    -0.130126534499E+04    0.91626E-02   -0.24491E-02  4485   0.597E-01    0.488E-01
DAV:   7    -0.130126469821E+04    0.64678E-03   -0.12294E-02  3540   0.290E-01    0.901E-02
DAV:   8    -0.130126444126E+04    0.25694E-03   -0.14821E-03  3060   0.107E-01    0.338E-02
DAV:   9    -0.130126454823E+04   -0.10697E-03   -0.69942E-05  2325   0.746E-02    0.954E-03
DAV:  10    -0.130126447891E+04    0.69323E-04   -0.12501E-04  2520   0.307E-02    0.152E-02
DAV:  11    -0.130126451105E+04   -0.32142E-04   -0.83444E-05  2085   0.242E-02    0.982E-03
DAV:  12    -0.130126451444E+04   -0.33854E-05   -0.89420E-06  1680   0.983E-03
   1 F= -.13012645E+04 E0= -.13012645E+04  d E =-.687853E-29
```

```
 k-point     2 :       0.0000    0.0000    0.0000
  band No.  band energies     occupation
    553       1.7511      2.00000
    554       1.7511      2.00000
    555       1.7995      2.00000
    556       1.8004      2.00000
    557       1.8294      2.00000
    558       1.8303      2.00000
    559       4.3140      0.00000
    560       5.0066      0.00000
    561       5.2704      0.00000
    562       5.3414      0.00000
    563       5.6657      0.00000
    564       5.6657      0.00000
```
The first 24 valence levels, from the gap outwards: 1.8303 1.8294 1.8004 1.7995 1.7511 1.7511 1.7178 1.7178 1.7126 1.7126 1.7054 1.7054 1.6921 1.6921 1.6682 1.6682 1.6611 1.6611 1.6506 1.6506 1.6346 1.6346 1.6056 1.6056

In the supercell's zone the valence edge lies at Γ, and the conduction edge at Γ. The gap at rest is 4.3140 − 1.8303 = 2.4837 eV, the energy is −1301.2645 eV, and the root mean square force 0.014 eV/Å.

Vibrations mix levels that are closer than a phonon's energy, which here reaches 52 meV. So each edge is followed as the mean of a group of levels, cut off at the widest spacing that starts within 52 meV of the edge and ends beyond 35 meV. That is the mean of 4 levels within 0.031 eV for the valence edge, at 1.8149 eV, and one level for the conduction edge, at 4.3140 eV. Their separation at rest is 2.4991 eV, and its change is taken as the gap's shift.

#### Main supercell at 0 K

Pattern 1, forward: 12 cycles, energy −1297.7174 eV, root mean square force 0.294 eV/Å.

```
 k-point     2 :       0.0000    0.0000    0.0000
  band No.  band energies     occupation
    553       1.7855      2.00000
    554       1.7935      2.00000
    555       1.8106      2.00000
    556       1.8360      2.00000
    557       1.9037      2.00000
    558       1.9165      2.00000
    559       4.3033      0.00000
    560       5.0274      0.00000
    561       5.2118      0.00000
    562       5.3030      0.00000
    563       5.6091      0.00000
    564       5.6450      0.00000
```
The first 24 valence levels, from the gap outwards: 1.9165 1.9037 1.8360 1.8106 1.7935 1.7855 1.7765 1.7627 1.7599 1.7514 1.7384 1.7224 1.7161 1.7090 1.6935 1.6710 1.6602 1.6562 1.6445 1.6347 1.6238 1.6047 1.5977 1.5851

Pattern 1, reversed: 12 cycles, energy −1297.6356 eV, root mean square force 0.308 eV/Å.

```
 k-point     2 :       0.0000    0.0000    0.0000
  band No.  band energies     occupation
    553       1.8816      2.00000
    554       1.9099      2.00000
    555       1.9233      2.00000
    556       1.9393      2.00000
    557       1.9602      2.00000
    558       1.9616      2.00000
    559       4.2659      0.00000
    560       4.9967      0.00000
    561       5.2397      0.00000
    562       5.3195      0.00000
    563       5.6312      0.00000
    564       5.6736      0.00000
```
The first 24 valence levels, from the gap outwards: 1.9616 1.9602 1.9393 1.9233 1.9099 1.8816 1.8590 1.8379 1.8308 1.8148 1.8127 1.7918 1.7810 1.7732 1.7528 1.7409 1.7306 1.7208 1.7028 1.6896 1.6758 1.6622 1.6504 1.6462

Pattern 2, forward: 12 cycles, energy −1297.5682 eV, root mean square force 0.321 eV/Å.

```
 k-point     2 :       0.0000    0.0000    0.0000
  band No.  band energies     occupation
    553       1.8501      2.00000
    554       1.8652      2.00000
    555       1.8936      2.00000
    556       1.9154      2.00000
    557       1.9281      2.00000
    558       1.9392      2.00000
    559       4.2549      0.00000
    560       5.0589      0.00000
    561       5.1983      0.00000
    562       5.3566      0.00000
    563       5.7010      0.00000
    564       5.7322      0.00000
```
The first 24 valence levels, from the gap outwards: 1.9392 1.9281 1.9154 1.8936 1.8652 1.8501 1.8292 1.8167 1.8075 1.7921 1.7892 1.7744 1.7697 1.7606 1.7587 1.7413 1.7347 1.7237 1.7126 1.7059 1.6889 1.6808 1.6675 1.6436

Pattern 2, reversed: 12 cycles, energy −1297.6996 eV, root mean square force 0.301 eV/Å.

```
 k-point     2 :       0.0000    0.0000    0.0000
  band No.  band energies     occupation
    553       1.7601      2.00000
    554       1.7705      2.00000
    555       1.7718      2.00000
    556       1.7841      2.00000
    557       1.8076      2.00000
    558       1.8396      2.00000
    559       4.3178      0.00000
    560       4.9624      0.00000
    561       5.2660      0.00000
    562       5.2750      0.00000
    563       5.5484      0.00000
    564       5.6152      0.00000
```
The first 24 valence levels, from the gap outwards: 1.8396 1.8076 1.7841 1.7718 1.7705 1.7601 1.7508 1.7459 1.7258 1.7230 1.7182 1.7123 1.7025 1.6909 1.6813 1.6695 1.6529 1.6480 1.6408 1.6369 1.6219 1.6197 1.6131 1.6073

Pattern 3, forward: 12 cycles, energy −1297.6451 eV, root mean square force 0.306 eV/Å.

```
 k-point     2 :       0.0000    0.0000    0.0000
  band No.  band energies     occupation
    553       1.7670      2.00000
    554       1.7809      2.00000
    555       1.8011      2.00000
    556       1.8161      2.00000
    557       1.8523      2.00000
    558       1.8690      2.00000
    559       4.3291      0.00000
    560       4.8786      0.00000
    561       5.2418      0.00000
    562       5.2882      0.00000
    563       5.4783      0.00000
    564       5.5232      0.00000
```
The first 24 valence levels, from the gap outwards: 1.8690 1.8523 1.8161 1.8011 1.7809 1.7670 1.7527 1.7371 1.7297 1.7225 1.7107 1.6971 1.6912 1.6786 1.6747 1.6566 1.6501 1.6358 1.6303 1.6253 1.6198 1.6131 1.6050 1.6015

Pattern 3, reversed: 12 cycles, energy −1297.7222 eV, root mean square force 0.295 eV/Å.

```
 k-point     2 :       0.0000    0.0000    0.0000
  band No.  band energies     occupation
    553       1.8822      2.00000
    554       1.8958      2.00000
    555       1.9230      2.00000
    556       1.9555      2.00000
    557       2.0043      2.00000
    558       2.0392      2.00000
    559       4.2361      0.00000
    560       5.1580      0.00000
    561       5.1772      0.00000
    562       5.3742      0.00000
    563       5.7677      0.00000
    564       5.7931      0.00000
```
The first 24 valence levels, from the gap outwards: 2.0392 2.0043 1.9555 1.9230 1.8958 1.8822 1.8780 1.8478 1.8308 1.8242 1.8106 1.7820 1.7743 1.7635 1.7593 1.7529 1.7482 1.7346 1.7185 1.7033 1.6914 1.6725 1.6658 1.6561

| Pattern | Separation, forward (eV) | Reversed (eV) | Their mean (eV) | Less that at rest (meV) | Valence edge's shift (meV) | Conduction edge's shift (meV) |
| --- | --- | --- | --- | --- | --- | --- |
| 1 | 2.4366 | 2.3198 | 2.3782 | −120.9 | +91.5 | −29.4 |
| 2 | 2.3358 | 2.5170 | 2.4264 | −72.7 | +45.0 | −27.6 |
| 3 | 2.4945 | 2.2556 | 2.3750 | −124.1 | +92.7 | −31.4 |

The mean shift of the gap is −105.9 meV, with a standard error of 16.6 meV over the 3 patterns.

#### Main supercell at 300 K

Pattern 1, forward: 12 cycles, energy −1294.0180 eV, root mean square force 0.408 eV/Å.

```
 k-point     2 :       0.0000    0.0000    0.0000
  band No.  band energies     occupation
    553       1.8204      2.00000
    554       1.8260      2.00000
    555       1.8692      2.00000
    556       1.8953      2.00000
    557       1.9530      2.00000
    558       1.9658      2.00000
    559       4.2782      0.00000
    560       5.1206      0.00000
    561       5.1784      0.00000
    562       5.2534      0.00000
    563       5.4974      0.00000
    564       5.6223      0.00000
```
The first 24 valence levels, from the gap outwards: 1.9658 1.9530 1.8953 1.8692 1.8260 1.8204 1.8066 1.8020 1.7751 1.7727 1.7583 1.7547 1.7515 1.7228 1.7187 1.6965 1.6938 1.6834 1.6700 1.6515 1.6385 1.6291 1.6214 1.6005

Pattern 1, reversed: 12 cycles, energy −1293.9192 eV, root mean square force 0.430 eV/Å.

```
 k-point     2 :       0.0000    0.0000    0.0000
  band No.  band energies     occupation
    553       1.9241      2.00000
    554       1.9350      2.00000
    555       1.9590      2.00000
    556       1.9710      2.00000
    557       1.9841      2.00000
    558       2.0628      2.00000
    559       4.2362      0.00000
    560       5.0369      0.00000
    561       5.2069      0.00000
    562       5.3004      0.00000
    563       5.5773      0.00000
    564       5.6866      0.00000
```
The first 24 valence levels, from the gap outwards: 2.0628 1.9841 1.9710 1.9590 1.9350 1.9241 1.9124 1.8976 1.8748 1.8735 1.8552 1.8511 1.8359 1.8136 1.7829 1.7733 1.7541 1.7404 1.7307 1.7163 1.7038 1.6948 1.6786 1.6591

Pattern 2, forward: 12 cycles, energy −1293.6683 eV, root mean square force 0.467 eV/Å.

```
 k-point     2 :       0.0000    0.0000    0.0000
  band No.  band energies     occupation
    553       1.8914      2.00000
    554       1.8975      2.00000
    555       1.9346      2.00000
    556       1.9570      2.00000
    557       1.9715      2.00000
    558       2.0139      2.00000
    559       4.2242      0.00000
    560       5.1245      0.00000
    561       5.1578      0.00000
    562       5.3463      0.00000
    563       5.6803      0.00000
    564       5.7167      0.00000
```
The first 24 valence levels, from the gap outwards: 2.0139 1.9715 1.9570 1.9346 1.8975 1.8914 1.8724 1.8543 1.8417 1.8294 1.8122 1.7980 1.7894 1.7788 1.7688 1.7604 1.7419 1.7320 1.7236 1.7020 1.6976 1.6765 1.6723 1.6490

Pattern 2, reversed: 12 cycles, energy −1293.8901 eV, root mean square force 0.435 eV/Å.

```
 k-point     2 :       0.0000    0.0000    0.0000
  band No.  band energies     occupation
    553       1.8208      2.00000
    554       1.8323      2.00000
    555       1.8500      2.00000
    556       1.8732      2.00000
    557       1.8921      2.00000
    558       1.8961      2.00000
    559       4.2980      0.00000
    560       5.0524      0.00000
    561       5.2200      0.00000
    562       5.2443      0.00000
    563       5.4672      0.00000
    564       5.5468      0.00000
```
The first 24 valence levels, from the gap outwards: 1.8961 1.8921 1.8732 1.8500 1.8323 1.8208 1.8082 1.8009 1.7905 1.7720 1.7695 1.7442 1.7307 1.7255 1.7205 1.7066 1.6853 1.6689 1.6655 1.6597 1.6566 1.6492 1.6404 1.6308

Pattern 3, forward: 12 cycles, energy −1293.7903 eV, root mean square force 0.435 eV/Å.

```
 k-point     2 :       0.0000    0.0000    0.0000
  band No.  band energies     occupation
    553       1.8066      2.00000
    554       1.8317      2.00000
    555       1.8455      2.00000
    556       1.8668      2.00000
    557       1.9180      2.00000
    558       1.9371      2.00000
    559       4.3125      0.00000
    560       4.9340      0.00000
    561       5.1833      0.00000
    562       5.2684      0.00000
    563       5.4124      0.00000
    564       5.4613      0.00000
```
The first 24 valence levels, from the gap outwards: 1.9371 1.9180 1.8668 1.8455 1.8317 1.8066 1.7966 1.7771 1.7686 1.7605 1.7477 1.7286 1.7211 1.7073 1.6951 1.6938 1.6880 1.6745 1.6668 1.6622 1.6582 1.6545 1.6420 1.6334

Pattern 3, reversed: 12 cycles, energy −1294.0881 eV, root mean square force 0.406 eV/Å.

```
 k-point     2 :       0.0000    0.0000    0.0000
  band No.  band energies     occupation
    553       1.9321      2.00000
    554       1.9500      2.00000
    555       1.9930      2.00000
    556       2.0600      2.00000
    557       2.0886      2.00000
    558       2.1813      2.00000
    559       4.1957      0.00000
    560       5.1316      0.00000
    561       5.2669      0.00000
    562       5.3673      0.00000
    563       5.7322      0.00000
    564       5.7908      0.00000
```
The first 24 valence levels, from the gap outwards: 2.1813 2.0886 2.0600 1.9930 1.9500 1.9321 1.8993 1.8791 1.8454 1.8385 1.8200 1.8112 1.7963 1.7852 1.7823 1.7779 1.7570 1.7311 1.7104 1.7035 1.6890 1.6764 1.6633 1.6424

| Pattern | Separation, forward (eV) | Reversed (eV) | Their mean (eV) | Less that at rest (meV) | Valence edge's shift (meV) | Conduction edge's shift (meV) |
| --- | --- | --- | --- | --- | --- | --- |
| 1 | 2.3574 | 2.2420 | 2.2997 | −199.4 | +142.6 | −56.8 |
| 2 | 2.2549 | 2.4202 | 2.3375 | −161.6 | +108.7 | −52.9 |
| 3 | 2.4207 | 2.1150 | 2.2678 | −231.3 | +171.4 | −59.9 |

The mean shift of the gap is −197.4 meV, with a standard error of 20.2 meV over the 3 patterns.

#### Main supercell at 600 K

Pattern 1, forward: 12 cycles, energy −1287.5753 eV, root mean square force 0.590 eV/Å.

```
 k-point     2 :       0.0000    0.0000    0.0000
  band No.  band energies     occupation
    553       1.8821      2.00000
    554       1.8938      2.00000
    555       1.9496      2.00000
    556       1.9804      2.00000
    557       2.0319      2.00000
    558       2.0482      2.00000
    559       4.2371      0.00000
    560       5.1083      0.00000
    561       5.1657      0.00000
    562       5.1872      0.00000
    563       5.3839      0.00000
    564       5.5327      0.00000
```
The first 24 valence levels, from the gap outwards: 2.0482 2.0319 1.9804 1.9496 1.8938 1.8821 1.8573 1.8371 1.8254 1.8172 1.8092 1.7885 1.7732 1.7671 1.7595 1.7437 1.7346 1.7305 1.7171 1.6946 1.6828 1.6560 1.6484 1.6417

Pattern 1, reversed: 12 cycles, energy −1287.3064 eV, root mean square force 0.640 eV/Å.

```
 k-point     2 :       0.0000    0.0000    0.0000
  band No.  band energies     occupation
    553       2.0186      2.00000
    554       2.0430      2.00000
    555       2.0478      2.00000
    556       2.0645      2.00000
    557       2.0747      2.00000
    558       2.1887      2.00000
    559       4.1857      0.00000
    560       5.0852      0.00000
    561       5.1549      0.00000
    562       5.2606      0.00000
    563       5.5220      0.00000
    564       5.6685      0.00000
```
The first 24 valence levels, from the gap outwards: 2.1887 2.0747 2.0645 2.0478 2.0430 2.0186 2.0000 1.9813 1.9744 1.9576 1.9401 1.9114 1.9016 1.8784 1.8712 1.8398 1.8245 1.8079 1.7907 1.7754 1.7379 1.7223 1.7161 1.7039

Pattern 2, forward: 12 cycles, energy −1286.5215 eV, root mean square force 0.741 eV/Å.

```
 k-point     2 :       0.0000    0.0000    0.0000
  band No.  band energies     occupation
    553       1.9459      2.00000
    554       1.9567      2.00000
    555       1.9880      2.00000
    556       2.0227      2.00000
    557       2.0431      2.00000
    558       2.1992      2.00000
    559       4.1667      0.00000
    560       5.0887      0.00000
    561       5.2103      0.00000
    562       5.3152      0.00000
    563       5.6506      0.00000
    564       5.6858      0.00000
```
The first 24 valence levels, from the gap outwards: 2.1992 2.0431 2.0227 1.9880 1.9567 1.9459 1.9404 1.9091 1.9006 1.8787 1.8639 1.8474 1.8388 1.8231 1.8105 1.8003 1.7733 1.7635 1.7504 1.7283 1.7205 1.6966 1.6956 1.6788

Pattern 2, reversed: 12 cycles, energy −1287.0094 eV, root mean square force 0.677 eV/Å.

```
 k-point     2 :       0.0000    0.0000    0.0000
  band No.  band energies     occupation
    553       1.9433      2.00000
    554       1.9611      2.00000
    555       1.9663      2.00000
    556       1.9903      2.00000
    557       1.9988      2.00000
    558       2.0921      2.00000
    559       4.2687      0.00000
    560       5.0912      0.00000
    561       5.1474      0.00000
    562       5.2016      0.00000
    563       5.3480      0.00000
    564       5.4248      0.00000
```
The first 24 valence levels, from the gap outwards: 2.0921 1.9988 1.9903 1.9663 1.9611 1.9433 1.9191 1.8770 1.8540 1.8461 1.8221 1.8126 1.7960 1.7844 1.7724 1.7634 1.7478 1.7403 1.7244 1.7090 1.7061 1.6992 1.6910 1.6810

Pattern 3, forward: 12 cycles, energy −1286.9149 eV, root mean square force 0.654 eV/Å.

```
 k-point     2 :       0.0000    0.0000    0.0000
  band No.  band energies     occupation
    553       1.8848      2.00000
    554       1.8998      2.00000
    555       1.9289      2.00000
    556       1.9339      2.00000
    557       2.0098      2.00000
    558       2.0401      2.00000
    559       4.2825      0.00000
    560       4.9325      0.00000
    561       5.0889      0.00000
    562       5.2269      0.00000
    563       5.3130      0.00000
    564       5.3437      0.00000
```
The first 24 valence levels, from the gap outwards: 2.0401 2.0098 1.9339 1.9289 1.8998 1.8848 1.8783 1.8663 1.8444 1.8271 1.8095 1.7980 1.7837 1.7689 1.7654 1.7549 1.7532 1.7369 1.7297 1.7254 1.7198 1.7153 1.7052 1.7007

Pattern 3, reversed: 12 cycles, energy −1287.7384 eV, root mean square force 0.593 eV/Å.

```
 k-point     2 :       0.0000    0.0000    0.0000
  band No.  band energies     occupation
    553       2.0052      2.00000
    554       2.0400      2.00000
    555       2.1087      2.00000
    556       2.1841      2.00000
    557       2.2211      2.00000
    558       2.3405      2.00000
    559       4.1304      0.00000
    560       5.0544      0.00000
    561       5.3280      0.00000
    562       5.4143      0.00000
    563       5.6899      0.00000
    564       5.7804      0.00000
```
The first 24 valence levels, from the gap outwards: 2.3405 2.2211 2.1841 2.1087 2.0400 2.0052 1.9687 1.9440 1.8995 1.8946 1.8839 1.8550 1.8481 1.8299 1.8133 1.7977 1.7896 1.7486 1.7406 1.7299 1.7148 1.7008 1.6953 1.6805

| Pattern | Separation, forward (eV) | Reversed (eV) | Their mean (eV) | Less that at rest (meV) | Valence edge's shift (meV) | Conduction edge's shift (meV) |
| --- | --- | --- | --- | --- | --- | --- |
| 1 | 2.2346 | 2.0918 | 2.1632 | −335.9 | +233.3 | −102.6 |
| 2 | 2.1034 | 2.2568 | 2.1801 | −319.0 | +222.7 | −96.3 |
| 3 | 2.3043 | 1.9168 | 2.1106 | −388.5 | +281.0 | −107.5 |

The mean shift of the gap is −347.8 meV, with a standard error of 20.9 meV over the 3 patterns.

### The small supercell, of 72 atoms

At rest its 496 electrons fill 248 bands. VASP's settings, its cycles and its levels round the gap were:

```
ENCUT = 500
EDIFF = 2.16e-05
NBANDS = 313
ISMEAR = 0
SIGMA = 0.02
METAGGA = R2SCAN
LUSE_VDW = True
BPARAM = 11.95
CPARAM = 0.0093
ISYM = -1
```

```
       N       E                     dE             d eps       ncg     rms          rms(c)
DAV:   1    -0.579678804628E+03   -0.57968E+03   -0.20075E+01  1575   0.177E+01    0.146E+01
DAV:   2    -0.578173462926E+03    0.15053E+01   -0.76700E+00  1695   0.119E+01    0.491E+00
DAV:   3    -0.578134791664E+03    0.38671E-01   -0.10427E+00  1590   0.290E+00    0.245E+00
DAV:   4    -0.578103845444E+03    0.30946E-01   -0.19964E-01  1815   0.145E+00    0.855E-01
DAV:   5    -0.578095327176E+03    0.85183E-02   -0.40008E-02  1590   0.655E-01    0.542E-01
DAV:   6    -0.578094028179E+03    0.12990E-02   -0.23900E-02  1815   0.531E-01    0.358E-01
DAV:   7    -0.578090192779E+03    0.38354E-02   -0.68855E-03  1785   0.327E-01    0.835E-02
DAV:   8    -0.578090097987E+03    0.94791E-04   -0.32797E-03  1830   0.152E-01    0.639E-02
DAV:   9    -0.578089989608E+03    0.10838E-03   -0.27115E-04  1635   0.699E-02    0.273E-02
DAV:  10    -0.578090075780E+03   -0.86172E-04   -0.95688E-05  1305   0.334E-02    0.844E-03
DAV:  11    -0.578090055735E+03    0.20045E-04   -0.10353E-05   840   0.350E-02    0.937E-03
DAV:  12    -0.578090058810E+03   -0.30747E-05   -0.56821E-06   765   0.154E-02
   1 F= -.57809006E+03 E0= -.57809006E+03  d E =-.104613E-23
```

```
 k-point     2 :       0.0000    0.0000    0.0000
  band No.  band energies     occupation
    243       1.7447      2.00000
    244       1.7447      2.00000
    245       1.8126      2.00000
    246       1.8154      2.00000
    247       1.8426      2.00000
    248       1.8453      2.00000
    249       4.3179      0.00000
    250       4.9934      0.00000
    251       5.2750      0.00000
    252       5.3381      0.00000
    253       5.7010      0.00000
    254       5.7011      0.00000
```
The first 10 valence levels, from the gap outwards: 1.8453 1.8426 1.8154 1.8126 1.7447 1.7447 1.7334 1.7334 1.7331 1.7331

In the supercell's zone the valence edge lies at Γ, and the conduction edge at Γ. The gap at rest is 4.3179 − 1.8453 = 2.4726 eV, the energy is −578.0901 eV, and the root mean square force 0.016 eV/Å.

Vibrations mix levels that are closer than a phonon's energy, which here reaches 52 meV. So each edge is followed as the mean of a group of levels, cut off at the widest spacing that starts within 52 meV of the edge and ends beyond 35 meV. That is the mean of 4 levels within 0.033 eV for the valence edge, at 1.8290 eV, and one level for the conduction edge, at 4.3179 eV. Their separation at rest is 2.4889 eV, and its change is taken as the gap's shift.

#### Small supercell at 300 K

Pattern 1, forward: 12 cycles, energy −574.9029 eV, root mean square force 0.424 eV/Å.

```
 k-point     2 :       0.0000    0.0000    0.0000
  band No.  band energies     occupation
    243       1.8642      2.00000
    244       1.9271      2.00000
    245       1.9833      2.00000
    246       2.0241      2.00000
    247       2.1028      2.00000
    248       2.1802      2.00000
    249       4.1978      0.00000
    250       5.1254      0.00000
    251       5.2579      0.00000
    252       5.3972      0.00000
    253       5.8524      0.00000
    254       5.9775      0.00000
```
The first 10 valence levels, from the gap outwards: 2.1802 2.1028 2.0241 1.9833 1.9271 1.8642 1.8386 1.8336 1.7939 1.7606

Pattern 1, reversed: 12 cycles, energy −574.7907 eV, root mean square force 0.449 eV/Å.

```
 k-point     2 :       0.0000    0.0000    0.0000
  band No.  band energies     occupation
    243       1.7166      2.00000
    244       1.7445      2.00000
    245       1.7739      2.00000
    246       1.8795      2.00000
    247       1.8987      2.00000
    248       1.9347      2.00000
    249       4.3299      0.00000
    250       4.9557      0.00000
    251       5.2032      0.00000
    252       5.2799      0.00000
    253       5.4717      0.00000
    254       5.5148      0.00000
```
The first 10 valence levels, from the gap outwards: 1.9347 1.8987 1.8795 1.7739 1.7445 1.7166 1.6961 1.6901 1.6531 1.6417

Pattern 2, forward: 12 cycles, energy −574.9582 eV, root mean square force 0.412 eV/Å.

```
 k-point     2 :       0.0000    0.0000    0.0000
  band No.  band energies     occupation
    243       1.8440      2.00000
    244       1.8629      2.00000
    245       1.9018      2.00000
    246       1.9691      2.00000
    247       1.9897      2.00000
    248       2.0049      2.00000
    249       4.2101      0.00000
    250       5.2153      0.00000
    251       5.2500      0.00000
    252       5.3173      0.00000
    253       5.6059      0.00000
    254       5.7977      0.00000
```
The first 10 valence levels, from the gap outwards: 2.0049 1.9897 1.9691 1.9018 1.8629 1.8440 1.8288 1.7698 1.7484 1.7410

Pattern 2, reversed: 12 cycles, energy −574.7672 eV, root mean square force 0.447 eV/Å.

```
 k-point     2 :       0.0000    0.0000    0.0000
  band No.  band energies     occupation
    243       1.7065      2.00000
    244       1.7287      2.00000
    245       1.7445      2.00000
    246       1.8196      2.00000
    247       1.8318      2.00000
    248       1.8871      2.00000
    249       4.3161      0.00000
    250       4.9992      0.00000
    251       5.1663      0.00000
    252       5.3548      0.00000
    253       5.5071      0.00000
    254       5.8020      0.00000
```
The first 10 valence levels, from the gap outwards: 1.8871 1.8318 1.8196 1.7445 1.7287 1.7065 1.6872 1.6790 1.6666 1.6577

| Pattern | Separation, forward (eV) | Reversed (eV) | Their mean (eV) | Less that at rest (meV) | Valence edge's shift (meV) | Conduction edge's shift (meV) |
| --- | --- | --- | --- | --- | --- | --- |
| 1 | 2.1252 | 2.4582 | 2.2917 | −197.2 | +143.2 | −54.1 |
| 2 | 2.2437 | 2.4953 | 2.3695 | −119.4 | +64.6 | −54.8 |

The mean shift of the gap is −158.3 meV, with a standard error of 38.9 meV over the 2 patterns.

### Wider groups of levels

Displacements also make the edge's levels repel those a little further out. That narrows the gap in the real crystal too, but a supercell holds only a few of those levels, and one that happens to lie close can push far too hard. In a flat band the outermost level is also just that of the site which the displacements favour most. The mean of a wider group, cut off at the widest spacing between 0.15 and 0.35 eV from the edge, has none of these effects among its own levels, real or not, though it keeps those with deeper ones, and may take in other bands that move differently. Its difference from the edge's own shift is counted as an error. In the main supercell the wide groups have 24 and 1 of the valence and conduction levels, whose means lie 2.6116 eV apart at rest. In the small supercell the wide groups have 10 and 1 of the valence and conduction levels, whose means lie 2.5441 eV apart at rest.

| Supercell | T (K) | Pattern | Separation, forward (eV) | Reversed (eV) | Their mean less that at rest (meV) |
| --- | --- | --- | --- | --- | --- |
| Main | 0 | 1 | 2.5802 | 2.4722 | −85.4 |
| Main | 0 | 2 | 2.4720 | 2.6139 | −68.6 |
| Main | 0 | 3 | 2.6242 | 2.4314 | −83.8 |
| Main | 300 | 1 | 2.5250 | 2.4035 | −147.3 |
| Main | 300 | 2 | 2.4173 | 2.5484 | −128.7 |
| Main | 300 | 3 | 2.5674 | 2.3618 | −147.0 |
| Main | 600 | 1 | 2.4342 | 2.2785 | −255.2 |
| Main | 600 | 2 | 2.3094 | 2.4396 | −237.1 |
| Main | 600 | 3 | 2.4667 | 2.2373 | −259.6 |
| Small | 300 | 1 | 2.2670 | 2.5670 | −127.1 |
| Small | 300 | 2 | 2.3441 | 2.5752 | −84.4 |

### The amplitudes against DFT's forces

The displaced supercells also test the amplitudes. DFT's forces F do the work W = −F·u against the displacements u, which for harmonic motion is twice the energy E above rest. So 2E − W/2 is the quadratic part of DFT's energy, which should equal the potential's harmonic energy, and W/2 − E is the quartic part.

| T (K) | Pattern | Potential's harmonic energy (eV) | E, mean of the pair (eV) | W, mean of the pair (eV) | Quadratic part (eV) | Quartic part (eV) |
| --- | --- | --- | --- | --- | --- | --- |
| 0 | 1 | 3.400 | 3.588 | 7.179 | 3.586 | 0.002 |
| 0 | 2 | 3.400 | 3.631 | 7.336 | 3.593 | 0.037 |
| 0 | 3 | 3.400 | 3.581 | 7.168 | 3.578 | 0.003 |
| 300 | 1 | 6.940 | 7.296 | 15.004 | 7.090 | 0.206 |
| 300 | 2 | 6.940 | 7.485 | 15.764 | 7.088 | 0.397 |
| 300 | 3 | 6.940 | 7.325 | 15.076 | 7.112 | 0.213 |
| 600 | 1 | 12.843 | 13.824 | 29.303 | 12.996 | 0.828 |
| 600 | 2 | 12.843 | 14.499 | 32.129 | 12.933 | 1.566 |
| 600 | 3 | 12.843 | 13.938 | 29.662 | 13.045 | 0.893 |

The mean work over twice the potential's mean harmonic energy is r = 1.063 at 0 K, r = 1.101 at 300 K and r = 1.182 at 600 K. A ratio above 1, from either part, means that DFT's own amplitudes would be smaller. Their squares, and with them the shift, go as 1/√r at 0 K and nearer to 1/r when warm.

### Along molecular dynamics at 300 K

Harmonic displacements can strain bonds that real motion would keep, both because they run in straight lines and because the potential's modes are laid on DFT's positions, which aren't quite its own. As a check, the main supercell was also run by classical Langevin dynamics in PET-MAD at the static lattice, in steps of 3 fs. Its 11.4 ps took 1474 s of wall time on 16 virtual x86-64 CPUs (AMD EPYC), loading included. Every atom was given a mass of 30 u, which leaves classical averages over positions unchanged. This has the potential's full anharmonicity, and no zero-point motion. The shifts are measured from the potential's own structure at rest, which cancels part of its error in the structure. In DFT that structure lies +0.053 eV from the one used above, with a root mean square force of 0.051 eV/Å, and its levels were:

```
 k-point     2 :       0.0000    0.0000    0.0000
  band No.  band energies     occupation
    553       1.8347      2.00000
    554       1.8347      2.00000
    555       1.8982      2.00000
    556       1.8987      2.00000
    557       1.9289      2.00000
    558       1.9295      2.00000
    559       4.2438      0.00000
    560       5.0957      0.00000
    561       5.2161      0.00000
    562       5.4229      0.00000
    563       5.7935      0.00000
    564       5.7935      0.00000
```
The first 24 valence levels, from the gap outwards: 1.9295 1.9289 1.8987 1.8982 1.8347 1.8347 1.8098 1.8098 1.7873 1.7873 1.7795 1.7795 1.7794 1.7794 1.7568 1.7567 1.7477 1.7477 1.7274 1.7273 1.7265 1.7264 1.7022 1.7022

Its gap is 2.3143 eV, −169.4 meV from that of DFT's structure. As above, the valence edge is the mean of 4 and the conduction edge of 1 of its levels, and their separation is 4.2438 − 1.9138 = 2.3300 eV.

Snapshot 1, at 3 ps:

```
 k-point     2 :       0.0000    0.0000    0.0000
  band No.  band energies     occupation
    553       1.9262      2.00000
    554       1.9332      2.00000
    555       1.9608      2.00000
    556       1.9936      2.00000
    557       2.0096      2.00000
    558       2.0303      2.00000
    559       4.1718      0.00000
    560       5.1282      0.00000
    561       5.1299      0.00000
    562       5.3961      0.00000
    563       5.7256      0.00000
    564       5.7734      0.00000
```
The first 24 valence levels, from the gap outwards: 2.0303 2.0096 1.9936 1.9608 1.9332 1.9262 1.9112 1.8943 1.8745 1.8571 1.8502 1.8389 1.8166 1.8084 1.7897 1.7735 1.7578 1.7518 1.7452 1.7345 1.7122 1.6996 1.6981 1.6910

Snapshot 2, at 4.2 ps:

```
 k-point     2 :       0.0000    0.0000    0.0000
  band No.  band energies     occupation
    553       1.8819      2.00000
    554       1.9244      2.00000
    555       1.9480      2.00000
    556       1.9650      2.00000
    557       1.9909      2.00000
    558       2.0052      2.00000
    559       4.2117      0.00000
    560       5.0937      0.00000
    561       5.1553      0.00000
    562       5.3799      0.00000
    563       5.7080      0.00000
    564       5.7389      0.00000
```
The first 24 valence levels, from the gap outwards: 2.0052 1.9909 1.9650 1.9480 1.9244 1.8819 1.8815 1.8690 1.8414 1.8295 1.8192 1.8047 1.7794 1.7705 1.7630 1.7450 1.7379 1.7307 1.7098 1.6888 1.6855 1.6805 1.6651 1.6641

Snapshot 3, at 5.4 ps:

```
 k-point     2 :       0.0000    0.0000    0.0000
  band No.  band energies     occupation
    553       1.9180      2.00000
    554       1.9315      2.00000
    555       1.9929      2.00000
    556       2.0027      2.00000
    557       2.0243      2.00000
    558       2.0312      2.00000
    559       4.1573      0.00000
    560       5.1300      0.00000
    561       5.1686      0.00000
    562       5.3877      0.00000
    563       5.7430      0.00000
    564       5.8363      0.00000
```
The first 24 valence levels, from the gap outwards: 2.0312 2.0243 2.0027 1.9929 1.9315 1.9180 1.9117 1.9009 1.8826 1.8759 1.8534 1.8475 1.8457 1.8301 1.8214 1.7988 1.7948 1.7727 1.7683 1.7632 1.7494 1.7472 1.7348 1.7212

Snapshot 4, at 6.6 ps:

```
 k-point     2 :       0.0000    0.0000    0.0000
  band No.  band energies     occupation
    553       1.7797      2.00000
    554       1.7966      2.00000
    555       1.8053      2.00000
    556       1.8812      2.00000
    557       1.9377      2.00000
    558       1.9876      2.00000
    559       4.2739      0.00000
    560       4.8874      0.00000
    561       5.1743      0.00000
    562       5.3943      0.00000
    563       5.6134      0.00000
    564       5.6236      0.00000
```
The first 24 valence levels, from the gap outwards: 1.9876 1.9377 1.8812 1.8053 1.7966 1.7797 1.7657 1.7524 1.7408 1.7205 1.7077 1.7021 1.6785 1.6747 1.6697 1.6598 1.6478 1.6417 1.6369 1.6285 1.6204 1.6100 1.5989 1.5898

Snapshot 5, at 7.8 ps:

```
 k-point     2 :       0.0000    0.0000    0.0000
  band No.  band energies     occupation
    553       2.0143      2.00000
    554       2.0394      2.00000
    555       2.0714      2.00000
    556       2.1133      2.00000
    557       2.1839      2.00000
    558       2.2011      2.00000
    559       4.1832      0.00000
    560       5.0388      0.00000
    561       5.1541      0.00000
    562       5.4149      0.00000
    563       5.6439      0.00000
    564       5.7930      0.00000
```
The first 24 valence levels, from the gap outwards: 2.2011 2.1839 2.1133 2.0714 2.0394 2.0143 1.9793 1.9489 1.9264 1.9016 1.8978 1.8857 1.8773 1.8363 1.8060 1.7910 1.7753 1.7676 1.7508 1.7408 1.7207 1.7163 1.7001 1.6758

Snapshot 6, at 9 ps:

```
 k-point     2 :       0.0000    0.0000    0.0000
  band No.  band energies     occupation
    553       1.9233      2.00000
    554       1.9353      2.00000
    555       1.9373      2.00000
    556       1.9874      2.00000
    557       2.0027      2.00000
    558       2.0109      2.00000
    559       4.2029      0.00000
    560       5.1684      0.00000
    561       5.1863      0.00000
    562       5.3402      0.00000
    563       5.6371      0.00000
    564       5.7537      0.00000
```
The first 24 valence levels, from the gap outwards: 2.0109 2.0027 1.9874 1.9373 1.9353 1.9233 1.9001 1.8872 1.8793 1.8534 1.8365 1.8187 1.8128 1.7897 1.7791 1.7647 1.7423 1.7269 1.7184 1.7043 1.7016 1.6922 1.6898 1.6782

Snapshot 7, at 10.2 ps:

```
 k-point     2 :       0.0000    0.0000    0.0000
  band No.  band energies     occupation
    553       1.9045      2.00000
    554       1.9301      2.00000
    555       1.9579      2.00000
    556       1.9639      2.00000
    557       2.0472      2.00000
    558       2.0635      2.00000
    559       4.2022      0.00000
    560       5.1618      0.00000
    561       5.1815      0.00000
    562       5.3291      0.00000
    563       5.6836      0.00000
    564       5.8143      0.00000
```
The first 24 valence levels, from the gap outwards: 2.0635 2.0472 1.9639 1.9579 1.9301 1.9045 1.8933 1.8918 1.8816 1.8662 1.8524 1.8335 1.8305 1.8135 1.8086 1.8051 1.7993 1.7850 1.7724 1.7620 1.7513 1.7346 1.7325 1.7089

Snapshot 8, at 11.4 ps:

```
 k-point     2 :       0.0000    0.0000    0.0000
  band No.  band energies     occupation
    553       2.0190      2.00000
    554       2.0343      2.00000
    555       2.0391      2.00000
    556       2.0964      2.00000
    557       2.1315      2.00000
    558       2.1447      2.00000
    559       4.0976      0.00000
    560       5.0640      0.00000
    561       5.2421      0.00000
    562       5.4556      0.00000
    563       5.7700      0.00000
    564       5.8507      0.00000
```
The first 24 valence levels, from the gap outwards: 2.1447 2.1315 2.0964 2.0391 2.0343 2.0190 2.0019 1.9738 1.9661 1.9397 1.9364 1.9319 1.8957 1.8664 1.8634 1.8430 1.8361 1.8192 1.8063 1.8019 1.7817 1.7697 1.7578 1.7384

| Snapshot | Potential's energy above rest (eV) | DFT's (eV) | Valence edge (eV) | Conduction edge (eV) | Shift of their separation (meV) | The same by the wide groups (meV) |
| --- | --- | --- | --- | --- | --- | --- |
| 1 | 5.679 | 5.822 | 1.9986 | 4.1718 | −156.7 | −117.9 |
| 2 | 6.015 | 6.065 | 1.9773 | 4.2117 | −95.5 | −49.7 |
| 3 | 6.390 | 6.546 | 2.0128 | 4.1573 | −185.4 | −151.6 |
| 4 | 5.719 | 5.697 | 1.9029 | 4.2739 | +41.0 | +101.9 |
| 5 | 6.219 | 6.334 | 2.1424 | 4.1832 | −289.2 | −159.1 |
| 6 | 6.492 | 6.529 | 1.9846 | 4.2029 | −111.7 | −74.8 |
| 7 | 6.312 | 6.347 | 2.0081 | 4.2022 | −135.9 | −101.3 |
| 8 | 6.017 | 6.251 | 2.1029 | 4.0976 | −335.3 | −272.7 |

The mean shift is −158.6 meV, with a standard error of 41.3 meV over the 8 snapshots. The wide groups, of 24 and 1 levels, give −103.2 meV, and that difference, the standard error and the difference between the two gaps at rest make an error bar of 183.0 meV in quadrature. DFT's mean energy above rest is 1.02 times the potential's. In the snapshots the root mean square displacements along one axis are 8.8 pm for O, 10.0 pm for Na and 12.0 pm for Cs, and the farthest that any atom lies from its site is 0.47 Å.

### Polar waves longer than the supercell

A periodic supercell holds no wave longer than itself, and so misses the long-range field of those longitudinal optical phonons, which binds a free electron and a free hole. That part is added by Fröhlich's model, to lowest order, over a sphere of wave vectors with the volume of the supercell's zone. Its radius is q = (6π²/2568)^(1/3) = 0.2846 Å⁻¹. A phonon of energy ħω and strength s moves an edge of mass m into the gap by s (e²k/π) [(n + 1) arctan(q/k) + (n/2) ln|(q − k)/(q + k)|], where k = √(2mω/ħ), n is its Bose occupation and e² = 14.400 eV Å. The second term, for absorption, works against the first, so this part need not grow on warming. Its singularity at q = k is rounded off over a tenth of k.

The phonons and strengths are the poles of the inverse of the direction-averaged permittivity, from this structure's Born charges, modes at Γ and electronic permittivity, ε∞ = 3.179. Those three are taken from the calculation of the permittivity and Born charges, by perturbation theory and finite displacements. The strengths add up to 0.2240, which is 1/ε∞ less the inverse of the static permittivity. The bands' curvatures are second differences of VASP's r²SCAN levels in the relaxed structure, at each edge and 0.05 Å⁻¹ to either side of it:

| Inverse mass (1/mₑ) | Along x | Along y | Along z |
| --- | --- | --- | --- |
| Holes | 0.635 | 0.635 | 0.000 |
| Electrons | 2.646 | 2.646 | 2.278 |

The masses are the inverses of these, and are capped at 50 electron masses. An inverse mass under 0.1 means that the level moves by under 1 meV over that step, or the wrong way, so it shows little more than that the band is flat there. The formula is averaged over 400 directions d, along each of which the inverse mass is the sum of d²/m over x, y and z.

| Phonon (meV) | Strength s | Hole at 0 K (meV) | Electron at 0 K (meV) | Hole at 300 K (meV) | Electron at 300 K (meV) | Hole at 600 K (meV) | Electron at 600 K (meV) |
| --- | --- | --- | --- | --- | --- | --- | --- |
| 5.40 | 0.0305 | 12.1 | 4.9 | 51.9 | 25.0 | 96.0 | 47.3 |
| 10.24 | 0.0001 | 0.1 | 0.0 | 0.2 | 0.1 | 0.3 | 0.2 |
| 10.91 | 0.0206 | 10.8 | 4.6 | 23.5 | 12.7 | 39.3 | 22.7 |
| 16.14 | 0.0018 | 1.1 | 0.5 | 1.7 | 1.0 | 2.6 | 1.7 |
| 22.96 | 0.0016 | 1.0 | 0.5 | 1.4 | 0.8 | 1.8 | 1.3 |
| 29.82 | 0.0047 | 3.5 | 1.7 | 4.0 | 2.3 | 5.0 | 3.5 |
| 31.75 | 0.0001 | 0.1 | 0.1 | 0.1 | 0.1 | 0.1 | 0.1 |
| 35.90 | 0.0027 | 2.1 | 1.0 | 2.3 | 1.3 | 2.7 | 1.9 |
| 38.67 | 0.0009 | 0.7 | 0.4 | 0.8 | 0.4 | 0.9 | 0.6 |
| 39.60 | 0.0005 | 0.4 | 0.2 | 0.4 | 0.3 | 0.5 | 0.4 |
| 46.90 | 0.0103 | 8.6 | 4.4 | 8.8 | 5.1 | 9.5 | 6.8 |
| 53.08 | 0.0408 | 34.9 | 18.3 | 35.4 | 20.4 | 36.7 | 26.4 |
| 54.37 | 0.1092 | 94.1 | 49.4 | 95.1 | 54.9 | 98.1 | 70.5 |
| Sum | 0.2240 | 169.5 | 86.0 | 225.6 | 124.4 | 293.4 | 183.3 |

Both edges move into the gap, so its shift is minus their sum. A band isn't parabolic over the whole sphere, so the sum is repeated with every mass halved and doubled, and the larger change is its error bar.

| T (K) | Shift of the gap (meV) | With the masses halved | Doubled | Error bar |
| --- | --- | --- | --- | --- |
| 0 | −255.5 | −201.8 | −313.7 | 58.2 |
| 300 | −350.0 | −284.1 | −410.2 | 65.8 |
| 600 | −476.7 | −401.8 | −524.4 | 74.9 |

Fröhlich's coupling constant, the sum of s e²k/2ħω averaged over directions, is 9.05 for holes and 3.21 for electrons with these masses. The carriers' calculation uses its own bands' thermally averaged masses and one effective phonon, so its constants differ.

### Thermal expansion

The supercells keep the static lattice. In the calculation of compression and biaxial strain, VASP's relaxations under pressure changed this polymorph's gap by dE/d ln V = −3.49 eV. The calculation of thermal expansion and heat capacity works to first order in the phonons' Grüneisen tensors, in the structure search's learned potential, which isn't PET-MAD. It gave the volume's expansion coefficient, in 10⁻⁶/K, as 50.8 at 100 K, 73.3 at 200 K, 80.6 at 300 K, 83.5 at 400 K and 85.8 at 600 K. That is joined by straight lines from zero at 0 K and integrated. This leaves out the expansion by zero-point motion, and takes the cell to swell in the shape in which it shrinks under pressure.

| T (K) | ΔV/V | Shift of the gap (meV) |
| --- | --- | --- |
| 300 | 0.01644 | −3.49 eV × 0.01644 = −57.4 |
| 600 | 0.04158 | −3.49 eV × 0.04158 = −145.2 |

### Error bars and the sum

The sampling error is the standard error over the patterns. The error from the choice of levels is the difference from the wide groups' mean shifts, of −79.3 meV at 0 K, −141.0 meV at 300 K and −250.6 meV at 600 K. The error from the size is the difference between the two supercells' wide groups at 300 K, |−141.0 − (−105.8)| = 35.3 meV, or that difference's standard error of 22.2 meV if it is more. It includes the smaller supercell's sampling noise and its coarser sum over the electrons' wave vectors, and tests no direction in which the two are equally long. At another temperature it is multiplied by the ratio of the wide groups' shifts, capped at 2. The error from the amplitudes is the shift times |1/√r − 1| at 0 K, and times |1/r − 1| above.

| T (K) | Sampling (meV) | Choice of levels (meV) | Supercell's size, by the wider groups (meV) | Amplitudes (meV) | In quadrature (meV) | DFT's restoring work over the harmonic one |
| --- | --- | --- | --- | --- | --- | --- |
| 0 | 16.6 | 26.6 | 19.8 | 3.2 | 37.2 | 1.06 |
| 300 | 20.2 | 56.4 | 35.3 | 18.1 | 71.8 | 1.10 |
| 600 | 20.9 | 97.2 | 62.7 | 53.6 | 129.1 | 1.18 |

The parts add up as follows, and their bars in quadrature.

| T (K) | In the supercell (meV) | By longer polar waves (meV) | By expansion (meV) | In all (meV) |
| --- | --- | --- | --- | --- |
| 0 | −106 ± 37 | −255 ± 58 | 0 | −361 ± 69 |
| 300 | −197 ± 72 | −350 ± 66 | −57 | −604 ± 97 |
| 600 | −348 ± 129 | −477 ± 75 | −145 | −970 ± 149 |
| 300, by classical dynamics | −159 ± 183 | −350 ± 66 | −57 | −566 ± 194 |

Between 300 and 600 K the slope is (−970 − (−604))/300 = −1.220 meV/K. The patterns' own slopes in the supercell are −0.455, −0.525 and −0.524 meV/K, with a standard error of 0.023. The errors from the levels, the size and the amplitudes change between those temperatures by 0.136, 0.091 and 0.118 meV/K, and all four in quadrature give ±0.203 meV/K.

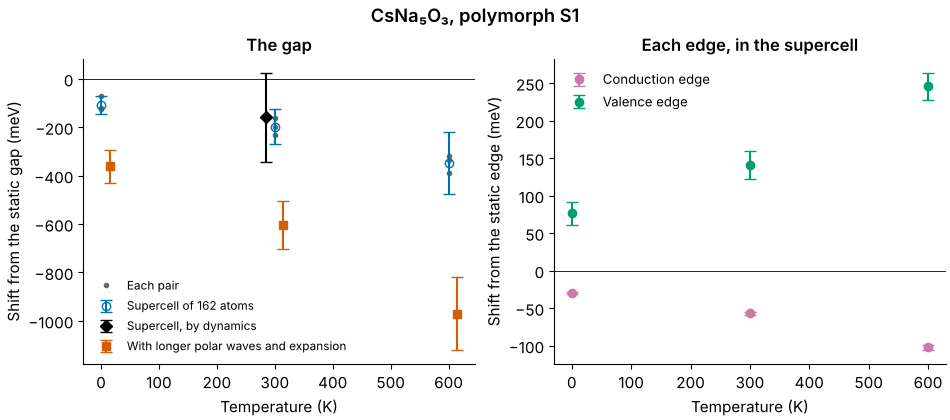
The gap's shift from its value with the atoms at rest, with its error bars (left), and each edge's shift in the main supercell, with its standard error (right). Points of one temperature are set a little apart. The diamond is measured from the potential's own structure at rest.

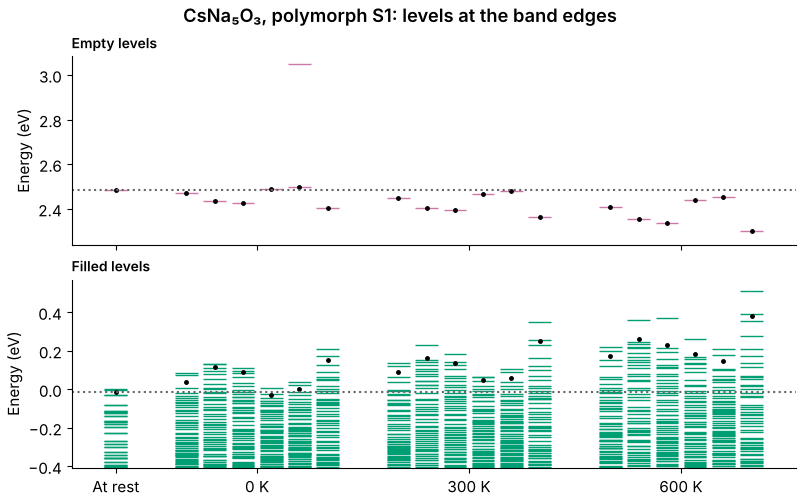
The levels at each band edge's wave vector in the main supercell, at rest and in each displaced arrangement that is used, measured from the highest filled level at rest. Black dots are the means that stand for the edges, and the dotted lines are those at rest.

### Limits

No bar covers the functional's error in the coupling, or the error of the expansion's part. Self-trapping and spin–orbit coupling are left out. Each edge is followed at one wave vector, and another may pass it.

The valence edge lies among many close levels, so its outermost ones pick out whichever sites the displacements favour. Reversal doesn't cancel that, and it grows with the supercell. Its wider group moves by +50, +84 and +148 meV, which that edge's standard errors don't cover, and the error from the choice of levels is one-sided, towards a smaller shift.

The row by dynamics has 8 snapshots of the potential's anharmonic motion, in which DFT's energy above rest is 1.02 times the potential's and atoms lie up to 0.47 Å from their sites. It is measured from the potential's own structure, whose gap is 2.314 eV and on which DFT's root mean square force is 0.05 eV/Å. Its bar covers that gap's difference from DFT's structure's, sampling and the choice of levels. It lacks the supercell's zero-point motion, so it can't be set against the row at 0 K.

Fröhlich's coupling constant is 9.0 for holes and 3.2 for electrons, from the masses at the very edges and summed over all polar phonons (thermally averaged masses and one effective phonon, as used for mobility, give other values). The longer polar waves are taken only to lowest order, which no bar covers.

The longer polar waves' part is for a free electron and a free hole, and would be smaller for a bound pair. Its bar is from halving and doubling the masses.

The expansion by zero-point motion is left out.

Of the two rows at 300 K the harmonic one is the main result, as it has the zero-point motion, and the one by dynamics is a check on it.

### Wall time and hardware

Phonons by finite displacements in PET-MAD, supercells of 162 and 72 atoms: 68 s of wall time on 16 virtual x86-64 CPUs (Intel(R) Xeon(R) Processor), loading included
VASP, r²SCAN+rVV10, self-consistent supercell of 162 atoms: 28 min of wall time in one run, on 60 virtual x86-64 CPUs of shared hosts
VASP, r²SCAN+rVV10, self-consistent supercell of 162 atoms: a median of 57 min of wall time each (28 to 103 over 18 runs, to the nearest minute), on 16 virtual x86-64 CPUs of shared hosts
VASP, r²SCAN+rVV10, self-consistent supercell of 72 atoms: a median of 4 min of wall time each (2 to 8 over 5 runs, to the nearest minute), on 60 virtual x86-64 CPUs of shared hosts
VASP, r²SCAN+rVV10, snapshot of the dynamics in a supercell of 162 atoms: a median of 48 min of wall time each (31 to 85 over 9 runs, to the nearest minute), on 16 virtual x86-64 CPUs of shared hosts
Molecular dynamics in PET-MAD, 162 atoms, 3800 steps: 1474 s of wall time on 16 virtual x86-64 CPUs (AMD EPYC), loading included

## Molecular dynamics of CsNa5O3, polymorph S1

Classical molecular dynamics in a learned interatomic potential, by velocity Verlet with stochastic rescaling of the velocities and of the cell, which sample the constant-temperature, constant-pressure ensemble. It asks whether the structure survives heat, where it melts, and how its atoms move. The nuclei are classical, which overstates the heat capacity and the expansion of light or stiffly bound atoms near room temperature, and understates their motion. The potential has no explicit electrons. The runs last tens of picoseconds in small boxes, so surviving them shows that nothing happens quickly, and says nothing of slow decomposition.

### The box

Relaxed again in the learned potential, the cell has 18 atoms, with a = 3.890, b = 3.890 and c = 19.100 Å, α = 90.0°, β = 90.0° and γ = 90.0°. Its volume is 16.060 Å³ per atom, 1.3% more than in r²SCAN+rVV10. This is the smallest cell with its shortest edges, and all directions below refer to it.

| Atom | Element | x | y | z |
| --- | --- | --- | --- | --- |
| 1 | O | 0.5000 | 0.0000 | 0.9281 |
| 2 | O | 0.0000 | 0.5000 | 0.0719 |
| 3 | O | 0.5000 | 0.0000 | 0.6424 |
| 4 | O | 0.0000 | 0.5000 | 0.7841 |
| 5 | O | 0.5000 | 0.0000 | 0.2159 |
| 6 | O | 0.0000 | 0.5000 | 0.3576 |
| 7 | Na | 0.0000 | 0.0000 | 0.8562 |
| 8 | Na | 0.5000 | 0.5000 | 0.1438 |
| 9 | Na | 0.0000 | 0.0000 | 0.0000 |
| 10 | Na | 0.5000 | 0.5000 | 0.0000 |
| 11 | Na | 0.5000 | 0.5000 | 0.8562 |
| 12 | Na | 0.0000 | 0.0000 | 0.7131 |
| 13 | Na | 0.5000 | 0.5000 | 0.7131 |
| 14 | Na | 0.0000 | 0.0000 | 0.1438 |
| 15 | Na | 0.0000 | 0.0000 | 0.2869 |
| 16 | Na | 0.5000 | 0.5000 | 0.2869 |
| 17 | Cs | 0.0000 | 0.5000 | 0.5736 |
| 18 | Cs | 0.5000 | 0.0000 | 0.4264 |

It was repeated 4×4×1 times, which gives 288 atoms and a box 15.6 Å wide at its narrowest. The time step was 2 fs, set by the lightest atom.

### Heating until it flows

Three independent runs began at 100 K and were heated at 20 K/ps at zero pressure, with the cell free to change size and shape. The first run's table has every element. Each row is a mean over 2 ps. An element's order is the projection of its 20 strongest Bragg amplitudes on those of the crystal at rest, Re Σ F(hkl) F₀(hkl)* / Σ |F₀(hkl)|². Vibration lowers it gently, and melting takes it to 0. Its move is the mean squared shift, in Å², of its atoms' mean positions since two rows before. The order counts as lost from where its mean over the atoms stays under 0.25, which sliding layers or turning groups can bring about too. The box flows from where every element's move stays over 1.5 Å².

| T (K) | Enthalpy (meV/atom) | V (Å³/atom) | O order | Na order | Cs order | Mean order | O move | Na move | Cs move |
| --- | --- | --- | --- | --- | --- | --- | --- | --- | --- |
| 120 | 0.0 | 16.213 | 0.99 | 0.98 | 0.98 | 0.98 | 0.00 | 0.00 | 0.00 |
| 160 | 10.0 | 16.261 | 0.98 | 0.97 | 0.98 | 0.97 | 0.00 | 0.00 | 0.00 |
| 200 | 19.1 | 16.323 | 0.98 | 0.96 | 0.97 | 0.97 | 0.00 | 0.00 | 0.00 |
| 240 | 32.0 | 16.441 | 0.97 | 0.95 | 0.96 | 0.96 | 0.00 | 0.00 | 0.00 |
| 280 | 42.4 | 16.449 | 0.97 | 0.94 | 0.96 | 0.95 | 0.00 | 0.00 | 0.00 |
| 320 | 50.8 | 16.547 | 0.97 | 0.94 | 0.95 | 0.95 | 0.00 | 0.00 | 0.00 |
| 360 | 62.9 | 16.562 | 0.96 | 0.92 | 0.95 | 0.94 | 0.00 | 0.00 | 0.00 |
| 400 | 73.0 | 16.720 | 0.95 | 0.91 | 0.94 | 0.93 | 0.00 | 0.00 | 0.00 |
| 440 | 86.8 | 16.733 | 0.94 | 0.90 | 0.93 | 0.92 | 0.00 | 0.00 | 0.00 |
| 480 | 98.5 | 16.853 | 0.93 | 0.88 | 0.92 | 0.90 | 0.00 | 0.00 | 0.01 |
| 520 | 109.0 | 16.970 | 0.93 | 0.87 | 0.91 | 0.89 | 0.00 | 0.00 | 0.01 |
| 560 | 120.5 | 17.040 | 0.92 | 0.86 | 0.90 | 0.89 | 0.00 | 0.00 | 0.01 |
| 600 | 128.8 | 17.121 | 0.93 | 0.86 | 0.90 | 0.88 | 0.00 | 0.00 | 0.01 |
| 640 | 144.3 | 17.202 | 0.92 | 0.85 | 0.90 | 0.88 | 0.00 | 0.00 | 0.01 |
| 680 | 156.9 | 17.133 | 0.91 | 0.83 | 0.91 | 0.87 | 0.01 | 0.01 | 0.01 |
| 720 | 156.9 | 17.123 | 0.90 | 0.83 | 0.91 | 0.86 | 0.00 | 0.00 | 0.01 |
| 760 | 169.1 | 17.362 | 0.90 | 0.82 | 0.90 | 0.86 | 0.00 | 0.00 | 0.01 |
| 800 | 185.5 | 17.295 | 0.89 | 0.79 | 0.90 | 0.84 | 0.00 | 0.00 | 0.01 |
| 840 | 202.7 | 17.574 | 0.86 | 0.76 | 0.89 | 0.81 | 0.00 | 0.01 | 0.02 |
| 880 | 218.7 | 17.601 | 0.86 | 0.76 | 0.86 | 0.80 | 0.01 | 0.01 | 0.02 |
| 920 | 221.3 | 17.485 | 0.87 | 0.75 | 0.87 | 0.80 | 0.01 | 0.01 | 0.01 |
| 960 | 235.7 | 17.686 | 0.85 | 0.73 | 0.86 | 0.78 | 0.01 | 0.01 | 0.02 |
| 1000 | 247.3 | 17.694 | 0.85 | 0.72 | 0.85 | 0.78 | 0.00 | 0.01 | 0.02 |
| 1040 | 260.4 | 17.807 | 0.83 | 0.69 | 0.84 | 0.75 | 0.01 | 0.01 | 0.02 |
| 1080 | 285.6 | 18.087 | 0.82 | 0.69 | 0.84 | 0.75 | 0.01 | 0.01 | 0.02 |
| 1120 | 295.2 | 18.251 | 0.81 | 0.63 | 0.84 | 0.72 | 0.01 | 0.03 | 0.02 |
| 1160 | 303.4 | 18.061 | 0.80 | 0.62 | 0.83 | 0.71 | 0.01 | 0.15 | 0.03 |
| 1200 | 326.5 | 18.418 | 0.78 | 0.60 | 0.78 | 0.68 | 0.01 | 0.56 | 0.04 |
| 1240 | 334.5 | 18.880 | 0.77 | 0.57 | 0.74 | 0.66 | 0.02 | 0.64 | 0.07 |
| 1280 | 368.9 | 18.942 | 0.72 | 0.48 | 0.73 | 0.59 | 0.02 | 1.28 | 0.07 |
| 1320 | 381.2 | 19.056 | 0.73 | 0.49 | 0.68 | 0.59 | 0.03 | 3.09 | 0.11 |
| 1360 | 376.4 | 18.812 | 0.74 | 0.51 | 0.73 | 0.61 | 0.05 | 3.41 | 0.11 |
| 1400 | 396.7 | 19.157 | 0.73 | 0.48 | 0.70 | 0.59 | 0.04 | 2.64 | 0.13 |
| 1440 | 445.6 | 19.799 | 0.66 | 0.38 | 0.62 | 0.50 | 0.04 | 3.11 | 0.19 |
| 1480 | 436.4 | 19.822 | 0.66 | 0.39 | 0.55 | 0.50 | 0.04 | 4.88 | 0.85 |
| 1520 | 476.1 | 20.046 | 0.56 | 0.28 | 0.46 | 0.39 | 0.26 | 5.17 | 1.78 |
| 1560 | 523.6 | 20.770 | 0.35 | 0.16 | 0.18 | 0.22 | 1.55 | 9.89 | 4.99 |
| 1600 | 551.3 | 22.123 | 0.09 | 0.04 | 0.03 | 0.06 | 6.14 | 16.75 | 13.74 |
| 1640 | 584.1 | 23.210 | 0.01 | 0.01 | 0.03 | 0.01 | 12.92 | 19.24 | 20.22 |
| 1680 | 604.8 | 23.881 | -0.01 | 0.02 | 0.01 | 0.01 | 16.34 | 20.89 | 26.66 |
| 1720 | 624.5 | 23.296 | 0.00 | 0.01 | 0.00 | 0.01 | 18.30 | 25.22 | 21.96 |
| 1760 | 640.8 | 23.974 | 0.00 | 0.01 | -0.02 | 0.00 | 20.51 | 32.34 | 23.80 |

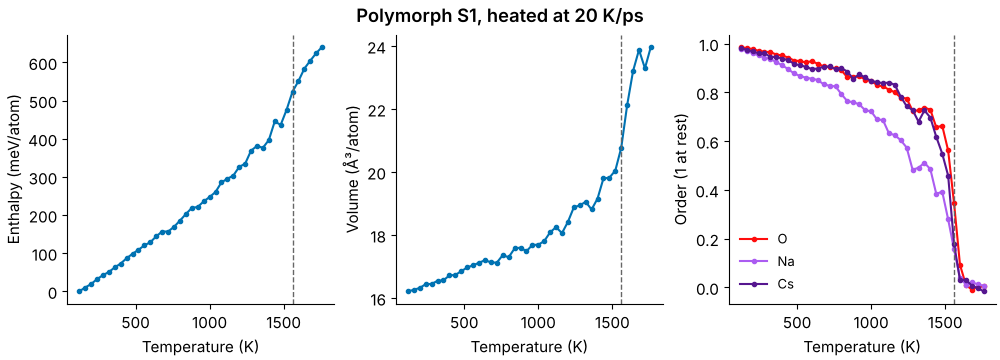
The enthalpy (from the first point), volume and each element's order as polymorph S1 is heated at 20 K/ps in the learned potential. The dashed line, at 1560 K, is where the order's mean over the atoms falls under 0.25 for good.

Heated at 20 K/ps, the crystal lost its order at about 1560 K and flowed from there. A perfect crystal with no surface superheats at this rate, so it would melt below where it flowed.

Another run, with the order's mean over the atoms, and the least move among the elements:

| T (K) | Enthalpy (meV/atom) | V (Å³/atom) | Mean order | Move |
| --- | --- | --- | --- | --- |
| 120 | 0.0 | 16.195 | 0.98 | 0.00 |
| 160 | 10.3 | 16.259 | 0.97 | 0.00 |
| 200 | 21.3 | 16.320 | 0.97 | 0.00 |
| 240 | 32.5 | 16.450 | 0.96 | 0.00 |
| 280 | 43.4 | 16.495 | 0.95 | 0.00 |
| 320 | 50.7 | 16.569 | 0.95 | 0.00 |
| 360 | 64.6 | 16.640 | 0.94 | 0.00 |
| 400 | 72.0 | 16.681 | 0.93 | 0.00 |
| 440 | 83.7 | 16.824 | 0.92 | 0.00 |
| 480 | 97.8 | 16.852 | 0.91 | 0.00 |
| 520 | 107.4 | 16.842 | 0.90 | 0.00 |
| 560 | 115.1 | 17.059 | 0.90 | 0.00 |
| 600 | 131.1 | 17.162 | 0.89 | 0.00 |
| 640 | 137.0 | 17.122 | 0.88 | 0.01 |
| 680 | 150.8 | 17.192 | 0.87 | 0.00 |
| 720 | 170.9 | 17.394 | 0.85 | 0.00 |
| 760 | 173.2 | 17.210 | 0.85 | 0.00 |
| 800 | 185.3 | 17.405 | 0.84 | 0.00 |
| 840 | 203.3 | 17.645 | 0.82 | 0.00 |
| 880 | 209.4 | 17.452 | 0.82 | 0.00 |
| 920 | 221.8 | 17.719 | 0.81 | 0.00 |
| 960 | 233.8 | 18.137 | 0.78 | 0.01 |
| 1000 | 242.5 | 18.150 | 0.76 | 0.01 |
| 1040 | 262.4 | 18.375 | 0.74 | 0.01 |
| 1080 | 280.6 | 18.337 | 0.73 | 0.01 |
| 1120 | 280.2 | 18.062 | 0.75 | 0.02 |
| 1160 | 297.2 | 18.018 | 0.71 | 0.02 |
| 1200 | 319.8 | 18.363 | 0.68 | 0.01 |
| 1240 | 334.7 | 18.662 | 0.66 | 0.02 |
| 1280 | 361.8 | 18.863 | 0.63 | 0.02 |
| 1320 | 375.0 | 19.280 | 0.61 | 0.04 |
| 1360 | 404.6 | 19.408 | 0.58 | 0.03 |
| 1400 | 425.0 | 19.976 | 0.53 | 0.04 |
| 1440 | 446.6 | 20.246 | 0.42 | 0.16 |
| 1480 | 470.2 | 20.514 | 0.36 | 0.64 |
| 1520 | 509.5 | 21.782 | 0.27 | 0.86 |
| 1560 | 544.2 | 22.662 | 0.11 | 4.07 |
| 1600 | 568.4 | 22.822 | 0.00 | 8.70 |
| 1640 | 587.9 | 22.692 | 0.00 | 16.60 |
| 1680 | 607.5 | 22.732 | 0.01 | 17.61 |
| 1720 | 613.6 | 23.229 | 0.02 | 16.92 |

Another run, with the order's mean over the atoms, and the least move among the elements:

| T (K) | Enthalpy (meV/atom) | V (Å³/atom) | Mean order | Move |
| --- | --- | --- | --- | --- |
| 120 | 0.0 | 16.190 | 0.98 | 0.00 |
| 160 | 11.7 | 16.246 | 0.97 | 0.00 |
| 200 | 22.1 | 16.276 | 0.96 | 0.00 |
| 240 | 32.0 | 16.356 | 0.96 | 0.00 |
| 280 | 41.4 | 16.403 | 0.95 | 0.00 |
| 320 | 49.2 | 16.495 | 0.95 | 0.00 |
| 360 | 62.3 | 16.594 | 0.93 | 0.00 |
| 400 | 75.8 | 16.710 | 0.92 | 0.00 |
| 440 | 84.6 | 16.675 | 0.92 | 0.00 |
| 480 | 94.1 | 16.851 | 0.91 | 0.00 |
| 520 | 104.4 | 16.840 | 0.91 | 0.00 |
| 560 | 121.1 | 16.874 | 0.89 | 0.00 |
| 600 | 133.7 | 16.954 | 0.89 | 0.00 |
| 640 | 149.0 | 17.143 | 0.88 | 0.00 |
| 680 | 157.6 | 17.166 | 0.86 | 0.00 |
| 720 | 167.7 | 17.263 | 0.85 | 0.00 |
| 760 | 182.7 | 17.191 | 0.83 | 0.00 |
| 800 | 192.1 | 17.267 | 0.82 | 0.01 |
| 840 | 188.7 | 17.246 | 0.84 | 0.00 |
| 880 | 217.3 | 17.743 | 0.81 | 0.01 |
| 920 | 238.7 | 17.830 | 0.78 | 0.01 |
| 960 | 240.0 | 17.604 | 0.79 | 0.01 |
| 1000 | 249.7 | 17.804 | 0.77 | 0.01 |
| 1040 | 263.7 | 18.131 | 0.76 | 0.02 |
| 1080 | 264.1 | 18.334 | 0.75 | 0.03 |
| 1120 | 280.4 | 18.281 | 0.74 | 0.01 |
| 1160 | 305.5 | 18.380 | 0.72 | 0.03 |
| 1200 | 320.8 | 18.580 | 0.69 | 0.03 |
| 1240 | 317.7 | 18.428 | 0.69 | 0.01 |
| 1280 | 353.2 | 18.758 | 0.65 | 0.02 |
| 1320 | 381.1 | 19.243 | 0.60 | 0.03 |
| 1360 | 391.2 | 19.346 | 0.62 | 0.03 |
| 1400 | 401.7 | 19.556 | 0.54 | 0.06 |
| 1440 | 412.2 | 19.606 | 0.52 | 0.07 |
| 1480 | 433.1 | 20.023 | 0.45 | 0.11 |
| 1520 | 462.5 | 20.663 | 0.35 | 0.53 |
| 1560 | 521.0 | 21.235 | 0.24 | 0.96 |
| 1600 | 555.8 | 21.754 | 0.09 | 4.33 |
| 1640 | 597.4 | 23.328 | 0.02 | 9.11 |
| 1680 | 610.8 | 23.542 | 0.01 | 15.85 |
| 1720 | 619.0 | 24.224 | 0.00 | 16.34 |
| 1760 | 624.1 | 24.169 | 0.01 | 14.78 |

Read in the same way, the runs give:

| Run | Order lost (K) | Flows (K) |
| --- | --- | --- |
| 1 | 1560 | 1560 |
| 2 | 1560 | 1560 |
| 3 | 1560 | 1600 |

Over 3 independent heating runs the order was lost at 1560 ± 20 K. That error is the runs' scatter, and leaves out the potential's own. It is the standard error of the mean, or half the step between rows if that is larger.

### The crystal beside its own melt

A second copy of the box was melted, and cooled to 1120 K. That melt and the crystal were each followed there for 8 ps at zero pressure. The enthalpy is from the crystal at rest. Errors are from five blocks, and are doubled, since blocks so short are correlated.

|  | Enthalpy (meV/atom) | V (Å³/atom) |
| --- | --- | --- |
| Crystal | 317.3 ± 4.2 | 18.041 ± 0.113 |
| Melt | 455.0 ± 8.7 | 21.650 ± 0.266 |

So the heat of melting at that temperature is 455.0 − 317.3 = 138 ± 10 meV per atom, and the volume changes by 21.650/18.041 − 1 = 20%. A melt that is thick at that temperature may not have had time to settle, which those errors leave out.

A surface takes away the barrier to melting, so such a melt was stacked on a slab of the crystal 39.4 Å thick, cut across the c axis where that leaves the least dipole. That gave 864 atoms, 63.4 Å long, with two interfaces of 267 Å². Copies settled for 4 ps at each temperature and then ran for 40 ps at zero pressure. Melting takes up heat and freezing gives it out, so the enthalpy shows which side grows. The table has it in meV per atom, from the mean of each run's first three values.

| Time (ps) | 900 K | 1010 K | 1120 K | 1230 K | 1340 K | 1460 K |
| --- | --- | --- | --- | --- | --- | --- |
| 1 | -0.2 | -2.6 | 3.0 | 3.2 | -7.9 | -14.0 |
| 3 | 3.6 | 2.7 | -1.2 | -0.6 | 1.0 | 6.0 |
| 5 | -3.4 | -0.1 | -1.8 | -2.6 | 6.9 | 8.0 |
| 7 | -2.4 | -6.0 | 6.3 | -5.6 | 2.9 | 14.9 |
| 9 | -4.4 | -3.9 | 4.3 | 11.4 | 16.9 | 24.0 |
| 11 | -2.7 | 0.9 | -1.3 | 9.2 | 6.2 | 27.4 |
| 13 | -8.2 | -2.0 | 6.2 | 15.7 | 17.1 | 48.7 |
| 15 | -9.1 | 2.2 | 7.0 | 16.2 | 17.7 | 58.0 |
| 17 | -12.4 | -1.1 | 4.8 | 18.7 | 22.8 | 59.5 |
| 19 | -9.2 | -1.6 | 15.0 | 21.8 | 25.9 | 50.0 |
| 21 | -8.8 | 2.9 | 12.4 | 5.1 | 30.9 | 58.0 |
| 23 | -2.9 | 1.2 | 3.8 | 11.0 | 32.9 | 62.3 |
| 25 | -4.5 | -4.7 | 1.7 | 14.5 | 30.0 | 60.4 |
| 27 | -3.9 | 2.2 | 0.1 | 18.2 | 40.4 | 56.6 |
| 29 | -8.1 | -6.3 | 1.2 | 17.9 | 48.6 | 56.4 |
| 31 | -5.9 | -11.5 | 4.4 | 15.6 | 49.9 | 59.4 |
| 33 | -5.6 | -8.6 | 7.7 | 13.6 | 52.3 | 58.1 |
| 35 | -8.7 | -2.1 | 4.7 | 10.5 | 44.8 | 56.8 |
| 37 | -8.7 | 2.6 | -3.0 | 15.3 | 55.1 | 51.2 |
| 39 | -8.2 | -0.3 | 0.1 | 16.4 | 57.9 | 51.0 |

The mean of the last three values, over the heat of melting of 138 meV per atom, is the run's rise, which is about the share of the box that melted between those times. It misses what melted sooner, so it can be small in a hot run whose slab has gone. Its error is from the scatter between successive values, taken 1.6 times since they are correlated. The table also gives the share of each element's atoms in the slab that ended within 1.5 Å of where they began, and the share of the melt's atoms within 0.7 Å of the crystal's lattice, carried on beyond its faces, at the start and at the end. A run melts if its rise is over 6% and over twice its error. If instead no element kept 30% of its places, its slab counts as gone, by melting while it settled, provided that a colder run melted. Otherwise it has only left its places, as sliding would do too. It grows if half the melt ends on the lattice, or if the enthalpy fell by 6% and the share on the lattice rose by 10 points, since a cold melt also gives out heat by relaxing.

| T (K) | Rise (%) | O kept (%) | Na kept (%) | Cs kept (%) | Melt on the lattice (%) | Verdict |
| --- | --- | --- | --- | --- | --- | --- |
| 900 | -6 ± 2 | 100 | 100 | 66 | 6 to 3 | steady |
| 1010 | 0 ± 3 | 97 | 91 | 56 | 6 to 7 | steady |
| 1120 | 0 ± 3 | 99 | 65 | 52 | 7 to 4 | steady |
| 1230 | 10 ± 4 | 84 | 18 | 50 | 6 to 6 | melts |
| 1340 | 38 ± 4 | 4 | 0 | 0 | 3 to 3 | melts |
| 1460 | 39 ± 5 | 1 | 1 | 0 | 4 to 3 | melts |

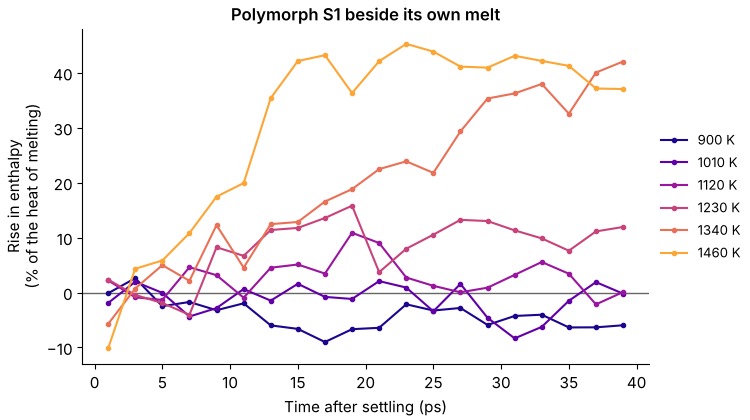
The enthalpy of a box of polymorph S1 and its melt against time, at 6 temperatures, from each run's start and as a share of the heat of melting. A rising line is melting, and a falling one is growth or a relaxing melt. A level line is a slab that neither melts nor grows, or one that has already gone.

Beside its own melt it melted from 1230 K, and at 1120 K did not clearly melt in 40 ps. It was never seen to grow, so the melting point may be well below 1230 K, and below runs in which the slab stood. A complex crystal grows far more slowly than it melts, and a slab this thin can melt a little below the bulk. This is melting to a liquid of the same composition, and a real sample may first split into other compounds, which takes longer than any of these runs.

### Runs at fixed temperatures

Independent runs began from the crystal at rest. Each settled for 10 ps and was measured for 20 ps at zero pressure, and then ran for 20 ps in its mean cell with a weak thermostat, so that the vibrations are undisturbed. The temperatures were chosen from the runs above. The enthalpy is measured from the crystal at rest, and errors are from five blocks.

| T set (K) | T found (K) | Enthalpy (meV/atom) | V (Å³/atom) | a (Å) | b (Å) | c (Å) | α (°) | β (°) | γ (°) |
| --- | --- | --- | --- | --- | --- | --- | --- | --- | --- |
| 300 | 304 | 80.3 ± 0.8 | 16.526 ± 0.026 | 3.927 ± 0.002 | 3.926 ± 0.004 | 19.300 ± 0.029 | 90.10 ± 0.12 | 89.92 ± 0.09 | 89.79 ± 0.10 |
| 500 | 491 | 131.6 ± 1.8 | 16.859 ± 0.018 | 3.948 ± 0.003 | 3.949 ± 0.006 | 19.466 ± 0.022 | 89.75 ± 0.17 | 89.90 ± 0.21 | 89.81 ± 0.09 |
| 700 | 694 | 189.9 ± 2.1 | 17.231 ± 0.020 | 4.006 ± 0.003 | 3.982 ± 0.009 | 19.447 ± 0.032 | 89.87 ± 0.13 | 89.88 ± 0.16 | 89.91 ± 0.11 |
| 925 | 914 | 252.8 ± 2.1 | 17.583 ± 0.035 | 4.014 ± 0.007 | 4.022 ± 0.007 | 19.609 ± 0.058 | 90.54 ± 0.16 | 89.94 ± 0.11 | 90.16 ± 0.17 |
| 1125 | 1121 | 319.2 ± 3.1 | 18.223 ± 0.062 | 4.055 ± 0.006 | 4.044 ± 0.010 | 20.012 ± 0.049 | 89.43 ± 0.42 | 90.37 ± 0.27 | 89.77 ± 0.32 |

A run that is still changing shows a drift. These are successive tenths of each measured stretch, as the enthalpy in meV per atom and V in Å³ per atom.

| Tenth | 300 K | 500 K | 700 K | 925 K | 1125 K |
| --- | --- | --- | --- | --- | --- |
| 1 | 80.6, 16.479 | 130.1, 16.755 | 184.1, 17.158 | 252.3, 17.543 | 316.1, 18.095 |
| 2 | 81.4, 16.479 | 128.8, 16.976 | 183.4, 17.204 | 240.4, 17.493 | 329.6, 18.322 |
| 3 | 80.2, 16.564 | 132.0, 16.929 | 192.9, 17.284 | 250.4, 17.548 | 328.0, 18.398 |
| 4 | 84.0, 16.532 | 132.9, 16.741 | 193.9, 17.210 | 255.8, 17.675 | 320.2, 18.371 |
| 5 | 82.9, 16.661 | 135.7, 16.901 | 187.9, 17.230 | 259.8, 17.645 | 333.3, 18.460 |
| 6 | 79.7, 16.562 | 140.3, 16.895 | 187.6, 17.144 | 257.6, 17.511 | 317.5, 18.220 |
| 7 | 77.8, 16.552 | 129.7, 16.905 | 192.3, 17.328 | 261.0, 17.534 | 317.3, 18.104 |
| 8 | 77.5, 16.492 | 126.1, 16.700 | 186.1, 17.207 | 249.7, 17.480 | 310.0, 18.000 |
| 9 | 79.0, 16.465 | 125.4, 16.828 | 195.3, 17.236 | 246.4, 17.703 | 313.6, 18.076 |
| 10 | 80.3, 16.477 | 134.6, 16.957 | 195.9, 17.309 | 254.8, 17.691 | 305.9, 18.187 |

Straight lines were put through the runs at 300, 500, 700, 925 and 1125 K. They take the two coldest runs, and further ones for as long as the framework stands, no element diffuses and the relaxed frame stays within 3 meV per atom of the coldest's (below). A line's slope is Σ (T − T̄) y / Σ (T − T̄)², where T is the temperature found and Σ (T − T̄)² = 423455 K². With y = ln V, the volume's expansion is 48.934/423455 = 116 ± 8 × 10⁻⁶/K. The same for a, b and c gives 39 ± 5, 38 ± 3 and 39 ± 10 × 10⁻⁶/K. With y the enthalpy in meV, the heat capacity is 123339/423455 = 0.2913 meV/K per atom, or 3.38 ± 0.05 k. The errors are from the blocks' errors, or from the points' scatter about the line where that is larger. These are means over that range with classical nuclei, and a classical harmonic crystal has exactly 3 k.

### Whether it survives

The last frame of each run was relaxed at 0 K, cell and all. A crystal that only vibrated returns to its starting energy, one that gathered defects ends above it, and an end below it is a lower structure or distortion that this box can hold. The framework counts as standing if the order's mean over the atoms is over 0.2 and some element's is over 0.3.

| T (K) | O order | Na order | Cs order | Mean order | Relaxed energy (meV/atom) | Relaxed V (Å³/atom) | Atoms off their sites |
| --- | --- | --- | --- | --- | --- | --- | --- |
| 300 | 0.96 | 0.93 | 0.95 | 0.94 | 0.0 | 16.063 | 0 |
| 500 | 0.94 | 0.88 | 0.93 | 0.91 | 0.0 | 16.058 | 0 |
| 700 | 0.90 | 0.82 | 0.90 | 0.85 | 0.0 | 16.062 | 0 |
| 925 | 0.87 | 0.75 | 0.86 | 0.80 | 0.0 | 16.059 | 0 |
| 1125 | 0.81 | 0.64 | 0.79 | 0.71 | 0.0 | 16.057 | 0 |

The framework stood for 50 ps at 300, 500, 700, 925 and 1125 K. Relaxed at 0 K, the last frame from 300, 500, 700, 925 and 1125 K returned to the starting structure. No element's own diffusion was resolved while the framework stood.

### Thermal motion

The atoms' paths were followed over the last 40 ps of each run.

The mean squared displacement of O, in Å²:

| Time (ps) | 300 K | 500 K | 700 K | 925 K | 1125 K |
| --- | --- | --- | --- | --- | --- |
| 0.05 | 0.062 | 0.102 | 0.152 | 0.195 | 0.243 |
| 0.10 | 0.055 | 0.096 | 0.161 | 0.221 | 0.302 |
| 0.15 | 0.060 | 0.099 | 0.158 | 0.215 | 0.304 |
| 0.25 | 0.056 | 0.098 | 0.166 | 0.227 | 0.322 |
| 0.45 | 0.057 | 0.099 | 0.162 | 0.221 | 0.310 |
| 0.75 | 0.053 | 0.091 | 0.148 | 0.207 | 0.304 |
| 1.35 | 0.056 | 0.100 | 0.160 | 0.216 | 0.300 |
| 2.30 | 0.061 | 0.099 | 0.160 | 0.214 | 0.305 |
| 4.00 | 0.054 | 0.097 | 0.159 | 0.217 | 0.312 |
| 6.00 | 0.059 | 0.096 | 0.156 | 0.221 | 0.313 |
| 8.00 | 0.054 | 0.101 | 0.149 | 0.213 | 0.306 |
| 10.00 | 0.053 | 0.097 | 0.161 | 0.217 | 0.299 |
| 12.00 | 0.057 | 0.098 | 0.150 | 0.217 | 0.306 |
| 14.00 | 0.056 | 0.096 | 0.163 | 0.219 | 0.307 |
| 16.00 | 0.053 | 0.095 | 0.151 | 0.220 | 0.305 |

The mean squared displacement of Na, in Å²:

| Time (ps) | 300 K | 500 K | 700 K | 925 K | 1125 K |
| --- | --- | --- | --- | --- | --- |
| 0.05 | 0.059 | 0.095 | 0.140 | 0.180 | 0.225 |
| 0.10 | 0.097 | 0.164 | 0.257 | 0.343 | 0.453 |
| 0.15 | 0.090 | 0.158 | 0.265 | 0.370 | 0.521 |
| 0.25 | 0.066 | 0.124 | 0.234 | 0.354 | 0.549 |
| 0.45 | 0.080 | 0.140 | 0.233 | 0.330 | 0.499 |
| 0.75 | 0.071 | 0.124 | 0.212 | 0.312 | 0.491 |
| 1.35 | 0.076 | 0.134 | 0.226 | 0.326 | 0.496 |
| 2.30 | 0.079 | 0.132 | 0.224 | 0.330 | 0.504 |
| 4.00 | 0.072 | 0.133 | 0.221 | 0.347 | 0.525 |
| 6.00 | 0.077 | 0.129 | 0.219 | 0.361 | 0.522 |
| 8.00 | 0.072 | 0.136 | 0.218 | 0.371 | 0.519 |
| 10.00 | 0.073 | 0.130 | 0.219 | 0.395 | 0.526 |
| 12.00 | 0.075 | 0.130 | 0.216 | 0.399 | 0.551 |
| 14.00 | 0.073 | 0.133 | 0.218 | 0.396 | 0.531 |
| 16.00 | 0.068 | 0.132 | 0.221 | 0.416 | 0.521 |

The mean squared displacement of Cs, in Å²:

| Time (ps) | 300 K | 500 K | 700 K | 925 K | 1125 K |
| --- | --- | --- | --- | --- | --- |
| 0.05 | 0.014 | 0.023 | 0.033 | 0.043 | 0.051 |
| 0.10 | 0.051 | 0.082 | 0.118 | 0.155 | 0.183 |
| 0.15 | 0.098 | 0.158 | 0.229 | 0.302 | 0.359 |
| 0.25 | 0.175 | 0.286 | 0.421 | 0.569 | 0.698 |
| 0.45 | 0.163 | 0.283 | 0.423 | 0.641 | 0.890 |
| 0.75 | 0.140 | 0.257 | 0.302 | 0.478 | 0.772 |
| 1.35 | 0.105 | 0.176 | 0.289 | 0.420 | 0.580 |
| 2.30 | 0.165 | 0.248 | 0.320 | 0.461 | 0.676 |
| 4.00 | 0.121 | 0.214 | 0.311 | 0.464 | 0.723 |
| 6.00 | 0.145 | 0.237 | 0.313 | 0.487 | 0.692 |
| 8.00 | 0.136 | 0.226 | 0.311 | 0.485 | 0.670 |
| 10.00 | 0.136 | 0.228 | 0.339 | 0.474 | 0.680 |
| 12.00 | 0.120 | 0.233 | 0.330 | 0.461 | 0.710 |
| 14.00 | 0.129 | 0.199 | 0.316 | 0.465 | 0.679 |
| 16.00 | 0.127 | 0.223 | 0.321 | 0.485 | 0.667 |

U is the variance of an atom's position along one direction, for the atoms that kept to one site, with their mean position over each picosecond within 1 Å of it, and B = 8π²U is the thermal factor that diffraction would measure. Their errors are from the scatter among copies of one site, and from how far the run was off its temperature, and are doubled, since the copies don't move independently. The counts and the furthest move compare an atom's mean position in the last picosecond with that in the first, so they leave out vibration and fast turning. D is a sixth of the slope of the mean squared displacement, between a tenth and four tenths of the run. It is resolved if it's over three times its error, from resampling the atoms, and ten atoms went beyond 2 Å, or if it's over twice its error and five went beyond 6 Å. The element then diffuses if two went beyond 6 Å, and otherwise D is an upper limit. Short of that, it changes place if any atom went beyond 2 Å, and strays if over a quarter of its atoms didn't keep to one site. Otherwise it vibrates, off its site if half its atoms ended over 0.5 Å from any.

| T (K) | Element | Atoms | Kept one site | Median from a site (Å) | U (Å²) | B (Å²) | Over 2 Å | Over 6 Å | Furthest (Å) | D (cm²/s) | Verdict |
| --- | --- | --- | --- | --- | --- | --- | --- | --- | --- | --- | --- |
| 300 | O | 96 | 96 | 0.02 | 0.0094 ± 0.0003 | 0.74 ± 0.02 | 0 | 0 | 0.1 | not resolved | vibrates |
| 300 | Na | 160 | 160 | 0.02 | 0.0124 ± 0.0004 | 0.98 ± 0.03 | 0 | 0 | 0.1 | not resolved | vibrates |
| 300 | Cs | 32 | 32 | 0.05 | 0.0218 ± 0.0009 | 1.72 ± 0.07 | 0 | 0 | 0.1 | not resolved | vibrates |
| 500 | O | 96 | 96 | 0.03 | 0.0161 ± 0.0006 | 1.27 ± 0.04 | 0 | 0 | 0.1 | not resolved | vibrates |
| 500 | Na | 160 | 160 | 0.04 | 0.0217 ± 0.0008 | 1.71 ± 0.06 | 0 | 0 | 0.1 | not resolved | vibrates |
| 500 | Cs | 32 | 32 | 0.08 | 0.0376 ± 0.0016 | 2.97 ± 0.13 | 0 | 0 | 0.2 | not resolved | vibrates |
| 700 | O | 96 | 96 | 0.03 | 0.0261 ± 0.0005 | 2.06 ± 0.04 | 0 | 0 | 0.1 | not resolved | vibrates |
| 700 | Na | 160 | 160 | 0.05 | 0.0371 ± 0.0007 | 2.93 ± 0.06 | 0 | 0 | 0.2 | not resolved | vibrates |
| 700 | Cs | 32 | 32 | 0.09 | 0.0535 ± 0.0015 | 4.22 ± 0.12 | 0 | 0 | 0.2 | not resolved | vibrates |
| 925 | O | 96 | 96 | 0.05 | 0.0359 ± 0.0009 | 2.83 ± 0.07 | 0 | 0 | 0.2 | not resolved | vibrates |
| 925 | Na | 160 | 156 | 0.07 | 0.0536 ± 0.0014 | 4.23 ± 0.11 | 4 | 0 | 3.0 | not resolved | changes place |
| 925 | Cs | 32 | 32 | 0.16 | 0.0793 ± 0.0027 | 6.26 ± 0.21 | 0 | 0 | 0.4 | not resolved | vibrates |
| 1125 | O | 96 | 96 | 0.07 | 0.0515 ± 0.0006 | 4.07 ± 0.05 | 0 | 0 | 0.3 | not resolved | vibrates |
| 1125 | Na | 160 | 154 | 0.11 | 0.0819 ± 0.0011 | 6.47 ± 0.08 | 6 | 0 | 3.2 | not resolved | changes place |
| 1125 | Cs | 32 | 32 | 0.19 | 0.1141 ± 0.0034 | 9.01 ± 0.27 | 0 | 0 | 0.5 | not resolved | vibrates |

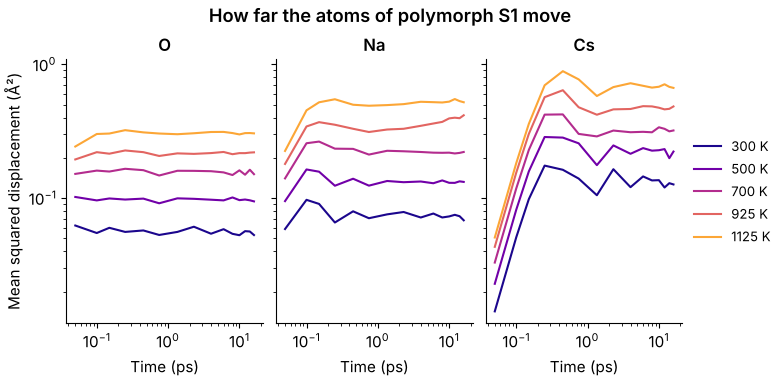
Each element's mean squared displacement against time in polymorph S1, with no defects put in. A level line is bounded motion, such as vibration or a group's turning, and one that keeps rising is hopping, diffusion or the sliding of layers or chains.

### Radial distributions

g(r) is the density of one element's atoms at a distance r from another's, over their mean density. It was gathered in the mean cell in steps of 0.05 Å, and is printed in steps of 0.1 Å from the first that isn't empty.

At 300 K:

| r (Å) | O–O | O–Na | O–Cs | Na–Na | Na–Cs | Cs–Cs |
| --- | --- | --- | --- | --- | --- | --- |
| 2.05 | 0 | 0.03 | 0 | 0 | 0 | 0 |
| 2.15 | 0 | 0.92 | 0 | 0 | 0 | 0 |
| 2.25 | 0 | 5.10 | 0 | 0 | 0 | 0 |
| 2.35 | 0 | 9.08 | 0 | 0.01 | 0 | 0 |
| 2.45 | 0 | 7.45 | 0 | 0.11 | 0 | 0 |
| 2.55 | 0 | 3.43 | 0.01 | 1.00 | 0 | 0 |
| 2.65 | 0 | 1.16 | 0.16 | 3.51 | 0 | 0 |
| 2.75 | 0 | 0.24 | 0.76 | 5.78 | 0 | 0 |
| 2.85 | 0 | 0.06 | 2.06 | 4.54 | 0 | 0 |
| 2.95 | 0 | 0 | 3.41 | 1.83 | 0.04 | 0 |
| 3.05 | 0 | 0 | 3.85 | 0.39 | 0.35 | 0 |
| 3.15 | 0 | 0 | 2.96 | 0.05 | 1.15 | 0 |
| 3.25 | 0 | 0 | 1.90 | 0 | 2.20 | 0 |
| 3.35 | 0 | 0 | 1.03 | 0 | 2.33 | 0 |
| 3.45 | 0 | 0 | 0.48 | 0.03 | 1.55 | 0.09 |
| 3.55 | 0.06 | 0 | 0.12 | 0.22 | 0.65 | 0.76 |
| 3.65 | 0.69 | 0 | 0.06 | 0.88 | 0.19 | 3.42 |
| 3.75 | 3.52 | 0 | 0.12 | 2.38 | 0.05 | 7.32 |
| 3.85 | 8.06 | 0 | 0.31 | 3.88 | 0.02 | 12.13 |
| 3.95 | 8.87 | 0 | 0.77 | 4.09 | 0 | 13.41 |
| 4.05 | 4.71 | 0 | 1.05 | 2.81 | 0 | 11.77 |
| 4.15 | 1.29 | 0.04 | 1.00 | 1.27 | 0 | 6.96 |
| 4.25 | 0.21 | 0.28 | 0.78 | 0.40 | 0 | 2.92 |
| 4.35 | 0.01 | 1.32 | 0.43 | 0.09 | 0 | 1.29 |
| 4.45 | 0 | 3.49 | 0.14 | 0.14 | 0 | 0.34 |
| 4.55 | 0 | 5.69 | 0.05 | 0.47 | 0 | 0.07 |
| 4.65 | 0 | 5.53 | 0.01 | 1.13 | 0.04 | 0.03 |
| 4.75 | 0 | 3.20 | 0 | 1.61 | 0.15 | 0 |
| 4.85 | 0 | 1.09 | 0 | 1.60 | 0.48 | 0.02 |
| 4.95 | 0 | 0.23 | 0 | 1.02 | 0.93 | 0.10 |
| 5.05 | 0 | 0.03 | 0 | 0.44 | 1.44 | 0.23 |
| 5.15 | 0.03 | 0 | 0.01 | 0.15 | 1.50 | 0.63 |
| 5.25 | 0.18 | 0 | 0.08 | 0.16 | 1.25 | 1.25 |
| 5.35 | 0.68 | 0 | 0.33 | 0.45 | 0.82 | 1.81 |
| 5.45 | 1.56 | 0 | 0.97 | 0.89 | 0.46 | 2.46 |
| 5.55 | 2.12 | 0.01 | 1.73 | 1.14 | 0.48 | 2.66 |
| 5.65 | 1.54 | 0.07 | 2.22 | 0.85 | 0.77 | 2.60 |
| 5.75 | 0.58 | 0.39 | 1.98 | 0.44 | 1.19 | 1.77 |
| 5.85 | 0.20 | 1.33 | 1.39 | 0.36 | 1.27 | 1.12 |
| 5.95 | 0.15 | 2.60 | 0.93 | 0.87 | 1.02 | 0.50 |

At 500 K:

| r (Å) | O–O | O–Na | O–Cs | Na–Na | Na–Cs | Cs–Cs |
| --- | --- | --- | --- | --- | --- | --- |
| 1.95 | 0 | 0.01 | 0 | 0 | 0 | 0 |
| 2.05 | 0 | 0.22 | 0 | 0 | 0 | 0 |
| 2.15 | 0 | 1.81 | 0 | 0 | 0 | 0 |
| 2.25 | 0 | 5.22 | 0 | 0 | 0 | 0 |
| 2.35 | 0 | 7.47 | 0 | 0.05 | 0 | 0 |
| 2.45 | 0 | 6.23 | 0 | 0.32 | 0 | 0 |
| 2.55 | 0 | 3.75 | 0.12 | 1.38 | 0 | 0 |
| 2.65 | 0 | 1.81 | 0.49 | 3.12 | 0 | 0 |
| 2.75 | 0 | 0.76 | 1.34 | 4.52 | 0 | 0 |
| 2.85 | 0 | 0.29 | 2.07 | 4.07 | 0.03 | 0 |
| 2.95 | 0 | 0.11 | 2.82 | 2.50 | 0.13 | 0 |
| 3.05 | 0 | 0.03 | 2.92 | 1.00 | 0.51 | 0 |
| 3.15 | 0 | 0.01 | 2.57 | 0.30 | 1.18 | 0 |
| 3.25 | 0 | 0 | 1.99 | 0.09 | 1.75 | 0.03 |
| 3.35 | 0 | 0 | 1.21 | 0.06 | 1.89 | 0.15 |
| 3.45 | 0.04 | 0 | 0.75 | 0.19 | 1.51 | 0.53 |
| 3.55 | 0.24 | 0 | 0.41 | 0.50 | 0.91 | 1.98 |
| 3.65 | 1.18 | 0 | 0.22 | 1.17 | 0.46 | 3.84 |
| 3.75 | 3.44 | 0 | 0.21 | 2.14 | 0.17 | 6.74 |
| 3.85 | 6.29 | 0 | 0.30 | 2.96 | 0.06 | 9.31 |
| 3.95 | 7.34 | 0.01 | 0.53 | 3.25 | 0.02 | 10.04 |
| 4.05 | 5.37 | 0.05 | 0.78 | 2.67 | 0 | 9.41 |
| 4.15 | 2.54 | 0.19 | 0.94 | 1.75 | 0 | 7.29 |
| 4.25 | 0.89 | 0.60 | 0.82 | 0.95 | 0 | 5.10 |
| 4.35 | 0.25 | 1.56 | 0.52 | 0.47 | 0 | 3.05 |
| 4.45 | 0.05 | 2.99 | 0.31 | 0.39 | 0.01 | 1.63 |
| 4.55 | 0.01 | 4.28 | 0.17 | 0.59 | 0.03 | 0.96 |
| 4.65 | 0 | 4.58 | 0.07 | 0.94 | 0.12 | 0.39 |
| 4.75 | 0 | 3.54 | 0.02 | 1.23 | 0.25 | 0.09 |
| 4.85 | 0 | 2.06 | 0.01 | 1.26 | 0.52 | 0.11 |
| 4.95 | 0 | 0.89 | 0 | 1.02 | 0.87 | 0.23 |
| 5.05 | 0.01 | 0.28 | 0 | 0.70 | 1.11 | 0.44 |
| 5.15 | 0.08 | 0.07 | 0.04 | 0.42 | 1.20 | 0.85 |
| 5.25 | 0.27 | 0.01 | 0.16 | 0.34 | 1.14 | 1.22 |
| 5.35 | 0.63 | 0 | 0.42 | 0.47 | 0.90 | 1.62 |
| 5.45 | 1.25 | 0.01 | 0.81 | 0.73 | 0.69 | 2.05 |
| 5.55 | 1.64 | 0.04 | 1.36 | 0.87 | 0.62 | 2.01 |
| 5.65 | 1.45 | 0.17 | 1.69 | 0.84 | 0.72 | 2.02 |
| 5.75 | 0.98 | 0.54 | 1.71 | 0.70 | 0.96 | 1.71 |
| 5.85 | 0.46 | 1.22 | 1.58 | 0.69 | 1.04 | 1.34 |
| 5.95 | 0.25 | 2.02 | 1.32 | 1.03 | 0.96 | 0.85 |

At 700 K:

| r (Å) | O–O | O–Na | O–Cs | Na–Na | Na–Cs | Cs–Cs |
| --- | --- | --- | --- | --- | --- | --- |
| 1.95 | 0 | 0.05 | 0 | 0 | 0 | 0 |
| 2.05 | 0 | 0.59 | 0 | 0 | 0 | 0 |
| 2.15 | 0 | 2.45 | 0 | 0 | 0 | 0 |
| 2.25 | 0 | 5.08 | 0 | 0.02 | 0 | 0 |
| 2.35 | 0 | 6.05 | 0.01 | 0.15 | 0 | 0 |
| 2.45 | 0 | 5.26 | 0.08 | 0.59 | 0 | 0 |
| 2.55 | 0 | 3.62 | 0.25 | 1.44 | 0 | 0 |
| 2.65 | 0 | 2.19 | 0.73 | 2.67 | 0 | 0 |
| 2.75 | 0 | 1.28 | 1.47 | 3.48 | 0.02 | 0 |
| 2.85 | 0 | 0.66 | 2.05 | 3.45 | 0.10 | 0 |
| 2.95 | 0 | 0.31 | 2.45 | 2.61 | 0.32 | 0 |
| 3.05 | 0 | 0.19 | 2.37 | 1.65 | 0.65 | 0 |
| 3.15 | 0 | 0.07 | 2.15 | 0.81 | 1.16 | 0 |
| 3.25 | 0.01 | 0.04 | 1.80 | 0.40 | 1.39 | 0.06 |
| 3.35 | 0.02 | 0.02 | 1.27 | 0.29 | 1.52 | 0.41 |
| 3.45 | 0.11 | 0.01 | 1.05 | 0.39 | 1.31 | 1.39 |
| 3.55 | 0.49 | 0 | 0.81 | 0.69 | 1.03 | 2.90 |
| 3.65 | 1.35 | 0 | 0.49 | 1.20 | 0.61 | 5.09 |
| 3.75 | 3.32 | 0.01 | 0.50 | 1.78 | 0.33 | 7.11 |
| 3.85 | 4.79 | 0.02 | 0.51 | 2.30 | 0.17 | 7.40 |
| 3.95 | 5.68 | 0.05 | 0.65 | 2.48 | 0.08 | 8.65 |
| 4.05 | 5.07 | 0.15 | 0.72 | 2.38 | 0.03 | 7.92 |
| 4.15 | 3.56 | 0.37 | 0.80 | 1.90 | 0.01 | 6.89 |
| 4.25 | 1.97 | 0.79 | 0.64 | 1.40 | 0.01 | 4.98 |
| 4.35 | 0.91 | 1.46 | 0.47 | 0.96 | 0.01 | 3.70 |
| 4.45 | 0.31 | 2.36 | 0.30 | 0.73 | 0.03 | 2.38 |
| 4.55 | 0.10 | 3.27 | 0.20 | 0.74 | 0.08 | 1.42 |
| 4.65 | 0.04 | 3.59 | 0.09 | 0.88 | 0.19 | 0.88 |
| 4.75 | 0.01 | 3.37 | 0.05 | 0.97 | 0.31 | 0.40 |
| 4.85 | 0.01 | 2.54 | 0.03 | 1.01 | 0.54 | 0.37 |
| 4.95 | 0.01 | 1.64 | 0.03 | 0.95 | 0.75 | 0.27 |
| 5.05 | 0.04 | 0.92 | 0.08 | 0.78 | 0.89 | 0.52 |
| 5.15 | 0.11 | 0.40 | 0.16 | 0.62 | 0.95 | 0.78 |
| 5.25 | 0.30 | 0.16 | 0.31 | 0.54 | 0.98 | 0.87 |
| 5.35 | 0.57 | 0.07 | 0.54 | 0.54 | 0.99 | 1.25 |
| 5.45 | 0.88 | 0.06 | 0.90 | 0.63 | 0.93 | 1.63 |
| 5.55 | 1.23 | 0.10 | 1.21 | 0.73 | 0.90 | 1.72 |
| 5.65 | 1.33 | 0.25 | 1.47 | 0.80 | 0.95 | 1.97 |
| 5.75 | 1.12 | 0.56 | 1.53 | 0.81 | 0.97 | 1.60 |
| 5.85 | 0.83 | 0.98 | 1.39 | 0.89 | 0.93 | 1.43 |
| 5.95 | 0.57 | 1.50 | 1.31 | 1.08 | 0.86 | 1.13 |

At 925 K:

| r (Å) | O–O | O–Na | O–Cs | Na–Na | Na–Cs | Cs–Cs |
| --- | --- | --- | --- | --- | --- | --- |
| 1.95 | 0 | 0.12 | 0 | 0 | 0 | 0 |
| 2.05 | 0 | 0.95 | 0 | 0 | 0 | 0 |
| 2.15 | 0 | 2.86 | 0 | 0.01 | 0 | 0 |
| 2.25 | 0 | 4.81 | 0.01 | 0.07 | 0 | 0 |
| 2.35 | 0 | 5.43 | 0.04 | 0.23 | 0 | 0 |
| 2.45 | 0 | 4.68 | 0.16 | 0.70 | 0 | 0 |
| 2.55 | 0 | 3.47 | 0.46 | 1.48 | 0 | 0 |
| 2.65 | 0 | 2.31 | 0.95 | 2.45 | 0.01 | 0 |
| 2.75 | 0 | 1.45 | 1.56 | 3.01 | 0.04 | 0 |
| 2.85 | 0 | 0.87 | 2.01 | 3.10 | 0.16 | 0 |
| 2.95 | 0 | 0.49 | 2.12 | 2.49 | 0.39 | 0 |
| 3.05 | 0 | 0.30 | 2.07 | 1.81 | 0.70 | 0 |
| 3.15 | 0 | 0.16 | 1.88 | 1.19 | 0.98 | 0.05 |
| 3.25 | 0.02 | 0.10 | 1.76 | 0.71 | 1.24 | 0.21 |
| 3.35 | 0.05 | 0.04 | 1.33 | 0.54 | 1.33 | 0.59 |
| 3.45 | 0.22 | 0.03 | 1.01 | 0.60 | 1.18 | 1.38 |
| 3.55 | 0.62 | 0.02 | 0.81 | 0.81 | 1.00 | 2.93 |
| 3.65 | 1.56 | 0.02 | 0.66 | 1.18 | 0.70 | 4.95 |
| 3.75 | 2.82 | 0.03 | 0.59 | 1.59 | 0.47 | 5.99 |
| 3.85 | 4.33 | 0.06 | 0.61 | 1.95 | 0.28 | 7.15 |
| 3.95 | 5.01 | 0.12 | 0.62 | 2.18 | 0.15 | 7.67 |
| 4.05 | 4.72 | 0.26 | 0.74 | 2.12 | 0.06 | 6.69 |
| 4.15 | 3.66 | 0.46 | 0.65 | 1.84 | 0.05 | 6.63 |
| 4.25 | 2.44 | 0.86 | 0.59 | 1.51 | 0.02 | 5.12 |
| 4.35 | 1.38 | 1.39 | 0.57 | 1.15 | 0.04 | 4.11 |
| 4.45 | 0.65 | 2.12 | 0.36 | 0.99 | 0.06 | 3.27 |
| 4.55 | 0.32 | 2.75 | 0.25 | 0.90 | 0.12 | 2.15 |
| 4.65 | 0.12 | 3.11 | 0.16 | 0.88 | 0.24 | 1.41 |
| 4.75 | 0.04 | 3.02 | 0.10 | 0.92 | 0.37 | 0.91 |
| 4.85 | 0.02 | 2.55 | 0.08 | 0.94 | 0.48 | 0.66 |
| 4.95 | 0.03 | 1.92 | 0.06 | 0.89 | 0.67 | 0.73 |
| 5.05 | 0.07 | 1.24 | 0.11 | 0.78 | 0.79 | 0.78 |
| 5.15 | 0.15 | 0.77 | 0.20 | 0.67 | 0.88 | 0.78 |
| 5.25 | 0.30 | 0.39 | 0.34 | 0.62 | 0.89 | 0.88 |
| 5.35 | 0.50 | 0.20 | 0.54 | 0.62 | 0.87 | 1.12 |
| 5.45 | 0.77 | 0.14 | 0.78 | 0.67 | 0.91 | 1.25 |
| 5.55 | 1.03 | 0.17 | 1.04 | 0.72 | 0.88 | 1.47 |
| 5.65 | 1.16 | 0.32 | 1.23 | 0.81 | 0.88 | 1.47 |
| 5.75 | 1.11 | 0.57 | 1.34 | 0.88 | 0.93 | 1.52 |
| 5.85 | 0.92 | 0.92 | 1.41 | 0.95 | 0.89 | 1.39 |
| 5.95 | 0.69 | 1.28 | 1.38 | 1.11 | 0.85 | 1.28 |

At 1125 K:

| r (Å) | O–O | O–Na | O–Cs | Na–Na | Na–Cs | Cs–Cs |
| --- | --- | --- | --- | --- | --- | --- |
| 1.85 | 0 | 0.02 | 0 | 0 | 0 | 0 |
| 1.95 | 0 | 0.26 | 0 | 0 | 0 | 0 |
| 2.05 | 0 | 1.32 | 0 | 0 | 0 | 0 |
| 2.15 | 0 | 3.18 | 0 | 0.03 | 0 | 0 |
| 2.25 | 0 | 4.60 | 0.01 | 0.09 | 0 | 0 |
| 2.35 | 0 | 4.90 | 0.09 | 0.32 | 0 | 0 |
| 2.45 | 0 | 4.25 | 0.30 | 0.86 | 0 | 0 |
| 2.55 | 0 | 3.21 | 0.75 | 1.42 | 0 | 0 |
| 2.65 | 0 | 2.30 | 1.10 | 2.13 | 0.02 | 0 |
| 2.75 | 0 | 1.53 | 1.65 | 2.55 | 0.10 | 0 |
| 2.85 | 0 | 1.07 | 1.74 | 2.71 | 0.19 | 0 |
| 2.95 | 0 | 0.70 | 1.91 | 2.45 | 0.34 | 0 |
| 3.05 | 0.01 | 0.48 | 1.96 | 2.01 | 0.62 | 0 |
| 3.15 | 0.01 | 0.30 | 1.65 | 1.48 | 0.88 | 0.07 |
| 3.25 | 0.04 | 0.20 | 1.40 | 1.10 | 1.06 | 0.23 |
| 3.35 | 0.11 | 0.13 | 1.23 | 0.92 | 1.16 | 0.74 |
| 3.45 | 0.34 | 0.10 | 1.07 | 0.87 | 1.11 | 1.50 |
| 3.55 | 0.78 | 0.07 | 0.88 | 0.98 | 0.93 | 2.75 |
| 3.65 | 1.60 | 0.07 | 0.77 | 1.21 | 0.76 | 3.98 |
| 3.75 | 2.61 | 0.09 | 0.71 | 1.44 | 0.55 | 5.17 |
| 3.85 | 3.63 | 0.13 | 0.61 | 1.66 | 0.43 | 6.15 |
| 3.95 | 4.30 | 0.21 | 0.63 | 1.77 | 0.25 | 6.09 |
| 4.05 | 4.19 | 0.35 | 0.54 | 1.81 | 0.19 | 6.07 |
| 4.15 | 3.68 | 0.59 | 0.63 | 1.71 | 0.11 | 5.85 |
| 4.25 | 2.85 | 0.90 | 0.54 | 1.54 | 0.09 | 5.38 |
| 4.35 | 1.88 | 1.32 | 0.53 | 1.35 | 0.11 | 4.36 |
| 4.45 | 1.16 | 1.80 | 0.42 | 1.17 | 0.09 | 3.87 |
| 4.55 | 0.66 | 2.27 | 0.38 | 1.10 | 0.17 | 2.87 |
| 4.65 | 0.34 | 2.53 | 0.29 | 0.96 | 0.26 | 2.48 |
| 4.75 | 0.15 | 2.66 | 0.24 | 0.95 | 0.36 | 1.68 |
| 4.85 | 0.10 | 2.49 | 0.16 | 0.91 | 0.48 | 1.53 |
| 4.95 | 0.07 | 2.03 | 0.17 | 0.82 | 0.60 | 1.13 |
| 5.05 | 0.08 | 1.58 | 0.18 | 0.79 | 0.65 | 1.09 |
| 5.15 | 0.18 | 1.12 | 0.25 | 0.75 | 0.73 | 1.05 |
| 5.25 | 0.30 | 0.77 | 0.28 | 0.69 | 0.75 | 1.16 |
| 5.35 | 0.47 | 0.48 | 0.46 | 0.71 | 0.80 | 1.20 |
| 5.45 | 0.64 | 0.34 | 0.67 | 0.75 | 0.80 | 1.10 |
| 5.55 | 0.85 | 0.32 | 0.82 | 0.78 | 0.79 | 1.39 |
| 5.65 | 0.97 | 0.41 | 0.96 | 0.85 | 0.78 | 1.22 |
| 5.75 | 1.00 | 0.60 | 1.20 | 0.90 | 0.81 | 1.33 |
| 5.85 | 0.90 | 0.81 | 1.27 | 1.01 | 0.83 | 1.20 |
| 5.95 | 0.76 | 1.05 | 1.26 | 1.13 | 0.85 | 1.15 |

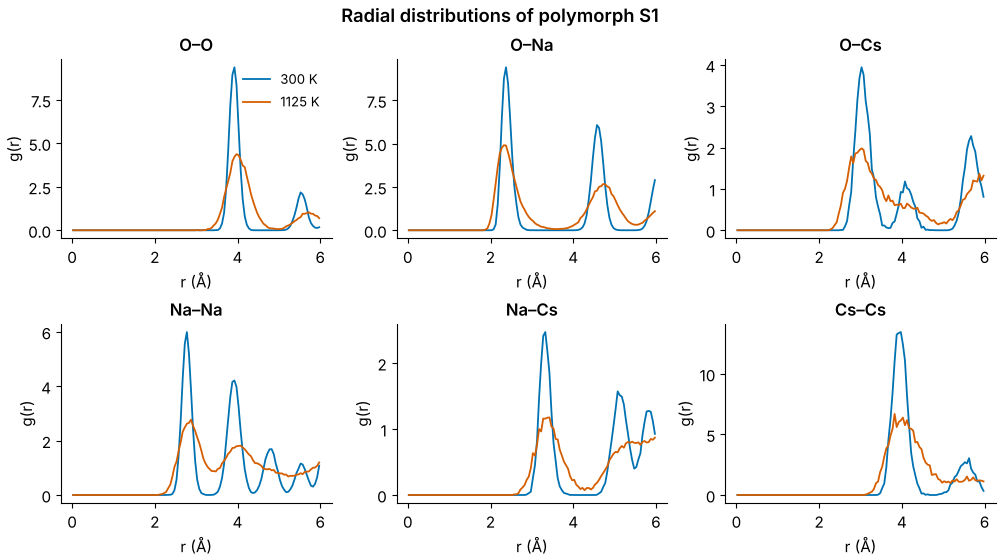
The radial distribution of each pair of elements in polymorph S1, at 300 and 1125 K.

The number of neighbours is the integral of 4πr²ρ g(r) out to the minimum after the first peak, on the finer steps. A peak under 0.8 doesn't count, and a pair is left out unless g(r), smoothed, then falls to under 1 and under 0.6 of the peak within the range gathered.

| T (K) | Pair | Peak (Å) | Height | Minimum (Å) | Of the second round the first | Of the first round the second |
| --- | --- | --- | --- | --- | --- | --- |
| 300 | O–O | 3.93 | 9.4 | 4.55 | 10.67 | 10.67 |
| 500 | O–O | 3.93 | 7.6 | 4.80 | 10.67 | 10.67 |
| 700 | O–O | 3.93 | 5.7 | 4.90 | 10.67 | 10.67 |
| 925 | O–O | 3.98 | 5.1 | 4.90 | 10.67 | 10.67 |
| 1125 | O–O | 3.98 | 4.4 | 5.00 | 10.69 | 10.69 |
| 300 | O–Na | 2.38 | 9.4 | 3.20 | 6.67 | 4.00 |
| 500 | O–Na | 2.38 | 7.6 | 3.45 | 6.67 | 4.00 |
| 700 | O–Na | 2.38 | 6.1 | 3.60 | 6.67 | 4.00 |
| 925 | O–Na | 2.38 | 5.6 | 3.60 | 6.66 | 4.00 |
| 1125 | O–Na | 2.33 | 4.9 | 3.60 | 6.64 | 3.99 |
| 300 | O–Cs | 3.03 | 3.9 | 3.70 | 1.33 | 4.00 |
| 500 | O–Cs | 3.08 | 2.9 | 3.75 | 1.34 | 4.01 |
| 700 | O–Cs | 2.93 | 2.6 | 4.90 | 2.00 | 6.00 |
| 925 | O–Cs | 2.98 | 2.2 | 4.95 | 2.00 | 6.01 |
| 1125 | O–Cs | 3.03 | 2.0 | 4.95 | 1.97 | 5.92 |
| 300 | Na–Na | 2.78 | 6.0 | 3.35 | 5.60 | 5.60 |
| 500 | Na–Na | 2.78 | 4.7 | 3.35 | 5.61 | 5.61 |
| 700 | Na–Na | 2.78 | 3.6 | 3.40 | 5.69 | 5.69 |
| 925 | Na–Na | 2.83 | 3.1 | 3.40 | 5.74 | 5.74 |
| 1125 | Na–Na | 2.88 | 2.8 | 3.45 | 5.93 | 5.93 |
| 300 | Na–Cs | 3.33 | 2.5 | 4.15 | 0.80 | 4.00 |
| 500 | Na–Cs | 3.33 | 1.9 | 4.35 | 0.80 | 4.00 |
| 700 | Na–Cs | 3.33 | 1.5 | 4.25 | 0.80 | 4.00 |
| 925 | Na–Cs | 3.33 | 1.4 | 4.30 | 0.80 | 4.00 |
| 1125 | Na–Cs | 3.43 | 1.2 | 4.30 | 0.80 | 3.98 |
| 300 | Cs–Cs | 3.98 | 13.4 | 4.80 | 8.00 | 8.00 |
| 500 | Cs–Cs | 3.93 | 10.3 | 4.85 | 8.01 | 8.01 |
| 700 | Cs–Cs | 3.93 | 8.7 | 4.95 | 8.07 | 8.07 |
| 925 | Cs–Cs | 3.98 | 7.7 | 4.90 | 8.01 | 8.01 |

### Vibrational spectra

Each element's spectrum is the power of the Fourier transform of its velocities, in overlapping windows of 4 ps, with the frequencies corrected for the time step. For comparison the 864 harmonic modes of the same box were found at 0 K by finite displacements, up to 13.5 THz, and none is imaginary beyond 0.3i THz. The difference between the two is from expansion and anharmonic motion.

The spectrum of O in 1/THz, smoothed by a Gaussian of σ = 0.15 THz, up to 15.4 THz and without the empty rows:

| THz | Harmonic | 300 K | 500 K | 700 K | 925 K | 1125 K |
| --- | --- | --- | --- | --- | --- | --- |
| 0.12 | 0.003 | 0.000 | 0.000 | 0.000 | 0.000 | 0.000 |
| 0.38 | 0.000 | 0.000 | 0.000 | 0.000 | 0.000 | 0.001 |
| 0.62 | 0.000 | 0.001 | 0.001 | 0.001 | 0.002 | 0.003 |
| 0.88 | 0.001 | 0.003 | 0.004 | 0.004 | 0.005 | 0.006 |
| 1.12 | 0.004 | 0.006 | 0.005 | 0.007 | 0.007 | 0.009 |
| 1.38 | 0.004 | 0.007 | 0.006 | 0.009 | 0.009 | 0.011 |
| 1.62 | 0.009 | 0.008 | 0.007 | 0.010 | 0.010 | 0.014 |
| 1.88 | 0.006 | 0.006 | 0.008 | 0.010 | 0.012 | 0.018 |
| 2.12 | 0.003 | 0.008 | 0.011 | 0.012 | 0.017 | 0.026 |
| 2.38 | 0.009 | 0.013 | 0.017 | 0.020 | 0.024 | 0.032 |
| 2.62 | 0.013 | 0.024 | 0.026 | 0.027 | 0.028 | 0.034 |
| 2.88 | 0.032 | 0.030 | 0.030 | 0.027 | 0.029 | 0.035 |
| 3.12 | 0.024 | 0.028 | 0.029 | 0.027 | 0.030 | 0.038 |
| 3.38 | 0.031 | 0.025 | 0.027 | 0.029 | 0.031 | 0.041 |
| 3.62 | 0.021 | 0.024 | 0.025 | 0.032 | 0.036 | 0.047 |
| 3.88 | 0.017 | 0.028 | 0.030 | 0.037 | 0.044 | 0.054 |
| 4.12 | 0.032 | 0.037 | 0.038 | 0.042 | 0.049 | 0.061 |
| 4.38 | 0.048 | 0.038 | 0.040 | 0.047 | 0.057 | 0.069 |
| 4.62 | 0.034 | 0.035 | 0.043 | 0.058 | 0.069 | 0.077 |
| 4.88 | 0.021 | 0.044 | 0.049 | 0.066 | 0.076 | 0.079 |
| 5.12 | 0.053 | 0.052 | 0.050 | 0.068 | 0.079 | 0.083 |
| 5.38 | 0.035 | 0.048 | 0.057 | 0.075 | 0.086 | 0.089 |
| 5.62 | 0.026 | 0.054 | 0.073 | 0.085 | 0.095 | 0.096 |
| 5.88 | 0.060 | 0.058 | 0.082 | 0.094 | 0.102 | 0.104 |
| 6.12 | 0.042 | 0.068 | 0.091 | 0.107 | 0.111 | 0.113 |
| 6.38 | 0.052 | 0.091 | 0.107 | 0.117 | 0.117 | 0.121 |
| 6.62 | 0.095 | 0.108 | 0.114 | 0.121 | 0.120 | 0.123 |
| 6.88 | 0.119 | 0.110 | 0.117 | 0.125 | 0.124 | 0.122 |
| 7.12 | 0.079 | 0.117 | 0.127 | 0.133 | 0.128 | 0.124 |
| 7.38 | 0.056 | 0.132 | 0.142 | 0.142 | 0.136 | 0.128 |
| 7.62 | 0.114 | 0.147 | 0.154 | 0.148 | 0.139 | 0.129 |
| 7.88 | 0.187 | 0.160 | 0.163 | 0.149 | 0.136 | 0.124 |
| 8.12 | 0.134 | 0.178 | 0.173 | 0.150 | 0.137 | 0.119 |
| 8.38 | 0.139 | 0.209 | 0.181 | 0.149 | 0.137 | 0.117 |
| 8.62 | 0.171 | 0.235 | 0.180 | 0.143 | 0.129 | 0.115 |
| 8.88 | 0.369 | 0.222 | 0.169 | 0.136 | 0.122 | 0.110 |
| 9.12 | 0.396 | 0.180 | 0.151 | 0.128 | 0.119 | 0.105 |
| 9.38 | 0.235 | 0.145 | 0.130 | 0.117 | 0.115 | 0.101 |
| 9.62 | 0.148 | 0.122 | 0.114 | 0.110 | 0.109 | 0.102 |
| 9.88 | 0.136 | 0.107 | 0.105 | 0.106 | 0.103 | 0.102 |
| 10.12 | 0.063 | 0.098 | 0.100 | 0.101 | 0.099 | 0.102 |
| 10.38 | 0.081 | 0.089 | 0.097 | 0.099 | 0.099 | 0.102 |
| 10.62 | 0.099 | 0.085 | 0.096 | 0.098 | 0.099 | 0.097 |
| 10.88 | 0.083 | 0.090 | 0.099 | 0.096 | 0.098 | 0.090 |
| 11.12 | 0.079 | 0.101 | 0.102 | 0.095 | 0.092 | 0.084 |
| 11.38 | 0.115 | 0.106 | 0.097 | 0.090 | 0.082 | 0.080 |
| 11.62 | 0.120 | 0.093 | 0.086 | 0.079 | 0.073 | 0.073 |
| 11.88 | 0.120 | 0.078 | 0.074 | 0.069 | 0.065 | 0.064 |
| 12.12 | 0.065 | 0.067 | 0.064 | 0.061 | 0.056 | 0.055 |
| 12.38 | 0.056 | 0.056 | 0.055 | 0.053 | 0.048 | 0.047 |
| 12.62 | 0.043 | 0.046 | 0.046 | 0.046 | 0.041 | 0.040 |
| 12.88 | 0.047 | 0.039 | 0.038 | 0.038 | 0.034 | 0.034 |
| 13.12 | 0.045 | 0.030 | 0.028 | 0.029 | 0.028 | 0.028 |
| 13.38 | 0.013 | 0.022 | 0.021 | 0.023 | 0.023 | 0.023 |
| 13.62 | 0.005 | 0.015 | 0.016 | 0.018 | 0.020 | 0.020 |
| 13.88 | 0.000 | 0.010 | 0.012 | 0.015 | 0.017 | 0.017 |
| 14.12 | 0.000 | 0.008 | 0.010 | 0.012 | 0.015 | 0.015 |
| 14.38 | 0.000 | 0.007 | 0.009 | 0.011 | 0.013 | 0.013 |
| 14.62 | 0.000 | 0.006 | 0.008 | 0.009 | 0.011 | 0.012 |
| 14.88 | 0.000 | 0.005 | 0.007 | 0.008 | 0.009 | 0.011 |
| 15.12 | 0.000 | 0.004 | 0.006 | 0.008 | 0.008 | 0.010 |
| 15.38 | 0.000 | 0.004 | 0.005 | 0.007 | 0.008 | 0.009 |

The spectrum of Na in 1/THz, smoothed by a Gaussian of σ = 0.15 THz, up to 15.4 THz and without the empty rows:

| THz | Harmonic | 300 K | 500 K | 700 K | 925 K | 1125 K |
| --- | --- | --- | --- | --- | --- | --- |
| 0.12 | 0.005 | 0.000 | 0.000 | 0.000 | 0.001 | 0.001 |
| 0.38 | 0.000 | 0.000 | 0.000 | 0.001 | 0.001 | 0.003 |
| 0.62 | 0.000 | 0.001 | 0.002 | 0.003 | 0.005 | 0.009 |
| 0.88 | 0.002 | 0.005 | 0.006 | 0.009 | 0.011 | 0.017 |
| 1.12 | 0.007 | 0.009 | 0.009 | 0.015 | 0.017 | 0.027 |
| 1.38 | 0.006 | 0.013 | 0.012 | 0.020 | 0.025 | 0.039 |
| 1.62 | 0.014 | 0.015 | 0.016 | 0.027 | 0.033 | 0.054 |
| 1.88 | 0.011 | 0.013 | 0.018 | 0.032 | 0.044 | 0.071 |
| 2.12 | 0.007 | 0.016 | 0.026 | 0.045 | 0.065 | 0.091 |
| 2.38 | 0.013 | 0.028 | 0.045 | 0.072 | 0.090 | 0.110 |
| 2.62 | 0.023 | 0.056 | 0.076 | 0.097 | 0.108 | 0.119 |
| 2.88 | 0.060 | 0.084 | 0.102 | 0.109 | 0.120 | 0.123 |
| 3.12 | 0.059 | 0.105 | 0.119 | 0.120 | 0.125 | 0.124 |
| 3.38 | 0.100 | 0.122 | 0.130 | 0.130 | 0.124 | 0.124 |
| 3.62 | 0.121 | 0.132 | 0.137 | 0.137 | 0.129 | 0.126 |
| 3.88 | 0.139 | 0.150 | 0.152 | 0.139 | 0.131 | 0.126 |
| 4.12 | 0.164 | 0.166 | 0.154 | 0.133 | 0.125 | 0.128 |
| 4.38 | 0.239 | 0.155 | 0.137 | 0.124 | 0.123 | 0.133 |
| 4.62 | 0.155 | 0.129 | 0.125 | 0.122 | 0.129 | 0.134 |
| 4.88 | 0.111 | 0.119 | 0.118 | 0.122 | 0.132 | 0.133 |
| 5.12 | 0.141 | 0.111 | 0.110 | 0.123 | 0.132 | 0.137 |
| 5.38 | 0.085 | 0.100 | 0.116 | 0.136 | 0.138 | 0.140 |
| 5.62 | 0.061 | 0.111 | 0.139 | 0.148 | 0.144 | 0.139 |
| 5.88 | 0.141 | 0.130 | 0.152 | 0.150 | 0.148 | 0.141 |
| 6.12 | 0.122 | 0.143 | 0.151 | 0.154 | 0.153 | 0.146 |
| 6.38 | 0.162 | 0.153 | 0.153 | 0.158 | 0.159 | 0.151 |
| 6.62 | 0.156 | 0.162 | 0.164 | 0.164 | 0.162 | 0.149 |
| 6.88 | 0.166 | 0.178 | 0.175 | 0.169 | 0.163 | 0.141 |
| 7.12 | 0.166 | 0.184 | 0.180 | 0.176 | 0.162 | 0.134 |
| 7.38 | 0.151 | 0.188 | 0.185 | 0.175 | 0.151 | 0.126 |
| 7.62 | 0.169 | 0.202 | 0.185 | 0.154 | 0.131 | 0.115 |
| 7.88 | 0.243 | 0.196 | 0.162 | 0.126 | 0.111 | 0.101 |
| 8.12 | 0.230 | 0.159 | 0.127 | 0.106 | 0.097 | 0.086 |
| 8.38 | 0.153 | 0.123 | 0.102 | 0.087 | 0.082 | 0.071 |
| 8.62 | 0.111 | 0.108 | 0.083 | 0.070 | 0.065 | 0.060 |
| 8.88 | 0.139 | 0.085 | 0.065 | 0.057 | 0.054 | 0.052 |
| 9.12 | 0.119 | 0.056 | 0.050 | 0.046 | 0.046 | 0.044 |
| 9.38 | 0.067 | 0.040 | 0.038 | 0.037 | 0.037 | 0.037 |
| 9.62 | 0.033 | 0.030 | 0.029 | 0.031 | 0.032 | 0.032 |
| 9.88 | 0.017 | 0.022 | 0.024 | 0.026 | 0.028 | 0.029 |
| 10.12 | 0.004 | 0.018 | 0.021 | 0.023 | 0.025 | 0.026 |
| 10.38 | 0.010 | 0.015 | 0.018 | 0.021 | 0.023 | 0.024 |
| 10.62 | 0.010 | 0.013 | 0.017 | 0.019 | 0.021 | 0.022 |
| 10.88 | 0.007 | 0.014 | 0.017 | 0.018 | 0.020 | 0.020 |
| 11.12 | 0.006 | 0.016 | 0.017 | 0.018 | 0.018 | 0.018 |
| 11.38 | 0.012 | 0.016 | 0.016 | 0.017 | 0.016 | 0.016 |
| 11.62 | 0.017 | 0.014 | 0.014 | 0.015 | 0.015 | 0.015 |
| 11.88 | 0.014 | 0.012 | 0.013 | 0.013 | 0.013 | 0.014 |
| 12.12 | 0.008 | 0.011 | 0.011 | 0.012 | 0.012 | 0.012 |
| 12.38 | 0.010 | 0.010 | 0.010 | 0.011 | 0.011 | 0.011 |
| 12.62 | 0.007 | 0.008 | 0.009 | 0.010 | 0.009 | 0.010 |
| 12.88 | 0.009 | 0.007 | 0.008 | 0.008 | 0.008 | 0.008 |
| 13.12 | 0.009 | 0.006 | 0.006 | 0.007 | 0.007 | 0.007 |
| 13.38 | 0.003 | 0.005 | 0.005 | 0.006 | 0.006 | 0.006 |
| 13.62 | 0.001 | 0.003 | 0.004 | 0.005 | 0.005 | 0.005 |
| 13.88 | 0.000 | 0.002 | 0.003 | 0.004 | 0.005 | 0.005 |
| 14.12 | 0.000 | 0.002 | 0.003 | 0.003 | 0.004 | 0.004 |
| 14.38 | 0.000 | 0.002 | 0.002 | 0.003 | 0.004 | 0.004 |
| 14.62 | 0.000 | 0.002 | 0.002 | 0.003 | 0.003 | 0.004 |
| 14.88 | 0.000 | 0.001 | 0.002 | 0.003 | 0.003 | 0.003 |
| 15.12 | 0.000 | 0.001 | 0.002 | 0.002 | 0.003 | 0.003 |
| 15.38 | 0.000 | 0.001 | 0.002 | 0.002 | 0.002 | 0.003 |

The spectrum of Cs in 1/THz, smoothed by a Gaussian of σ = 0.15 THz, up to 15.4 THz and without the empty rows:

| THz | Harmonic | 300 K | 500 K | 700 K | 925 K | 1125 K |
| --- | --- | --- | --- | --- | --- | --- |
| 0.12 | 0.029 | 0.002 | 0.003 | 0.004 | 0.006 | 0.011 |
| 0.38 | 0.008 | 0.023 | 0.030 | 0.023 | 0.034 | 0.067 |
| 0.62 | 0.114 | 0.099 | 0.123 | 0.089 | 0.124 | 0.191 |
| 0.88 | 0.214 | 0.192 | 0.238 | 0.207 | 0.261 | 0.325 |
| 1.12 | 0.229 | 0.291 | 0.345 | 0.393 | 0.452 | 0.486 |
| 1.38 | 0.469 | 0.537 | 0.518 | 0.631 | 0.658 | 0.634 |
| 1.62 | 0.700 | 0.680 | 0.627 | 0.727 | 0.689 | 0.618 |
| 1.88 | 0.635 | 0.582 | 0.615 | 0.580 | 0.543 | 0.486 |
| 2.12 | 0.505 | 0.530 | 0.568 | 0.419 | 0.385 | 0.342 |
| 2.38 | 0.518 | 0.459 | 0.388 | 0.310 | 0.245 | 0.216 |
| 2.62 | 0.309 | 0.249 | 0.169 | 0.177 | 0.138 | 0.135 |
| 2.88 | 0.048 | 0.077 | 0.069 | 0.092 | 0.091 | 0.091 |
| 3.12 | 0.006 | 0.037 | 0.049 | 0.061 | 0.066 | 0.066 |
| 3.38 | 0.020 | 0.031 | 0.040 | 0.044 | 0.047 | 0.052 |
| 3.62 | 0.016 | 0.024 | 0.029 | 0.033 | 0.037 | 0.042 |
| 3.88 | 0.010 | 0.022 | 0.024 | 0.027 | 0.032 | 0.032 |
| 4.12 | 0.025 | 0.023 | 0.022 | 0.023 | 0.025 | 0.026 |
| 4.38 | 0.018 | 0.018 | 0.018 | 0.019 | 0.021 | 0.023 |
| 4.62 | 0.008 | 0.014 | 0.015 | 0.018 | 0.019 | 0.019 |
| 4.88 | 0.010 | 0.015 | 0.014 | 0.016 | 0.016 | 0.016 |
| 5.12 | 0.017 | 0.014 | 0.011 | 0.013 | 0.013 | 0.014 |
| 5.38 | 0.010 | 0.011 | 0.010 | 0.012 | 0.012 | 0.013 |
| 5.62 | 0.007 | 0.009 | 0.010 | 0.011 | 0.011 | 0.011 |
| 5.88 | 0.009 | 0.007 | 0.009 | 0.009 | 0.009 | 0.010 |
| 6.12 | 0.005 | 0.006 | 0.007 | 0.007 | 0.007 | 0.008 |
| 6.38 | 0.003 | 0.005 | 0.005 | 0.006 | 0.006 | 0.008 |
| 6.62 | 0.003 | 0.004 | 0.005 | 0.006 | 0.006 | 0.007 |
| 6.88 | 0.004 | 0.004 | 0.004 | 0.005 | 0.005 | 0.005 |
| 7.12 | 0.004 | 0.004 | 0.004 | 0.005 | 0.004 | 0.004 |
| 7.38 | 0.003 | 0.004 | 0.003 | 0.004 | 0.004 | 0.004 |
| 7.62 | 0.002 | 0.003 | 0.003 | 0.003 | 0.003 | 0.003 |
| 7.88 | 0.003 | 0.003 | 0.002 | 0.003 | 0.003 | 0.003 |
| 8.12 | 0.002 | 0.002 | 0.002 | 0.002 | 0.002 | 0.002 |
| 8.38 | 0.001 | 0.002 | 0.002 | 0.002 | 0.002 | 0.002 |
| 8.62 | 0.001 | 0.002 | 0.001 | 0.002 | 0.002 | 0.002 |
| 8.88 | 0.001 | 0.001 | 0.001 | 0.001 | 0.001 | 0.002 |
| 9.12 | 0.001 | 0.001 | 0.001 | 0.001 | 0.001 | 0.001 |
| 9.38 | 0.001 | 0.001 | 0.001 | 0.001 | 0.001 | 0.001 |
| 9.62 | 0.001 | 0.001 | 0.001 | 0.001 | 0.001 | 0.001 |
| 9.88 | 0.001 | 0.001 | 0.001 | 0.001 | 0.001 | 0.001 |
| 10.12 | 0.000 | 0.001 | 0.001 | 0.001 | 0.001 | 0.001 |
| 10.38 | 0.000 | 0.001 | 0.001 | 0.001 | 0.001 | 0.001 |
| 10.62 | 0.001 | 0.001 | 0.001 | 0.001 | 0.001 | 0.001 |
| 10.88 | 0.000 | 0.001 | 0.001 | 0.001 | 0.001 | 0.001 |
| 11.12 | 0.001 | 0.001 | 0.000 | 0.001 | 0.001 | 0.001 |
| 11.38 | 0.001 | 0.000 | 0.000 | 0.000 | 0.001 | 0.001 |
| 11.62 | 0.000 | 0.000 | 0.000 | 0.000 | 0.000 | 0.001 |

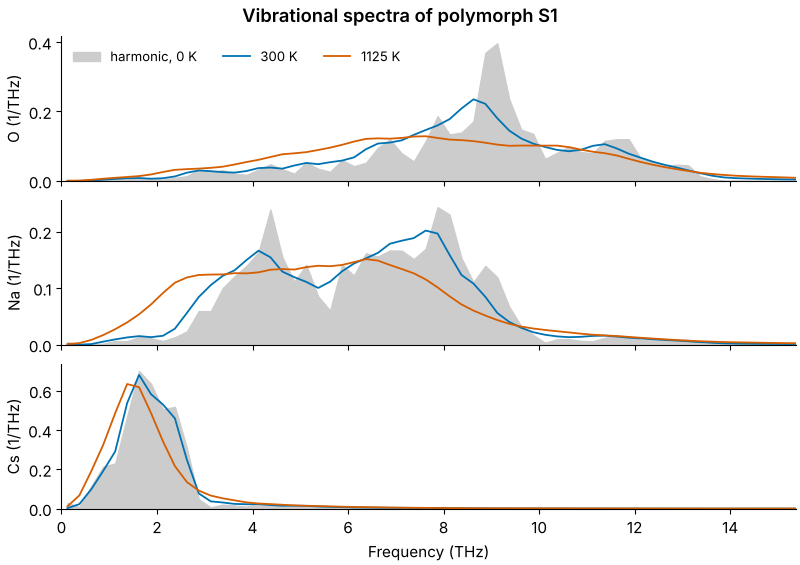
Each element's vibrational spectrum in polymorph S1, from its velocities at 300 and 1125 K, over the harmonic spectrum of the same box at 0 K (grey). Each curve has an area of 1.

Each element's mean frequency is the first moment of its spectrum before smoothing, from 0.2 THz to a quarter above the highest harmonic mode. Broad tails count in it, so it can rise while the peaks fall. The table has it in THz, with the error from the scatter between parts of the run, and its change from the harmonic one.

| Element | Harmonic | 300 K | 500 K | 700 K | 925 K | 1125 K |
| --- | --- | --- | --- | --- | --- | --- |
| O | 8.74 | 8.55 ± 0.01 (−2.1%) | 8.45 ± 0.02 (−3.3%) | 8.31 ± 0.01 (−4.9%) | 8.19 ± 0.03 (−6.3%) | 8.02 ± 0.01 (−8.2%) |
| Na | 6.42 | 6.25 ± 0.01 (−2.5%) | 6.12 ± 0.02 (−4.6%) | 5.99 ± 0.01 (−6.6%) | 5.88 ± 0.02 (−8.3%) | 5.69 ± 0.01 (−11.3%) |
| Cs | 1.93 | 1.98 ± 0.02 (+2.2%) | 1.94 ± 0.01 (+0.2%) | 1.94 ± 0.01 (+0.6%) | 1.90 ± 0.01 (−1.9%) | 1.86 ± 0.01 (−3.8%) |

In the heating the potential warned, for 2% of the configurations, that two atoms were unusually close.

In the runs beside the melt the potential warned, for 7% of the configurations, that two atoms were unusually close.

## Ion migration in CsNa5O3, polymorph S1

Barriers to a vacancy's hops by the climbing-image nudged elastic band, and its diffusion by molecular dynamics, in a learned interatomic potential that is given the cell's charge. It asks whether any ion moves easily enough to conduct. Only single vacancies are followed. Interstitials, the cost of making a vacancy, its trapping by dopants, grain boundaries and electronic conduction are left out, and the nuclei are classical. Runs with vacancies were made only for Na, which needn't be the most mobile ion. One hop of Na was checked in DFT.

### The cell

The hops below are between the numbered atoms of the cell as the potential relaxed it.

Relaxed again in the learned potential, the cell has 18 atoms, with a = 3.890, b = 3.890 and c = 19.100 Å, α = 90.0°, β = 90.0° and γ = 90.0°. Its volume is 16.060 Å³ per atom, 1.3% more than in r²SCAN+rVV10. This is the smallest cell with its shortest edges, and all directions below refer to it.

(This table is printed above, under “Molecular dynamics of CsNa5O3, polymorph S1”.)

### Hops of an Na vacancy

Taking out one Na ion leaves a cell of charge -1, by the nominal charges, and that was given to the potential. The box was 3×3×1 cells, with 162 sites and a width of 11.7 Å. All energies are differences at one charge. In P4/nmm the cell's 10 Na sites are of 3 kinds, with 28 distinct hops of up to 6.5 Å. All were calculated. A longer hop, or a way through another element's sites, can be easier, so the barriers below are upper bounds in that respect.

For each hop both ends were relaxed, and a band of seven images between them was relaxed with its highest image climbing to the saddle, until no nudged force was over 0.03 eV/Å. Each band follows, with the moving ion's fractional coordinates. Energies are measured from the lowest point of all the bands, which is the vacancy's lowest form and can lie between two sites. A band can settle on a ridge or fail to converge, so those that failed, and those within 0.25 eV of the highest crossing, were tried twice more from other starts. The lowest is kept.

Hop 1 takes the ion from the site of atom 12 in cell [0 0 0] to that of atom 7. At the highest image its neighbours are O at 2.14, O at 2.14, Na at 2.97, Na at 2.97, Na at 2.98, Na at 2.98 Å. The tries that converged had saddles at 0.305, 0.306 and 0.305 eV.

| Path (Å) | x | y | z | Energy (eV) |
| --- | --- | --- | --- | --- |
| 0.00 | 0.000 | 0.000 | 0.729 | 0.002 |
| 0.29 | 0.002 | -0.001 | 0.739 | 0.027 |
| 0.57 | 0.002 | -0.001 | 0.751 | 0.108 |
| 0.83 | 0.002 | -0.001 | 0.764 | 0.197 |
| 1.10 | 0.003 | -0.001 | 0.776 | 0.267 |
| 1.36 | 0.003 | -0.001 | 0.788 | 0.305 |
| 1.74 | 0.002 | -0.001 | 0.806 | 0.264 |
| 2.13 | 0.002 | -0.001 | 0.824 | 0.172 |
| 2.53 | -0.001 | -0.001 | 0.840 | 0.127 |

Hop 2 takes the ion from the site of atom 9 in cell [0 0 1] to that of atom 7. At the highest image its neighbours are O at 2.15, O at 2.15, Na at 2.99, Na at 2.99, Na at 3.00, Na at 3.00 Å. The tries that converged had saddles at 0.231, 0.231 and 0.231 eV.

| Path (Å) | x | y | z | Energy (eV) |
| --- | --- | --- | --- | --- |
| 0.00 | 0.000 | 0.001 | 0.985 | 0.002 |
| 0.33 | -0.001 | -0.001 | 0.973 | 0.030 |
| 0.67 | -0.001 | -0.001 | 0.958 | 0.116 |
| 1.01 | -0.001 | -0.001 | 0.942 | 0.197 |
| 1.34 | -0.001 | -0.001 | 0.926 | 0.231 |
| 1.66 | -0.001 | -0.001 | 0.911 | 0.196 |
| 1.98 | -0.001 | -0.001 | 0.896 | 0.132 |
| 2.30 | -0.001 | -0.001 | 0.882 | 0.061 |
| 2.61 | -0.001 | 0.000 | 0.871 | 0.040 |

Hop 3 takes the ion from the site of atom 11 in cell [0 0 0] to that of atom 7. At the highest image its neighbours are O at 2.16, O at 2.16, Na at 2.96, Na at 2.98, Na at 2.99, Na at 3.00 Å. The tries that converged had saddles at 0.240, 0.239 and 0.239 eV.

| Path (Å) | x | y | z | Energy (eV) |
| --- | --- | --- | --- | --- |
| 0.00 | 0.448 | 0.448 | 0.856 | 0.002 |
| 0.31 | 0.409 | 0.408 | 0.856 | 0.029 |
| 0.63 | 0.361 | 0.359 | 0.855 | 0.109 |
| 0.95 | 0.310 | 0.307 | 0.855 | 0.191 |
| 1.28 | 0.256 | 0.253 | 0.855 | 0.239 |
| 1.60 | 0.203 | 0.200 | 0.855 | 0.203 |
| 1.93 | 0.149 | 0.147 | 0.855 | 0.123 |
| 2.27 | 0.096 | 0.095 | 0.856 | 0.035 |
| 2.61 | 0.051 | 0.053 | 0.856 | 0.002 |

Hop 4 takes the ion from the site of atom 10 in cell [0 0 0] to that of atom 9. At the highest image its neighbours are O at 2.16, O at 2.16, Na at 2.99, Na at 2.99, Na at 3.00, Na at 3.00 Å. The tries that converged had saddles at 0.276, 0.275 and 0.276 eV.

| Path (Å) | x | y | z | Energy (eV) |
| --- | --- | --- | --- | --- |
| 0.00 | 0.447 | 0.449 | 0.000 | 0.040 |
| 0.28 | 0.413 | 0.414 | 0.000 | 0.061 |
| 0.55 | 0.373 | 0.374 | 0.000 | 0.125 |
| 0.80 | 0.333 | 0.334 | 0.000 | 0.192 |
| 1.04 | 0.294 | 0.295 | 0.000 | 0.244 |
| 1.29 | 0.254 | 0.255 | 0.000 | 0.275 |
| 1.72 | 0.183 | 0.185 | 0.000 | 0.217 |
| 2.16 | 0.114 | 0.115 | 0.000 | 0.103 |
| 2.60 | 0.052 | 0.052 | 0.000 | 0.040 |

Hop 5 takes the ion from the site of atom 13 in cell [0 0 0] to that of atom 12. At the highest image its neighbours are O at 2.19, O at 2.19, Na at 2.94, Na at 2.94, Na at 2.96, Na at 2.96 Å. The tries that converged had saddles at 0.379, 0.373 and 0.375 eV.

| Path (Å) | x | y | z | Energy (eV) |
| --- | --- | --- | --- | --- |
| 0.00 | 0.462 | 0.449 | 0.713 | 0.126 |
| 0.39 | 0.434 | 0.405 | 0.713 | 0.150 |
| 0.76 | 0.390 | 0.340 | 0.714 | 0.238 |
| 1.12 | 0.336 | 0.278 | 0.714 | 0.333 |
| 1.47 | 0.279 | 0.219 | 0.715 | 0.373 |
| 1.85 | 0.213 | 0.157 | 0.714 | 0.323 |
| 2.22 | 0.149 | 0.103 | 0.714 | 0.223 |
| 2.58 | 0.089 | 0.061 | 0.713 | 0.145 |
| 2.91 | 0.051 | 0.037 | 0.713 | 0.126 |

Hop 6 takes the ion from the site of atom 13 in cell [0 0 0] to that of atom 7. At the highest image its neighbours are O at 2.24, Na at 2.31, Na at 2.33, Na at 2.69, O at 2.73, Na at 2.73 Å.

| Path (Å) | x | y | z | Energy (eV) |
| --- | --- | --- | --- | --- |
| 0.00 | 0.499 | 0.508 | 0.713 | 0.002 |
| 0.65 | 0.491 | 0.413 | 0.725 | 0.198 |
| 1.31 | 0.477 | 0.298 | 0.743 | 0.656 |
| 1.98 | 0.446 | 0.183 | 0.764 | 1.139 |
| 2.67 | 0.384 | 0.088 | 0.785 | 1.384 |
| 3.29 | 0.299 | 0.041 | 0.806 | 1.186 |
| 3.93 | 0.194 | 0.018 | 0.825 | 0.761 |
| 4.57 | 0.083 | 0.009 | 0.843 | 0.323 |
| 5.24 | -0.006 | 0.005 | 0.857 | 0.127 |

Hop 7 takes the ion from the site of atom 10 in cell [0 0 1] to that of atom 7. At the highest image its neighbours are O at 2.24, Na at 2.31, Na at 2.32, Na at 2.70, Na at 2.73, O at 2.76 Å.

| Path (Å) | x | y | z | Energy (eV) |
| --- | --- | --- | --- | --- |
| 0.00 | 0.508 | 0.495 | 1.000 | 0.002 |
| 0.64 | 0.421 | 0.492 | 0.988 | 0.177 |
| 1.29 | 0.311 | 0.482 | 0.971 | 0.616 |
| 1.95 | 0.199 | 0.457 | 0.951 | 1.080 |
| 2.62 | 0.104 | 0.404 | 0.929 | 1.331 |
| 3.27 | 0.048 | 0.316 | 0.908 | 1.136 |
| 3.94 | 0.021 | 0.204 | 0.888 | 0.698 |
| 4.61 | 0.009 | 0.087 | 0.869 | 0.239 |
| 5.30 | 0.003 | -0.006 | 0.856 | 0.040 |

Hop 8 takes the ion from the site of atom 7 in cell [−1 0 0] to that of atom 7. At the highest image its neighbours are O at 2.25, Na at 2.32, Na at 2.32, Na at 2.67, Na at 2.70, O at 2.77 Å.

| Path (Å) | x | y | z | Energy (eV) |
| --- | --- | --- | --- | --- |
| 0.00 | -1.002 | 0.001 | 0.858 | 0.002 |
| 0.67 | -0.905 | 0.000 | 0.845 | 0.225 |
| 1.35 | -0.778 | 0.000 | 0.829 | 0.705 |
| 2.02 | -0.639 | 0.000 | 0.816 | 1.162 |
| 2.67 | -0.494 | 0.000 | 0.811 | 1.356 |
| 3.34 | -0.347 | 0.000 | 0.817 | 1.123 |
| 3.99 | -0.211 | 0.000 | 0.830 | 0.665 |
| 4.65 | -0.089 | 0.000 | 0.845 | 0.204 |
| 5.31 | 0.003 | 0.000 | 0.858 | 0.002 |

Hop 9 takes the ion from the site of atom 7 in cell [0 −1 0] to that of atom 7. At the highest image its neighbours are O at 2.23, Na at 2.31, Na at 2.31, Na at 2.72, Na at 2.74, O at 2.76 Å.

| Path (Å) | x | y | z | Energy (eV) |
| --- | --- | --- | --- | --- |
| 0.00 | -0.001 | -1.002 | 0.854 | 0.002 |
| 0.66 | 0.000 | -0.907 | 0.866 | 0.216 |
| 1.33 | 0.000 | -0.782 | 0.881 | 0.695 |
| 2.00 | 0.000 | -0.642 | 0.893 | 1.178 |
| 2.66 | 0.000 | -0.494 | 0.899 | 1.407 |
| 3.31 | 0.000 | -0.347 | 0.893 | 1.151 |
| 3.96 | 0.000 | -0.213 | 0.881 | 0.681 |
| 4.61 | 0.000 | -0.091 | 0.866 | 0.218 |
| 5.26 | 0.000 | 0.003 | 0.854 | 0.002 |

Hop 10 takes the ion from the site of atom 9 in cell [−1 0 0] to that of atom 9. At the highest image its neighbours are O at 2.23, Na at 2.31, Na at 2.31, Na at 2.71, Na at 2.73, O at 2.77 Å.

| Path (Å) | x | y | z | Energy (eV) |
| --- | --- | --- | --- | --- |
| 0.00 | -1.003 | 0.000 | -0.002 | 0.040 |
| 0.67 | -0.904 | 0.000 | 0.011 | 0.267 |
| 1.34 | -0.778 | 0.000 | 0.026 | 0.750 |
| 2.00 | -0.640 | 0.000 | 0.038 | 1.215 |
| 2.64 | -0.496 | 0.000 | 0.043 | 1.418 |
| 3.31 | -0.347 | 0.000 | 0.037 | 1.177 |
| 3.96 | -0.211 | 0.000 | 0.025 | 0.704 |
| 4.61 | -0.090 | 0.000 | 0.010 | 0.243 |
| 5.25 | 0.002 | 0.000 | -0.002 | 0.039 |

Hop 11 takes the ion from the site of atom 12 in cell [−1 0 0] to that of atom 12. At the highest image its neighbours are O at 2.24, Na at 2.32, Na at 2.32, Na at 2.78, O at 2.79, O at 2.79 Å.

| Path (Å) | x | y | z | Energy (eV) |
| --- | --- | --- | --- | --- |
| 0.00 | -1.011 | -0.001 | 0.711 | 0.127 |
| 0.64 | -0.907 | 0.000 | 0.721 | 0.369 |
| 1.28 | -0.781 | 0.000 | 0.733 | 0.868 |
| 1.92 | -0.642 | 0.000 | 0.744 | 1.345 |
| 2.54 | -0.498 | 0.000 | 0.748 | 1.562 |
| 3.20 | -0.348 | 0.000 | 0.743 | 1.303 |
| 3.84 | -0.209 | 0.000 | 0.732 | 0.812 |
| 4.47 | -0.086 | 0.000 | 0.719 | 0.329 |
| 5.10 | 0.011 | 0.001 | 0.712 | 0.127 |

Hop 12 takes the ion from the site of atom 12 in cell [0 −1 0] to that of atom 12. At the highest image its neighbours are O at 2.11, Na at 2.22, Na at 2.25, Cs at 2.67, O at 2.81, O at 2.83 Å.

| Path (Å) | x | y | z | Energy (eV) |
| --- | --- | --- | --- | --- |
| 0.00 | 0.001 | -0.998 | 0.714 | 0.127 |
| 0.64 | 0.001 | -0.910 | 0.703 | 0.362 |
| 1.30 | 0.003 | -0.792 | 0.692 | 1.056 |
| 1.95 | 0.005 | -0.654 | 0.686 | 1.940 |
| 2.60 | 0.007 | -0.502 | 0.685 | 2.427 |
| 3.26 | 0.005 | -0.349 | 0.686 | 1.958 |
| 3.91 | 0.003 | -0.211 | 0.692 | 1.069 |
| 4.56 | 0.001 | -0.092 | 0.703 | 0.377 |
| 5.22 | -0.001 | -0.004 | 0.714 | 0.127 |

Hop 13 takes the ion from the site of atom 12 in cell [−1 0 0] to that of atom 7. At the highest image its neighbours are Na at 2.48, Na at 2.51, Na at 2.51, Na at 2.51, Na at 2.51, Na at 2.54 Å.

| Path (Å) | x | y | z | Energy (eV) |
| --- | --- | --- | --- | --- |
| 0.00 | -0.995 | 0.001 | 0.714 | 0.002 |
| 0.71 | -0.879 | 0.000 | 0.729 | 0.241 |
| 1.42 | -0.745 | 0.000 | 0.748 | 0.750 |
| 2.12 | -0.612 | 0.000 | 0.767 | 1.253 |
| 2.81 | -0.482 | 0.000 | 0.785 | 1.493 |
| 3.51 | -0.357 | 0.000 | 0.804 | 1.270 |
| 4.20 | -0.230 | 0.000 | 0.823 | 0.798 |
| 4.87 | -0.106 | 0.000 | 0.841 | 0.328 |
| 5.54 | -0.006 | 0.000 | 0.855 | 0.127 |

Hop 14 takes the ion from the site of atom 12 in cell [0 −1 0] to that of atom 7. At the highest image its neighbours are O at 2.16, O at 2.20, Na at 2.41, Cs at 2.82, O at 2.83, Na at 2.84 Å.

| Path (Å) | x | y | z | Energy (eV) |
| --- | --- | --- | --- | --- |
| 0.00 | -0.001 | -1.012 | 0.710 | 0.002 |
| 1.62 | -0.025 | -0.911 | 0.691 | 0.989 |
| 3.22 | -0.202 | -0.671 | 0.678 | 2.015 |
| 4.75 | -0.401 | -0.514 | 0.691 | 1.260 |
| 6.27 | -0.491 | -0.523 | 0.706 | 0.143 |
| 7.80 | -0.499 | -0.302 | 0.741 | 0.772 |
| 9.34 | -0.471 | -0.126 | 0.770 | 1.550 |
| 10.88 | -0.259 | -0.014 | 0.816 | 0.956 |
| 12.41 | 0.000 | 0.009 | 0.857 | 0.127 |

Hop 15 takes the ion from the site of atom 9 in cell [−1 0 1] to that of atom 7. At the highest image its neighbours are O at 2.16, Na at 2.34, O at 2.36, O at 2.38, Na at 2.51, Na at 2.52 Å.

| Path (Å) | x | y | z | Energy (eV) |
| --- | --- | --- | --- | --- |
| 0.00 | -1.010 | 0.001 | 1.002 | 0.002 |
| 1.31 | -0.893 | 0.128 | 0.997 | 0.884 |
| 2.63 | -0.712 | 0.291 | 0.994 | 1.776 |
| 3.95 | -0.470 | 0.422 | 0.985 | 1.986 |
| 5.26 | -0.246 | 0.444 | 0.957 | 2.547 |
| 6.38 | -0.121 | 0.448 | 0.940 | 2.039 |
| 7.47 | -0.024 | 0.364 | 0.912 | 1.292 |
| 8.54 | 0.004 | 0.182 | 0.880 | 0.557 |
| 9.60 | 0.010 | 0.000 | 0.854 | 0.039 |

Hop 16 takes the ion from the site of atom 9 in cell [0 −1 1] to that of atom 7. At the highest image its neighbours are Na at 2.50, Na at 2.51, Na at 2.51, Na at 2.51, Na at 2.52, Na at 2.52 Å.

| Path (Å) | x | y | z | Energy (eV) |
| --- | --- | --- | --- | --- |
| 0.00 | 0.001 | -0.996 | 0.999 | 0.002 |
| 0.69 | 0.000 | -0.895 | 0.985 | 0.201 |
| 1.38 | 0.000 | -0.767 | 0.966 | 0.683 |
| 2.07 | 0.000 | -0.637 | 0.947 | 1.171 |
| 2.78 | 0.000 | -0.508 | 0.929 | 1.432 |
| 3.47 | 0.000 | -0.380 | 0.910 | 1.221 |
| 4.18 | 0.000 | -0.247 | 0.891 | 0.756 |
| 4.90 | 0.000 | -0.113 | 0.872 | 0.258 |
| 5.62 | 0.000 | -0.005 | 0.857 | 0.039 |

Hop 17 takes the ion from the site of atom 12 in cell [0 0 −1] to that of atom 9. At the highest image its neighbours are O at 2.27, Na at 2.29, O at 2.32, O at 2.32, Na at 2.45, Na at 2.45 Å.

| Path (Å) | x | y | z | Energy (eV) |
| --- | --- | --- | --- | --- |
| 0.00 | -0.001 | -0.001 | -0.281 | 0.040 |
| 3.20 | -0.002 | -0.007 | -0.293 | 0.037 |
| 6.35 | -0.004 | -0.011 | -0.295 | 0.003 |
| 9.46 | -0.002 | -0.005 | -0.281 | 0.000 |
| 12.60 | 0.000 | 0.015 | -0.185 | 0.273 |
| 15.74 | 0.000 | -0.294 | -0.100 | 2.210 |
| 16.87 | 0.000 | -0.332 | -0.071 | 1.719 |
| 17.99 | 0.000 | -0.189 | -0.037 | 0.664 |
| 19.12 | 0.000 | 0.001 | -0.007 | 0.127 |

Hop 18 takes the ion from the site of atom 14 in cell [0 0 1] to that of atom 7. At the highest image its neighbours are O at 2.28, Na at 2.30, O at 2.32, O at 2.32, Na at 2.45, Na at 2.45 Å.

| Path (Å) | x | y | z | Energy (eV) |
| --- | --- | --- | --- | --- |
| 0.00 | -0.001 | 0.000 | 1.138 | 0.002 |
| 1.12 | -0.190 | 0.000 | 1.107 | 0.526 |
| 2.24 | -0.331 | 0.000 | 1.074 | 1.560 |
| 3.36 | -0.297 | 0.000 | 1.044 | 2.023 |
| 5.93 | -0.017 | 0.000 | 0.987 | 0.051 |
| 8.49 | 0.001 | 0.000 | 0.875 | 0.038 |
| 11.06 | 0.008 | 0.003 | 0.886 | 0.038 |
| 13.65 | 0.004 | 0.002 | 0.873 | 0.000 |
| 16.22 | 0.000 | 0.000 | 0.862 | 0.003 |

Hop 19 takes the ion from the site of atom 7 in cell [−1 −1 0] to that of atom 7. At the highest image its neighbours are O at 2.31, O at 2.33, O at 2.33, Na at 2.34, Na at 2.46, Na at 2.47 Å.

| Path (Å) | x | y | z | Energy (eV) |
| --- | --- | --- | --- | --- |
| 0.00 | -0.983 | -0.983 | 0.856 | 0.002 |
| 2.58 | -0.978 | -0.977 | 0.855 | 0.227 |
| 5.14 | -0.953 | -0.953 | 0.856 | 0.001 |
| 7.70 | -0.531 | -0.557 | 0.859 | 0.119 |
| 10.25 | -0.187 | -0.494 | 0.899 | 2.003 |
| 11.11 | -0.090 | -0.436 | 0.905 | 1.756 |
| 11.97 | -0.039 | -0.318 | 0.895 | 1.025 |
| 12.83 | -0.026 | -0.159 | 0.875 | 0.303 |
| 13.69 | -0.018 | -0.018 | 0.856 | 0.002 |

Hop 20 takes the ion from the site of atom 9 in cell [−1 −1 0] to that of atom 9. At the highest image its neighbours are O at 2.29, Na at 2.32, O at 2.33, O at 2.33, Na at 2.45, Na at 2.46 Å.

| Path (Å) | x | y | z | Energy (eV) |
| --- | --- | --- | --- | --- |
| 0.00 | -0.981 | -0.981 | 0.000 | 0.040 |
| 0.87 | -0.834 | -0.974 | 0.020 | 0.377 |
| 1.74 | -0.672 | -0.958 | 0.041 | 1.107 |
| 2.61 | -0.555 | -0.904 | 0.050 | 1.817 |
| 3.48 | -0.503 | -0.803 | 0.043 | 2.067 |
| 6.32 | -0.445 | -0.443 | 0.000 | 0.039 |
| 9.14 | -0.034 | -0.031 | -0.001 | 0.038 |
| 11.96 | 0.016 | 0.020 | -0.002 | 0.041 |
| 14.73 | -0.019 | -0.018 | 0.000 | 0.040 |

Hop 21 takes the ion from the site of atom 12 in cell [−1 −1 0] to that of atom 12. At the highest image its neighbours are O at 2.19, O at 2.27, Na at 2.37, Na at 2.72, Na at 2.79, O at 2.79 Å.

| Path (Å) | x | y | z | Energy (eV) |
| --- | --- | --- | --- | --- |
| 0.00 | -0.983 | -0.988 | 0.713 | 0.127 |
| 0.91 | -0.989 | -0.977 | 0.707 | 0.369 |
| 1.83 | -0.986 | -0.911 | 0.693 | 1.127 |
| 2.74 | -0.935 | -0.796 | 0.681 | 1.870 |
| 3.66 | -0.810 | -0.650 | 0.678 | 2.305 |
| 6.59 | -0.473 | -0.463 | 0.711 | 0.160 |
| 9.54 | -0.502 | -0.489 | 0.712 | 0.127 |
| 12.47 | -0.068 | -0.056 | 0.712 | 0.126 |
| 15.41 | -0.017 | -0.014 | 0.713 | 0.127 |

Hop 22 takes the ion from the site of atom 13 in cell [0 0 −1] to that of atom 9. At the highest image its neighbours are O at 2.16, O at 2.31, O at 2.32, Na at 2.33, Na at 2.38, Na at 2.44 Å.

| Path (Å) | x | y | z | Energy (eV) |
| --- | --- | --- | --- | --- |
| 0.00 | 0.500 | 0.500 | -0.286 | 0.040 |
| 1.32 | 0.487 | 0.456 | -0.255 | 0.667 |
| 2.63 | 0.479 | 0.437 | -0.205 | 1.350 |
| 3.93 | 0.393 | 0.493 | -0.150 | 1.778 |
| 5.24 | 0.203 | 0.488 | -0.110 | 2.531 |
| 6.29 | 0.106 | 0.470 | -0.088 | 2.031 |
| 7.34 | 0.031 | 0.362 | -0.061 | 1.289 |
| 8.41 | 0.009 | 0.175 | -0.028 | 0.602 |
| 9.48 | 0.001 | 0.001 | 0.000 | 0.126 |

Hop 23 takes the ion from the site of atom 12 in cell [−1 −1 0] to that of atom 7. At the highest image its neighbours are O at 2.08, Na at 2.23, O at 2.26, O at 2.35, Na at 2.45, Na at 2.54 Å.

| Path (Å) | x | y | z | Energy (eV) |
| --- | --- | --- | --- | --- |
| 0.00 | -1.003 | -1.000 | 0.713 | 0.002 |
| 1.51 | -0.823 | -0.904 | 0.728 | 0.806 |
| 3.03 | -0.620 | -0.690 | 0.741 | 1.825 |
| 4.55 | -0.581 | -0.370 | 0.754 | 2.539 |
| 5.58 | -0.542 | -0.210 | 0.769 | 2.211 |
| 6.60 | -0.488 | -0.098 | 0.780 | 1.531 |
| 7.61 | -0.348 | -0.029 | 0.803 | 1.105 |
| 8.61 | -0.165 | -0.011 | 0.832 | 0.534 |
| 9.61 | -0.001 | -0.003 | 0.856 | 0.127 |

Hop 24 takes the ion from the site of atom 8 in cell [−1 −1 1] to that of atom 7. At the highest image its neighbours are O at 2.16, O at 2.31, O at 2.32, Na at 2.35, Na at 2.38, Na at 2.44 Å.

| Path (Å) | x | y | z | Energy (eV) |
| --- | --- | --- | --- | --- |
| 0.00 | -0.498 | -0.499 | 1.144 | 0.002 |
| 1.29 | -0.488 | -0.453 | 1.111 | 0.617 |
| 2.60 | -0.479 | -0.429 | 1.061 | 1.259 |
| 3.92 | -0.395 | -0.493 | 1.007 | 1.625 |
| 5.24 | -0.202 | -0.489 | 0.966 | 2.352 |
| 6.31 | -0.104 | -0.469 | 0.944 | 1.858 |
| 7.37 | -0.030 | -0.360 | 0.916 | 1.136 |
| 8.44 | -0.010 | -0.173 | 0.884 | 0.459 |
| 9.51 | -0.002 | 0.000 | 0.856 | 0.002 |

Hop 25 takes the ion from the site of atom 9 in cell [−1 −1 1] to that of atom 7. At the highest image its neighbours are O at 2.19, O at 2.31, O at 2.34, Na at 2.38, Na at 2.39, Na at 2.44 Å.

| Path (Å) | x | y | z | Energy (eV) |
| --- | --- | --- | --- | --- |
| 0.00 | -0.999 | -1.002 | 0.999 | 0.002 |
| 1.05 | -0.986 | -0.826 | 0.975 | 0.455 |
| 2.10 | -0.960 | -0.633 | 0.945 | 1.126 |
| 3.15 | -0.886 | -0.515 | 0.918 | 1.778 |
| 4.21 | -0.777 | -0.478 | 0.902 | 2.257 |
| 5.56 | -0.541 | -0.433 | 0.873 | 1.616 |
| 6.91 | -0.267 | -0.330 | 0.870 | 1.257 |
| 8.26 | -0.100 | -0.142 | 0.865 | 0.693 |
| 9.61 | -0.002 | 0.000 | 0.856 | 0.040 |

Hop 26 takes the ion from the site of atom 11 in cell [−2 −1 0] to that of atom 7. At the highest image its neighbours are O at 2.18, O at 2.32, O at 2.33, Na at 2.37, Na at 2.38, Na at 2.43 Å.

| Path (Å) | x | y | z | Energy (eV) |
| --- | --- | --- | --- | --- |
| 0.00 | -1.501 | -0.501 | 0.856 | 0.002 |
| 1.30 | -1.361 | -0.408 | 0.859 | 0.605 |
| 2.60 | -1.177 | -0.246 | 0.859 | 1.285 |
| 3.90 | -0.962 | -0.081 | 0.841 | 1.637 |
| 5.18 | -0.730 | -0.041 | 0.814 | 2.272 |
| 6.28 | -0.586 | -0.024 | 0.801 | 1.794 |
| 7.37 | -0.394 | -0.017 | 0.807 | 1.114 |
| 8.44 | -0.180 | -0.006 | 0.832 | 0.444 |
| 9.50 | 0.001 | 0.001 | 0.856 | 0.002 |

Hop 27 takes the ion from the site of atom 10 in cell [−2 −1 0] to that of atom 9. At the highest image its neighbours are O at 2.18, O at 2.30, O at 2.33, Na at 2.36, Na at 2.37, Na at 2.46 Å.

| Path (Å) | x | y | z | Energy (eV) |
| --- | --- | --- | --- | --- |
| 0.00 | -1.500 | -0.499 | 0.000 | 0.040 |
| 1.04 | -1.325 | -0.494 | -0.022 | 0.468 |
| 2.08 | -1.114 | -0.484 | -0.045 | 1.176 |
| 3.13 | -0.923 | -0.476 | -0.052 | 1.866 |
| 4.19 | -0.783 | -0.461 | -0.041 | 2.334 |
| 5.50 | -0.544 | -0.421 | -0.015 | 1.687 |
| 6.82 | -0.331 | -0.252 | 0.005 | 1.314 |
| 8.14 | -0.141 | -0.091 | 0.004 | 0.652 |
| 9.44 | 0.000 | 0.001 | 0.000 | 0.040 |

Hop 28 takes the ion from the site of atom 13 in cell [−2 −1 0] to that of atom 12. At the highest image its neighbours are O at 2.09, Na at 2.20, O at 2.26, O at 2.29, Na at 2.44, Na at 2.47 Å.

| Path (Å) | x | y | z | Energy (eV) |
| --- | --- | --- | --- | --- |
| 0.00 | -1.502 | -0.505 | 0.713 | 0.127 |
| 1.46 | -1.391 | -0.355 | 0.723 | 1.040 |
| 2.92 | -1.175 | -0.157 | 0.732 | 2.266 |
| 4.40 | -0.867 | -0.078 | 0.747 | 2.862 |
| 5.39 | -0.702 | -0.046 | 0.760 | 2.518 |
| 6.38 | -0.563 | -0.028 | 0.766 | 1.791 |
| 7.36 | -0.364 | -0.021 | 0.756 | 1.204 |
| 8.34 | -0.164 | -0.011 | 0.733 | 0.517 |
| 9.31 | -0.001 | -0.003 | 0.713 | 0.127 |

A hop's forward barrier is its saddle less its start, and its backward one the saddle less its end. The last column is the furthest that any other atom ends from where it began, which is large when the hop rearranges its surroundings.

| Hop | Length (Å) | Start (eV) | Saddle (eV) | End (eV) | Forward (eV) | Back (eV) | Steps | Others move (Å) |
| --- | --- | --- | --- | --- | --- | --- | --- | --- |
| 1 | 2.73 | 0.002 | 0.305 | 0.127 | 0.303 | 0.178 | 56 | 0.30 |
| 2 | 2.75 | 0.002 | 0.231 | 0.040 | 0.228 | 0.190 | 56 | 0.30 |
| 3 | 2.75 | 0.002 | 0.239 | 0.002 | 0.237 | 0.237 | 57 | 0.31 |
| 4 | 2.75 | 0.040 | 0.275 | 0.040 | 0.236 | 0.235 | 56 | 0.31 |
| 5 | 2.75 | 0.126 | 0.373 | 0.126 | 0.247 | 0.247 | 48 | 0.32 |
| 6 | 3.88 | 0.002 | 1.384 | 0.127 | 1.382 | 1.257 | 63 | 0.43 |
| 7 | 3.89 | 0.002 | 1.331 | 0.040 | 1.329 | 1.291 | 58 | 0.42 |
| 8 | 3.89 | 0.002 | 1.356 | 0.002 | 1.354 | 1.353 | 57 | 0.41 |
| 9 | 3.89 | 0.002 | 1.407 | 0.002 | 1.405 | 1.405 | 55 | 0.41 |
| 10 | 3.89 | 0.040 | 1.418 | 0.039 | 1.378 | 1.379 | 59 | 0.41 |
| 11 | 3.89 | 0.127 | 1.562 | 0.127 | 1.436 | 1.436 | 35 | 0.37 |
| 12 | 3.89 | 0.127 | 2.427 | 0.127 | 2.301 | 2.301 | 58 | 0.40 |
| 13 | 4.75 | 0.002 | 1.493 | 0.127 | 1.491 | 1.367 | 58 | 0.35 |
| 14 | 4.75 | 0.002 | 2.015 | 0.127 | 2.012 | 1.888 | 133 | 0.33 |
| 15 | 4.76 | 0.002 | 2.547 | 0.039 | 2.545 | 2.508 | 51 | 0.33 |
| 16 | 4.76 | 0.002 | 1.432 | 0.039 | 1.430 | 1.392 | 56 | 0.34 |
| 17 | 5.48 | 0.040 | 2.210 | 0.127 | 2.170 | 2.084 | 308 | 0.60 |
| 18 | 5.49 | 0.002 | 2.023 | 0.003 | 2.021 | 2.021 | 261 | 0.58 |
| 19 | 5.50 | 0.002 | 2.003 | 0.002 | 2.001 | 2.001 | 270 | 0.56 |
| 20 | 5.50 | 0.040 | 2.067 | 0.040 | 2.028 | 2.028 | 275 | 0.58 |
| 21 | 5.50 | 0.127 | 2.305 | 0.127 | 2.179 | 2.178 | 259 | 0.50 |
| 22 | 6.13 | 0.040 | 2.531 | 0.126 | 2.491 | 2.405 | 64 | 0.31 |
| 23 | 6.14 | 0.002 | 2.539 | 0.127 | 2.537 | 2.412 | 97 | 0.33 |
| 24 | 6.14 | 0.002 | 2.352 | 0.002 | 2.350 | 2.350 | 49 | 0.31 |
| 25 | 6.15 | 0.002 | 2.257 | 0.040 | 2.255 | 2.216 | 76 | 0.32 |
| 26 | 6.15 | 0.002 | 2.272 | 0.002 | 2.270 | 2.270 | 53 | 0.31 |
| 27 | 6.15 | 0.040 | 2.334 | 0.040 | 2.295 | 2.294 | 51 | 0.31 |
| 28 | 6.15 | 0.127 | 2.862 | 0.127 | 2.736 | 2.736 | 65 | 0.32 |

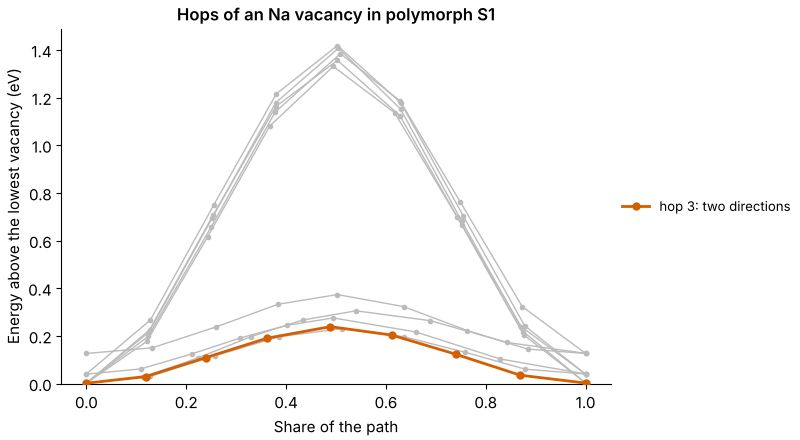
The energy along the ten lowest hops of an Na vacancy in polymorph S1, with a point for each image of the band. The coloured ones are those that first open a way across the crystal.

The ends also give a vacancy's energy on each kind of site. Where the lowest and highest differ, the vacancy can relax in more than one way.

| Atoms | Lowest end (eV) | Highest end (eV) |
| --- | --- | --- |
| 7, 8, 11 and 14 | 0.002 | 0.003 |
| 9 and 10 | 0.039 | 0.040 |
| 12, 13, 15 and 16 | 0.126 | 0.127 |

An easy hop may only rattle a vacancy between two sites. So the hops and their copies under the symmetry were added in order of their saddles, until they joined a site to its own image in another cell. That saddle, measured from the lowest vacancy, is the barrier to crossing the crystal.

| Crosses | Barrier (eV) | Set by hop |
| --- | --- | --- |
| within the (0 0 1) planes | 0.239 | 3 |

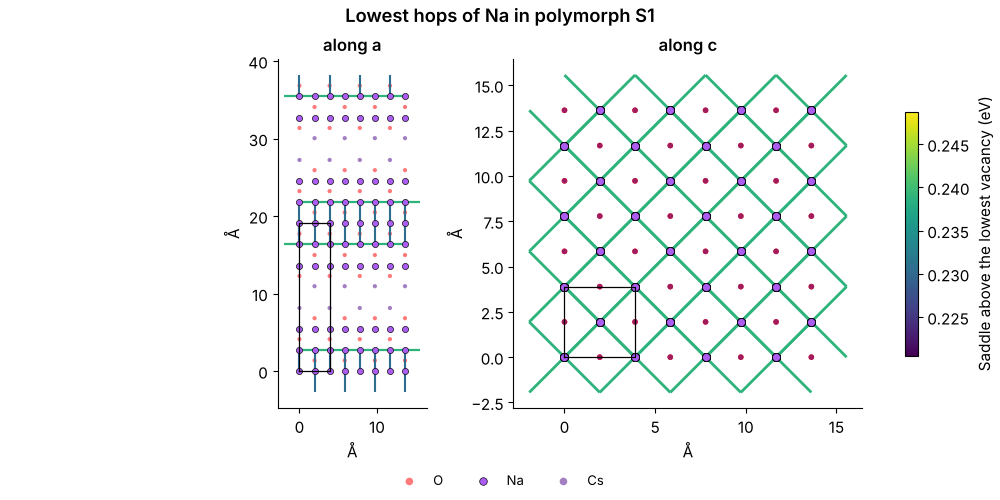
The Na sites of polymorph S1 (outlined) and the hops between them whose saddles lie at most 0.24 eV above the lowest vacancy, drawn as straight lines and coloured by that height. They cross the crystal within the (0 0 1) planes. The black outline is the smallest cell (a, b, c = 3.89, 3.89, 19.10 Å; α, β, γ = 90°, 90°, 90°), whose axes needn't be the conventional cell's. Hops that overlap in projection may lie at different depths.

A vacancy's strain and charge reach its images, so the limiting hop was found again in 5×5×1 cells (450 sites, 19.1 Å wide). The largest of the changes in a hop's forward barrier, its backward barrier and its saddle's height above the band's lowest point is taken as the error, or 0.01 eV if it's less.

| Hop | The band's energies in the larger box (eV) | Forward and back there (eV) | In the first box (eV) |
| --- | --- | --- | --- |
| 3 | 0.000, 0.034, 0.121, 0.205, 0.217, 0.190, 0.103, 0.026, 0.000 | 0.217, 0.216 | 0.237, 0.237 |

An Na vacancy crosses the crystal within the (0 0 1) planes over 0.24 ± 0.02 eV. The error is the change in the limiting hop's own barrier in a larger box,
  though a way in more directions may need an earlier row's hop too, and share its error. It leaves out any change in that hop's height above the lowest vacancy, and the potential's own error. No chain of the hops tried crosses it in the third direction.

With no vacancies put in, no diffusion of Na through the framework was resolved in 40 ps at up to 1125 K.



### Hops of an O vacancy

Taking out one O ion leaves a cell of charge +2, by the nominal charges, and that was given to the potential. The box was 3×3×1 cells, with 162 sites and a width of 11.7 Å. All energies are differences at one charge. In P4/nmm the cell's 6 O sites are of 3 kinds, with 12 distinct hops of up to 6.5 Å. All were calculated. A longer hop, or a way through another element's sites, can be easier, so the barriers below are upper bounds in that respect.

For each hop both ends were relaxed, and a band of seven images between them was relaxed with its highest image climbing to the saddle, until no nudged force was over 0.03 eV/Å. Each band follows, with the moving ion's fractional coordinates. Energies are measured from the lowest point of all the bands, which is the vacancy's lowest form and can lie between two sites. A band can settle on a ridge or fail to converge, so those that failed, and those within 0.25 eV of the highest crossing, were tried twice more from other starts. The lowest is kept.

Hop 1 takes the ion from the site of atom 4 in cell [0 0 0] to that of atom 3. At the highest image its neighbours are Na at 2.08, Na at 2.08, Na at 2.41, Na at 2.41, Na at 2.78, Na at 2.78 Å. The tries that converged had saddles at 1.855, 1.854 and 1.854 eV.

| Path (Å) | x | y | z | Energy (eV) |
| --- | --- | --- | --- | --- |
| 0.00 | 0.002 | 0.498 | 0.783 | 0.001 |
| 0.72 | 0.044 | 0.456 | 0.772 | 0.238 |
| 1.45 | 0.129 | 0.371 | 0.759 | 0.945 |
| 2.18 | 0.240 | 0.260 | 0.749 | 1.678 |
| 2.92 | 0.346 | 0.154 | 0.731 | 1.854 |
| 3.55 | 0.374 | 0.125 | 0.702 | 1.702 |
| 4.19 | 0.411 | 0.089 | 0.677 | 1.333 |
| 4.83 | 0.454 | 0.046 | 0.658 | 1.041 |
| 5.47 | 0.495 | 0.005 | 0.646 | 0.955 |

Hop 2 takes the ion from the site of atom 2 in cell [0 0 1] to that of atom 1. At the highest image its neighbours are Na at 2.10, Na at 2.10, Na at 2.44, Na at 2.44, Na at 2.45, Na at 2.45 Å. The tries that converged had saddles at 2.790 and 2.796 eV.

| Path (Å) | x | y | z | Energy (eV) |
| --- | --- | --- | --- | --- |
| 0.00 | 0.002 | 0.498 | 1.070 | 1.019 |
| 0.71 | 0.051 | 0.449 | 1.062 | 1.205 |
| 1.42 | 0.143 | 0.357 | 1.052 | 1.949 |
| 2.13 | 0.254 | 0.246 | 1.045 | 2.669 |
| 2.83 | 0.364 | 0.136 | 1.036 | 2.790 |
| 3.56 | 0.402 | 0.098 | 1.003 | 2.682 |
| 4.28 | 0.428 | 0.072 | 0.971 | 1.983 |
| 5.00 | 0.462 | 0.038 | 0.943 | 1.220 |
| 5.73 | 0.498 | 0.003 | 0.930 | 1.018 |

Hop 3 takes the ion from the site of atom 5 in cell [0 0 0] to that of atom 2. At the highest image its neighbours are Na at 2.10, Na at 2.10, Na at 2.42, Na at 2.42, Na at 2.50, Na at 2.50 Å. The tries that converged had saddles at 2.793, 2.726 and 2.731 eV.

| Path (Å) | x | y | z | Energy (eV) |
| --- | --- | --- | --- | --- |
| 0.00 | 0.498 | 0.002 | 0.214 | 1.019 |
| 0.94 | 0.449 | 0.051 | 0.193 | 1.384 |
| 1.86 | 0.407 | 0.093 | 0.154 | 2.433 |
| 2.79 | 0.368 | 0.132 | 0.111 | 2.726 |
| 3.37 | 0.279 | 0.222 | 0.101 | 2.693 |
| 3.95 | 0.187 | 0.313 | 0.095 | 2.264 |
| 4.54 | 0.101 | 0.399 | 0.088 | 1.555 |
| 5.11 | 0.033 | 0.467 | 0.080 | 1.067 |
| 5.69 | 0.002 | 0.497 | 0.073 | 0.954 |

Hop 4 takes the ion from the site of atom 1 in cell [−1 0 0] to that of atom 1. At the highest image its neighbours are Na at 2.11, Na at 2.11, Na at 2.43, Na at 2.43, Na at 2.47, Na at 2.48 Å. The tries that converged had saddles at 2.914, 2.907 and 2.913 eV.

| Path (Å) | x | y | z | Energy (eV) |
| --- | --- | --- | --- | --- |
| 0.00 | -0.495 | 0.000 | 0.928 | 1.019 |
| 0.71 | -0.410 | -0.019 | 0.927 | 1.247 |
| 1.41 | -0.281 | -0.079 | 0.927 | 2.047 |
| 2.12 | -0.146 | -0.164 | 0.927 | 2.779 |
| 2.81 | -0.006 | -0.243 | 0.927 | 2.907 |
| 3.53 | 0.142 | -0.168 | 0.927 | 2.804 |
| 4.24 | 0.278 | -0.082 | 0.927 | 2.094 |
| 4.95 | 0.408 | -0.022 | 0.927 | 1.274 |
| 5.65 | 0.496 | -0.001 | 0.928 | 1.019 |

Hop 5 takes the ion from the site of atom 3 in cell [−1 0 0] to that of atom 3. At the highest image its neighbours are Na at 2.09, Cs at 2.60, Cs at 2.60, Na at 3.22, Na at 3.23, Na at 3.25 Å. The tries that converged had saddles at 1.093, 1.093 and 1.094 eV.

| Path (Å) | x | y | z | Energy (eV) |
| --- | --- | --- | --- | --- |
| 0.00 | -0.478 | 0.000 | 0.642 | 0.000 |
| 0.55 | -0.380 | 0.000 | 0.638 | 0.130 |
| 1.10 | -0.264 | 0.000 | 0.634 | 0.463 |
| 1.66 | -0.138 | 0.000 | 0.630 | 0.871 |
| 2.23 | -0.005 | 0.000 | 0.629 | 1.093 |
| 2.80 | 0.128 | 0.000 | 0.630 | 0.896 |
| 3.37 | 0.257 | 0.000 | 0.634 | 0.481 |
| 3.94 | 0.378 | 0.000 | 0.638 | 0.131 |
| 4.51 | 0.479 | 0.000 | 0.642 | 0.001 |

Hop 6 takes the ion from the site of atom 4 in cell [−1 0 0] to that of atom 4. At the highest image its neighbours are Na at 2.12, Na at 2.12, Na at 2.41, Na at 2.44, Na at 2.48, Na at 2.49 Å. The tries that converged had saddles at 2.799, 2.799 and 2.802 eV.

| Path (Å) | x | y | z | Energy (eV) |
| --- | --- | --- | --- | --- |
| 0.00 | -0.998 | 0.499 | 0.785 | 0.955 |
| 0.73 | -0.913 | 0.482 | 0.781 | 1.188 |
| 1.44 | -0.785 | 0.428 | 0.779 | 1.950 |
| 2.14 | -0.649 | 0.345 | 0.779 | 2.672 |
| 2.86 | -0.504 | 0.264 | 0.779 | 2.799 |
| 3.59 | -0.356 | 0.342 | 0.779 | 2.681 |
| 4.31 | -0.216 | 0.426 | 0.779 | 1.953 |
| 5.03 | -0.087 | 0.481 | 0.781 | 1.185 |
| 5.74 | -0.003 | 0.500 | 0.785 | 0.955 |

Hop 7 takes the ion from the site of atom 3 in cell [0 0 0] to that of atom 1. At the highest image its neighbours are Na at 2.12, Na at 2.12, Na at 2.12, Na at 2.12, Na at 2.84, Na at 2.85 Å. The tries that converged had saddles at 3.016, 3.015 and 3.016 eV.

| Path (Å) | x | y | z | Energy (eV) |
| --- | --- | --- | --- | --- |
| 0.00 | 0.501 | 0.000 | 0.641 | 1.018 |
| 0.73 | 0.501 | 0.000 | 0.671 | 1.495 |
| 1.45 | 0.501 | 0.000 | 0.705 | 2.563 |
| 2.17 | 0.501 | 0.000 | 0.740 | 3.015 |
| 3.03 | 0.501 | 0.000 | 0.779 | 2.796 |
| 3.90 | 0.501 | 0.000 | 0.811 | 2.799 |
| 4.77 | 0.501 | 0.000 | 0.852 | 2.547 |
| 5.66 | 0.501 | 0.000 | 0.893 | 1.030 |
| 6.54 | 0.500 | 0.000 | 0.930 | 0.000 |

Hop 8 takes the ion from the site of atom 4 in cell [0 0 −1] to that of atom 2. At the highest image its neighbours are Na at 2.15, Na at 2.15, Na at 2.15, Na at 2.15, Na at 2.75, Na at 2.75 Å.

| Path (Å) | x | y | z | Energy (eV) |
| --- | --- | --- | --- | --- |
| 0.00 | 0.000 | 0.500 | -0.217 | 1.019 |
| 0.78 | 0.000 | 0.500 | -0.185 | 1.813 |
| 1.56 | 0.000 | 0.500 | -0.148 | 3.330 |
| 2.33 | 0.000 | 0.500 | -0.111 | 3.900 |
| 3.18 | 0.000 | 0.500 | -0.073 | 3.784 |
| 4.02 | 0.000 | 0.500 | -0.039 | 3.876 |
| 4.84 | 0.000 | 0.500 | 0.000 | 3.446 |
| 5.67 | 0.000 | 0.500 | 0.039 | 1.897 |
| 6.51 | 0.001 | 0.499 | 0.073 | 0.955 |

Hop 9 takes the ion from the site of atom 1 in cell [−1 −1 0] to that of atom 1. At the highest image its neighbours are Na at 2.16, Na at 2.16, Na at 2.16, Na at 2.16, Na at 2.72, Na at 2.72 Å.

| Path (Å) | x | y | z | Energy (eV) |
| --- | --- | --- | --- | --- |
| 0.00 | -0.505 | -1.005 | 0.928 | 1.019 |
| 0.83 | -0.402 | -0.900 | 0.928 | 1.781 |
| 1.67 | -0.267 | -0.766 | 0.927 | 3.477 |
| 2.49 | -0.129 | -0.627 | 0.927 | 4.131 |
| 3.33 | 0.000 | -0.499 | 0.927 | 4.029 |
| 4.15 | 0.125 | -0.374 | 0.927 | 4.131 |
| 4.98 | 0.264 | -0.234 | 0.927 | 3.495 |
| 5.83 | 0.400 | -0.099 | 0.928 | 1.794 |
| 6.66 | 0.504 | 0.005 | 0.928 | 1.018 |

Hop 10 takes the ion from the site of atom 3 in cell [−1 −1 0] to that of atom 3. At the highest image its neighbours are Na at 2.23, Na at 2.23, Na at 2.24, Na at 2.24, Cs at 2.34, O at 2.87 Å.

| Path (Å) | x | y | z | Energy (eV) |
| --- | --- | --- | --- | --- |
| 0.00 | -0.496 | -0.997 | 0.639 | 0.000 |
| 0.88 | -0.407 | -0.909 | 0.633 | 0.416 |
| 1.77 | -0.283 | -0.788 | 0.633 | 1.678 |
| 2.67 | -0.143 | -0.649 | 0.642 | 3.151 |
| 3.58 | 0.001 | -0.503 | 0.650 | 3.541 |
| 4.46 | 0.140 | -0.366 | 0.643 | 3.196 |
| 5.35 | 0.278 | -0.227 | 0.633 | 1.799 |
| 6.26 | 0.402 | -0.100 | 0.633 | 0.477 |
| 7.17 | 0.497 | -0.003 | 0.639 | 0.001 |

Hop 11 takes the ion from the site of atom 4 in cell [−1 −1 0] to that of atom 4. At the highest image its neighbours are Na at 2.15, Na at 2.15, Na at 2.17, Na at 2.17, Na at 2.61, Na at 2.61 Å.

| Path (Å) | x | y | z | Energy (eV) |
| --- | --- | --- | --- | --- |
| 0.00 | -1.005 | -0.506 | 0.784 | 0.955 |
| 0.82 | -0.907 | -0.407 | 0.780 | 1.686 |
| 1.66 | -0.773 | -0.274 | 0.780 | 3.373 |
| 2.50 | -0.631 | -0.131 | 0.779 | 4.050 |
| 3.37 | -0.504 | -0.005 | 0.782 | 3.937 |
| 4.24 | -0.398 | 0.101 | 0.779 | 4.030 |
| 5.13 | -0.251 | 0.248 | 0.779 | 3.630 |
| 6.03 | -0.106 | 0.393 | 0.780 | 1.893 |
| 6.93 | 0.005 | 0.504 | 0.784 | 0.955 |

Hop 12 takes the ion from the site of atom 6 in cell [0 −1 0] to that of atom 3. At the highest image its neighbours are Cs at 2.54, Cs at 2.54, Cs at 2.68, Cs at 2.69, O at 3.92, O at 3.93 Å. The tries that converged had saddles at 2.478, 2.478 and 2.478 eV.

| Path (Å) | x | y | z | Energy (eV) |
| --- | --- | --- | --- | --- |
| 0.00 | 0.000 | -0.500 | 0.359 | 0.000 |
| 0.99 | 0.040 | -0.466 | 0.384 | 0.352 |
| 2.00 | 0.084 | -0.439 | 0.429 | 1.232 |
| 3.01 | 0.198 | -0.397 | 0.467 | 2.120 |
| 4.04 | 0.361 | -0.359 | 0.501 | 2.478 |
| 5.06 | 0.397 | -0.196 | 0.534 | 2.096 |
| 6.08 | 0.439 | -0.084 | 0.572 | 1.211 |
| 7.09 | 0.466 | -0.041 | 0.617 | 0.330 |
| 8.09 | 0.499 | -0.001 | 0.641 | 0.000 |

A hop's forward barrier is its saddle less its start, and its backward one the saddle less its end. The last column is the furthest that any other atom ends from where it began, which is large when the hop rearranges its surroundings.

| Hop | Length (Å) | Start (eV) | Saddle (eV) | End (eV) | Forward (eV) | Back (eV) | Steps | Others move (Å) |
| --- | --- | --- | --- | --- | --- | --- | --- | --- |
| 1 | 3.86 | 0.001 | 1.854 | 0.955 | 1.854 | 0.900 | 107 | 0.55 |
| 2 | 3.89 | 1.019 | 2.790 | 1.018 | 1.771 | 1.772 | 334 | 0.60 |
| 3 | 3.89 | 1.019 | 2.726 | 0.954 | 1.708 | 1.772 | 77 | 0.60 |
| 4 | 3.89 | 1.019 | 2.907 | 1.019 | 1.889 | 1.889 | 238 | 0.59 |
| 5 | 3.89 | 0.000 | 1.093 | 0.001 | 1.093 | 1.092 | 57 | 0.56 |
| 6 | 3.89 | 0.955 | 2.799 | 0.955 | 1.844 | 1.844 | 50 | 0.60 |
| 7 | 5.46 | 1.018 | 3.015 | 0.000 | 1.997 | 3.015 | 69 | 0.46 |
| 8 | 5.50 | 1.019 | 3.900 | 0.955 | 2.881 | 2.945 | 51 | 0.44 |
| 9 | 5.50 | 1.019 | 4.131 | 1.018 | 3.112 | 3.112 | 47 | 0.43 |
| 10 | 5.50 | 0.000 | 3.541 | 0.001 | 3.541 | 3.541 | 62 | 0.44 |
| 11 | 5.50 | 0.955 | 4.050 | 0.955 | 3.095 | 3.095 | 67 | 0.43 |
| 12 | 6.10 | 0.000 | 2.478 | 0.000 | 2.478 | 2.478 | 44 | 0.38 |

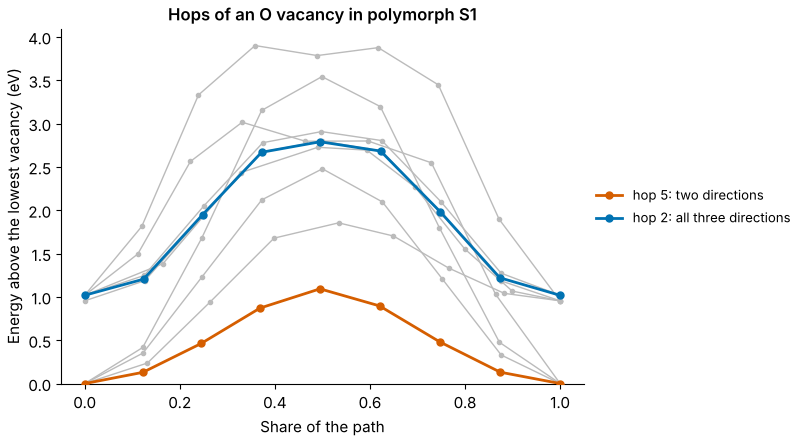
The energy along the ten lowest hops of an O vacancy in polymorph S1, with a point for each image of the band. The coloured ones are those that first open a way across the crystal.

The ends also give a vacancy's energy on each kind of site. Where the lowest and highest differ, the vacancy can relax in more than one way.

| Atoms | Lowest end (eV) | Highest end (eV) |
| --- | --- | --- |
| 3 and 6 | 0.000 | 0.001 |
| 4 and 5 | 0.954 | 0.955 |
| 1 and 2 | 1.018 | 1.019 |

An easy hop may only rattle a vacancy between two sites. So the hops and their copies under the symmetry were added in order of their saddles, until they joined a site to its own image in another cell. That saddle, measured from the lowest vacancy, is the barrier to crossing the crystal.

| Crosses | Barrier (eV) | Set by hop |
| --- | --- | --- |
| within the (0 0 1) planes | 1.093 | 5 |
| in all three directions | 2.790 | 2 |

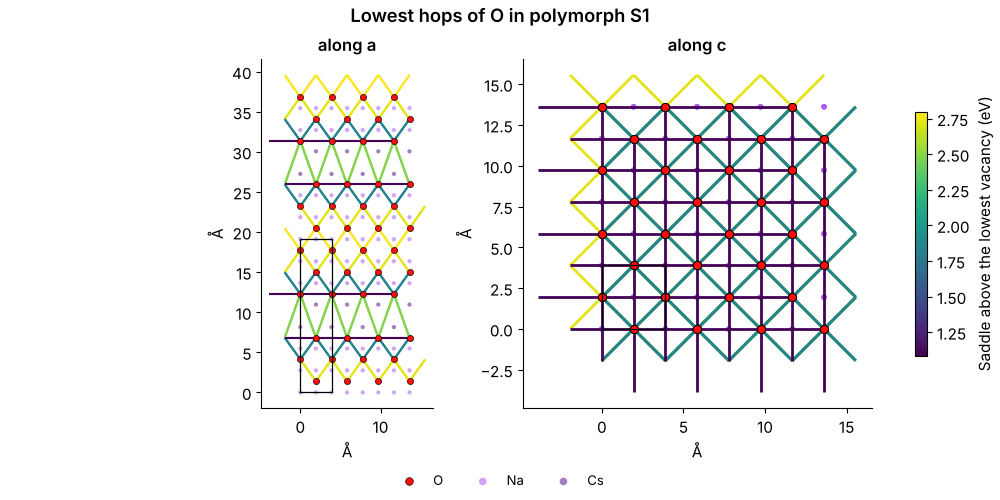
The O sites of polymorph S1 (outlined) and the hops between them whose saddles lie at most 2.79 eV above the lowest vacancy, drawn as straight lines and coloured by that height. They cross the crystal in all three directions. The black outline is the smallest cell (a, b, c = 3.89, 3.89, 19.10 Å; α, β, γ = 90°, 90°, 90°), whose axes needn't be the conventional cell's. Hops that overlap in projection may lie at different depths.

A vacancy's strain and charge reach its images, so the limiting hops were found again in 5×5×1 cells (450 sites, 19.1 Å wide). The largest of the changes in a hop's forward barrier, its backward barrier and its saddle's height above the band's lowest point is taken as the error, or 0.01 eV if it's less.

| Hop | The band's energies in the larger box (eV) | Forward and back there (eV) | In the first box (eV) |
| --- | --- | --- | --- |
| 2 | 0.000, 0.093, 0.558, 1.238, 1.657, 1.710, 1.457, 0.416, 0.000 | 1.710, 1.710 | 1.771, 1.772 |
| 5 | 0.000, 0.110, 0.416, 0.758, 0.860, 0.723, 0.384, 0.104, -0.007 | 0.860, 0.867 | 1.093, 1.092 |

An O vacancy crosses the crystal within the (0 0 1) planes over 1.09 ± 0.23 eV and in all three directions over 2.79 ± 0.06 eV. The error is the change in the limiting hop's own barrier in a larger box,
  though a way in more directions may need an earlier row's hop too, and share its error. It leaves out any change in that hop's height above the lowest vacancy, and the potential's own error.

With no vacancies put in, no diffusion of O through the framework was resolved in 40 ps at up to 1125 K.

### Hops of a Cs vacancy

Taking out one Cs ion leaves a cell of charge -1, by the nominal charges, and that was given to the potential. The box was 3×3×1 cells, with 162 sites and a width of 11.7 Å. All energies are differences at one charge. In P4/nmm the cell's 2 Cs sites are of 1 kind, with 3 distinct hops of up to 6.5 Å. All were calculated. A longer hop, or a way through another element's sites, can be easier, so the barriers below are upper bounds in that respect.

For each hop both ends were relaxed, and a band of seven images between them was relaxed with its highest image climbing to the saddle, until no nudged force was over 0.03 eV/Å. Each band follows, with the moving ion's fractional coordinates. Energies are measured from the lowest point of all the bands, which is the vacancy's lowest form and can lie between two sites. A band can settle on a ridge or fail to converge, so those that failed, and those within 0.25 eV of the highest crossing, were tried twice more from other starts. The lowest is kept.

Hop 1 takes the ion from the site of atom 17 in cell [−1 0 0] to that of atom 17. At the highest image its neighbours are O at 2.61, O at 2.62, Na at 2.98, Cs at 3.51, Cs at 3.51, Na at 3.90 Å. The tries that converged had saddles at 0.561, 0.561 and 0.562 eV.

| Path (Å) | x | y | z | Energy (eV) |
| --- | --- | --- | --- | --- |
| 0.00 | -0.971 | 0.500 | 0.574 | 0.000 |
| 0.51 | -0.871 | 0.500 | 0.573 | 0.052 |
| 1.02 | -0.758 | 0.500 | 0.570 | 0.222 |
| 1.55 | -0.633 | 0.500 | 0.567 | 0.447 |
| 2.07 | -0.502 | 0.500 | 0.566 | 0.561 |
| 2.58 | -0.375 | 0.500 | 0.567 | 0.460 |
| 3.09 | -0.252 | 0.500 | 0.569 | 0.241 |
| 3.61 | -0.136 | 0.500 | 0.572 | 0.061 |
| 4.15 | -0.030 | 0.499 | 0.574 | 0.000 |

Hop 2 takes the ion from the site of atom 18 in cell [−1 0 0] to that of atom 17. At the highest image its neighbours are O at 3.02, O at 3.03, Cs at 3.63, Cs at 3.63, Cs at 3.64, Cs at 3.64 Å. The tries that converged had saddles at 0.492, 0.490 and 0.493 eV.

| Path (Å) | x | y | z | Energy (eV) |
| --- | --- | --- | --- | --- |
| 0.00 | -0.490 | 0.010 | 0.429 | 0.002 |
| 0.58 | -0.436 | 0.063 | 0.437 | 0.035 |
| 1.16 | -0.376 | 0.122 | 0.454 | 0.187 |
| 1.75 | -0.314 | 0.184 | 0.476 | 0.398 |
| 2.34 | -0.251 | 0.248 | 0.500 | 0.490 |
| 2.93 | -0.188 | 0.310 | 0.523 | 0.403 |
| 3.52 | -0.126 | 0.373 | 0.545 | 0.193 |
| 4.11 | -0.064 | 0.434 | 0.563 | 0.035 |
| 4.71 | -0.009 | 0.489 | 0.571 | 0.002 |

Hop 3 takes the ion from the site of atom 17 in cell [−1 −1 0] to that of atom 17. At the highest image its neighbours are O at 2.28, Cs at 3.27, Cs at 3.43, Cs at 3.45, Na at 3.54, Na at 3.54 Å.

| Path (Å) | x | y | z | Energy (eV) |
| --- | --- | --- | --- | --- |
| 0.00 | -0.998 | -0.497 | 0.574 | 0.001 |
| 0.95 | -0.910 | -0.413 | 0.573 | 0.188 |
| 1.87 | -0.792 | -0.299 | 0.570 | 0.894 |
| 2.78 | -0.651 | -0.161 | 0.567 | 1.961 |
| 3.69 | -0.495 | -0.006 | 0.567 | 2.570 |
| 4.63 | -0.334 | 0.157 | 0.567 | 1.929 |
| 5.57 | -0.192 | 0.302 | 0.570 | 0.831 |
| 6.50 | -0.080 | 0.417 | 0.573 | 0.163 |
| 7.41 | -0.001 | 0.498 | 0.574 | 0.000 |

A hop's forward barrier is its saddle less its start, and its backward one the saddle less its end. The last column is the furthest that any other atom ends from where it began, which is large when the hop rearranges its surroundings.

| Hop | Length (Å) | Start (eV) | Saddle (eV) | End (eV) | Forward (eV) | Back (eV) | Steps | Others move (Å) |
| --- | --- | --- | --- | --- | --- | --- | --- | --- |
| 1 | 3.89 | 0.000 | 0.561 | 0.000 | 0.561 | 0.561 | 47 | 0.22 |
| 2 | 3.93 | 0.002 | 0.490 | 0.002 | 0.489 | 0.489 | 42 | 0.19 |
| 3 | 5.50 | 0.001 | 2.570 | 0.000 | 2.569 | 2.570 | 57 | 0.26 |

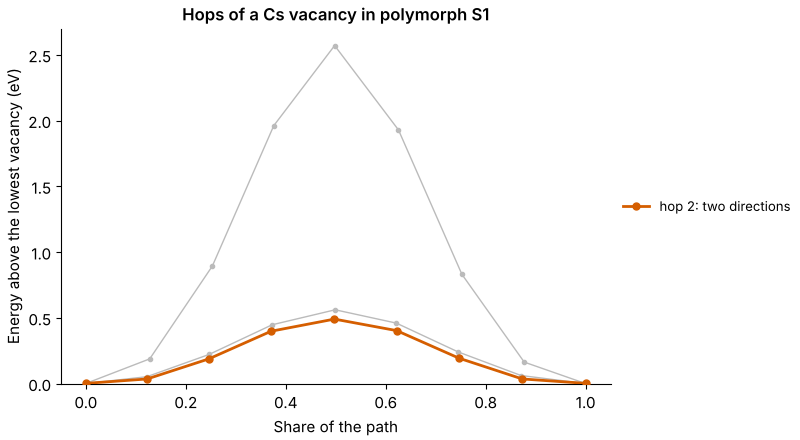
The energy along 3 hops of a Cs vacancy in polymorph S1, with a point for each image of the band. The coloured ones are those that first open a way across the crystal.

The ends also give a vacancy's energy on each kind of site. Where the lowest and highest differ, the vacancy can relax in more than one way.

| Atoms | Lowest end (eV) | Highest end (eV) |
| --- | --- | --- |
| 17 and 18 | 0.000 | 0.002 |

An easy hop may only rattle a vacancy between two sites. So the hops and their copies under the symmetry were added in order of their saddles, until they joined a site to its own image in another cell. That saddle, measured from the lowest vacancy, is the barrier to crossing the crystal.

| Crosses | Barrier (eV) | Set by hop |
| --- | --- | --- |
| within the (0 0 1) planes | 0.490 | 2 |

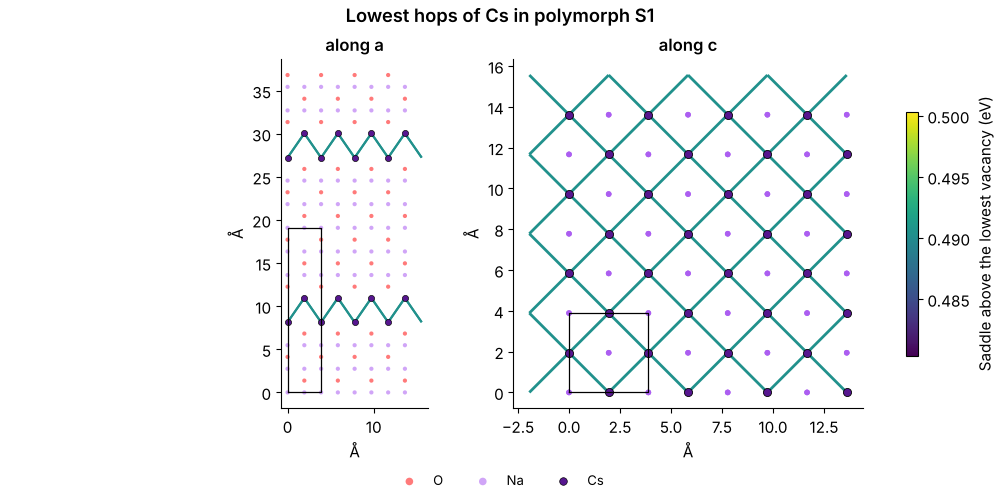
The Cs sites of polymorph S1 (outlined) and the hops between them whose saddles lie at most 0.49 eV above the lowest vacancy, drawn as straight lines and coloured by that height. They cross the crystal within the (0 0 1) planes. The black outline is the smallest cell (a, b, c = 3.89, 3.89, 19.10 Å; α, β, γ = 90°, 90°, 90°), whose axes needn't be the conventional cell's. Hops that overlap in projection may lie at different depths.

A vacancy's strain and charge reach its images, so the limiting hop was found again in 5×5×1 cells (450 sites, 19.1 Å wide). The largest of the changes in a hop's forward barrier, its backward barrier and its saddle's height above the band's lowest point is taken as the error, or 0.01 eV if it's less.

| Hop | The band's energies in the larger box (eV) | Forward and back there (eV) | In the first box (eV) |
| --- | --- | --- | --- |
| 2 | 0.000, 0.051, 0.241, 0.468, 0.572, 0.468, 0.231, 0.045, 0.000 | 0.572, 0.572 | 0.489, 0.489 |

A Cs vacancy crosses the crystal within the (0 0 1) planes over 0.49 ± 0.08 eV. The error is the change in the limiting hop's own barrier in a larger box,
  though a way in more directions may need an earlier row's hop too, and share its error. It leaves out any change in that hop's height above the lowest vacancy, and the potential's own error. No chain of the hops tried crosses it in the third direction.

With no vacancies put in, no diffusion of Cs through the framework was resolved in 40 ps at up to 1125 K.

### Diffusion of Na with vacancies

A perfect crystal this small has no vacancies, so 3 of its 160 Na ions were taken out, the first at random and the rest far from it, and the cell was given a charge of -3. That stands for a doped sample whose dopants don't trap the vacancies. Each run had the lattice of the perfect crystal at its temperature, settled for 10 ps and was followed for 120 ps. D is a sixth of the slope of the mean squared displacement, between a tenth and four tenths of the run, with an error from resampling the ions. A hop is a move of over 1.8 Å in 2 ps. A run counts if under a tenth of the other atoms ended over 2 Å from where they began, and either D is over three times its error with ten ions beyond 2 Å, or over twice its error with five beyond 6 Å.

| Time (ps) | 330 K (Å²) | 530 K (Å²) | 730 K (Å²) | 930 K (Å²) | 1120 K (Å²) |
| --- | --- | --- | --- | --- | --- |
| 0.1 | 0.110 | 0.185 | 0.272 | 0.359 | 0.465 |
| 0.2 | 0.102 | 0.186 | 0.299 | 0.424 | 0.599 |
| 0.3 | 0.082 | 0.152 | 0.257 | 0.389 | 0.597 |
| 0.6 | 0.087 | 0.162 | 0.275 | 0.412 | 0.631 |
| 1.1 | 0.088 | 0.166 | 0.296 | 0.454 | 0.712 |
| 2.0 | 0.086 | 0.173 | 0.335 | 0.538 | 0.878 |
| 3.6 | 0.087 | 0.191 | 0.403 | 0.684 | 1.151 |
| 6.6 | 0.088 | 0.220 | 0.519 | 0.939 | 1.683 |
| 12.0 | 0.088 | 0.267 | 0.710 | 1.349 | 2.599 |
| 18.0 | 0.091 | 0.320 | 0.931 | 1.831 | 3.648 |
| 24.0 | 0.095 | 0.374 | 1.142 | 2.272 | 4.722 |
| 30.0 | 0.093 | 0.437 | 1.349 | 2.687 | 5.738 |
| 36.0 | 0.092 | 0.507 | 1.575 | 3.181 | 6.877 |
| 42.0 | 0.091 | 0.585 | 1.793 | 3.676 | 8.002 |
| 48.0 | 0.099 | 0.655 | 1.952 | 4.137 | 9.208 |

The Nernst–Einstein conductivity is σ = n q² D / kT, which takes the ions to move independently. The second conductivity uses the displacement of all the ions together over 5 ps, which includes their correlations but is noisier, and counts hops that are later undone. Where under two ions went beyond 6 Å, the motion may be only local, and both are upper limits.

| T (K) | Hops | Ions beyond 2 Å | Beyond 6 Å | Other atoms moved (%) | D (cm²/s) | Principal values of D (cm²/s) | σ, independent (S/cm) | σ, together (S/cm) |
| --- | --- | --- | --- | --- | --- | --- | --- | --- |
| 330 | 1 | 1 | 0 | 0 | not resolved |  |  |  |
| 530 | 25 | 22 | 0 | 0 | at most 1.81e-7 ± 4.06e-8 | 2.18e-7, 1.86e-7, 1.40e-7 | 2.05e-2 | 3.85e-2 ± 6.77e-3 |
| 730 | 93 | 57 | 5 | 0 | 5.84e-7 ± 8.34e-8 | 6.88e-7, 5.92e-7, 4.70e-7 | 4.70e-2 | 9.15e-2 ± 2.11e-2 |
| 930 | 192 | 108 | 6 | 0 | 1.29e-6 ± 1.11e-7 | 1.49e-6, 1.48e-6, 8.88e-7 | 7.92e-2 | 1.23e-1 ± 2.64e-2 |
| 1120 | 336 | 121 | 30 | 0 | 3.04e-6 ± 2.83e-7 | 3.39e-6, 3.13e-6, 2.62e-6 | 1.52e-1 | 2.32e-1 ± 4.03e-2 |

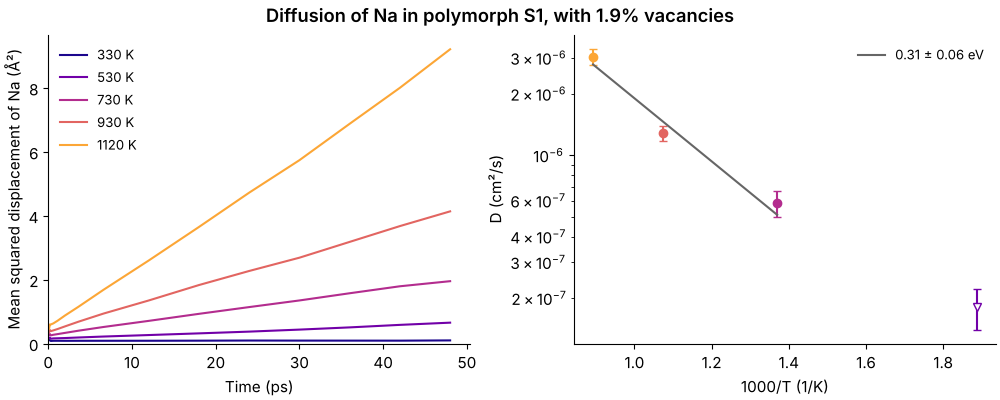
The mean squared displacement of Na in polymorph S1 with 1.9% of its sites empty, and its diffusion coefficient against inverse temperature in the runs with a resolved D and an intact framework, with the fitted line. Open triangles are upper limits, from runs in which under two ions went 6 Å, and no line is fitted to them.

At 1120 K the slope is 0.1827 Å²/ps, so D = 0.1827/6 Å²/ps = 3.04 × 10⁻⁶ cm²/s. There n = 157/5234 Å³ = 3.00 × 10²² cm⁻³, q = e and kT = 0.0965 eV. So σ = 3.00 × 10²² × 1.602 × 10⁻¹⁹ × 3.04 × 10⁻⁶ / 0.0965 = 1.52 × 10⁻¹ S/cm.

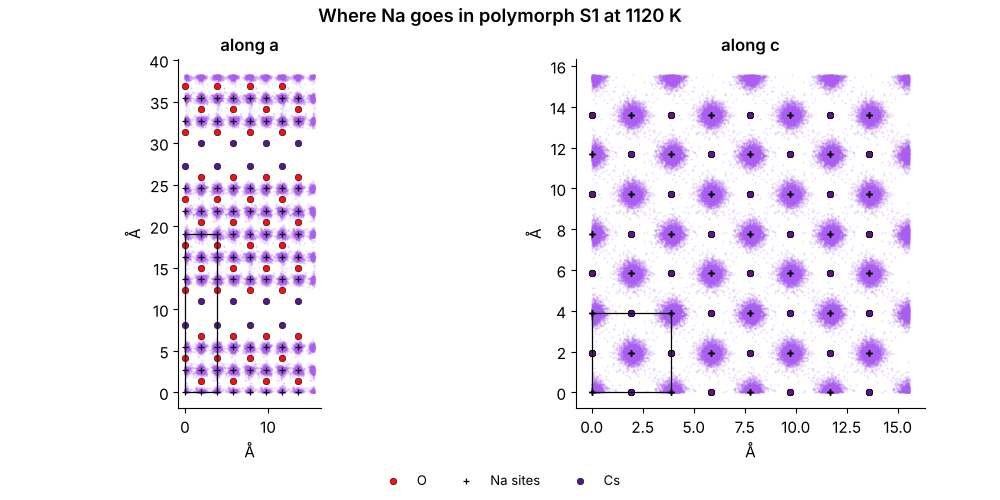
The positions that Na took in polymorph S1 at 1120 K (small dots), from 40 frames folded into one cell and repeated. Crosses are its sites at rest, and circles the other atoms.

A line through ln D against 1/kT, for the 3 runs that count and have two ions beyond 6 Å, gives D = 6.6 × 10⁻⁵ cm²/s × exp(−0.306 eV / kT), with χ² = 3.8 for each degree of freedom. The line's errors come from those of its points, enlarged if they scatter by more.

With 3 vacancies on 160 Na sites (1.9%), Na has a D of 3.0 × 10⁻⁶ cm²/s at 1120 K, which by Nernst and Einstein is a conductivity of 1.5 × 10⁻¹ S/cm. From the runs at 730, 930 and 1120 K the activation energy is 0.31 ± 0.06 eV. That error takes the ions as independent, and so is too small where few vacancies make all the hops. The runs span too little to carry that line further. The number of vacancies was chosen and not calculated, and an undoped crystal would usually have far fewer and conduct less.

At 1120 K the least principal value of D is 77% of the greatest, so the ions cross the crystal in all three directions, by ways for which there is no converged band.

## NMR shieldings of CsNa5O3, polymorph S1

A magnetic field drives currents in the electrons, whose own field at a nucleus is −σB. The shielding tensor σ has principal values σ₁₁ ≤ σ₂₂ ≤ σ₃₃. Their mean is the isotropic shielding, which places a line under fast spinning. The span σ₃₃ − σ₁₁ and the skew, 3(mean − σ₂₂)/span, give the shape of a powder's line at rest. A spectrum shows shifts and not shieldings, δ = σ(reference) − σ, so each reference here is calculated too.

VASP finds the currents by linear response with gauge-including projectors (GIPAW), at a cutoff of 600 eV and with scalar relativity. It has that response neither for hybrids nor with the kinetic-energy density, so the functional is r²SCAN-L, the form of r²SCAN that takes the density's Laplacian in its place, on the structures as r²SCAN+rVV10 relaxed them. Its gaps are too narrow, which tends to stretch the differences between sites. The k-meshes are moved off Γ, which makes them converge faster, and each crystal is run on two. Their difference is the error bar, which leaves out the functional's error, vibrations and spin–orbit coupling.

VASP lists each atom's tensor without and with the field of the sample's own magnetisation. The first is used here, and that field is added for a sphere from the valence electrons' susceptibility, since spherical cores add nothing to another nucleus's isotropic shielding. VASP has two approximations to that susceptibility, and this is the one called vGv, whereas its own second column takes pGv. The tensors are then averaged over the crystal's symmetry, of which VASP may use only a part.

Polymorph S1 has the space group P4/nmm and 18 atoms in its cell.

For reference, Na2O and Cs2O are relaxed in the same way and put through the same calculation. They made up the lowest mixture of competing phases at 0 K in the learned potential of the structure search. DFT may favour another mixture, so a sample that split could hold other phases, with other spectra.

### CsNa5O3, polymorph S1

Within 0.02 Å its space group is P4/nmm, and its cell of 18 atoms has these vectors in Å, which fix x, y and z: a₁ = (3.8768, 0.0000, 0.0000); a₂ = (0.0000, 3.8768, 0.0000); a₃ = (0.0000, 0.0000, 18.9839). Each atom's number in VASP's tables for this cell (a supercell has its own), its site and its fractional coordinates are:

```
  1 O1    0.00000 0.50000 0.92812
  2 O1    0.50000 0.00000 0.07188
  3 O2    0.00000 0.50000 0.64312
  4 O3    0.50000 0.00000 0.78423
  5 O3    0.00000 0.50000 0.21577
  6 O2    0.50000 0.00000 0.35688
  7 Na1   0.50000 0.50000 0.85620
  8 Na1   0.00000 0.00000 0.14380
  9 Na2   0.50000 0.50000 0.00000
 10 Na2   0.00000 0.00000 0.00000
 11 Na1   0.00000 0.00000 0.85620
 12 Na3   0.50000 0.50000 0.71336
 13 Na3   0.00000 0.00000 0.71336
 14 Na1   0.50000 0.50000 0.14380
 15 Na3   0.50000 0.50000 0.28664
 16 Na3   0.00000 0.00000 0.28664
 17 Cs1   0.50000 0.00000 0.57370
 18 Cs1   0.00000 0.50000 0.42630
```

| Site | Atoms in the cell | Neighbours (within 1.2 times either atom's nearest, as they are or scaled by covalent radii, with no atom but hydrogen between; a cation among anions lists only those) |
| --- | --- | --- |
| O1 | 2 | 8 Na at 2.37 Å |
| O2 | 2 | 4 Na at 2.35 Å; 4 Cs at 3.04 Å |
| O3 | 2 | 8 Na at 2.36–2.37 Å |
| Na1 | 4 | 4 O at 2.37 Å |
| Na2 | 2 | 4 O at 2.37 Å |
| Na3 | 4 | 4 O at 2.35–2.36 Å |
| Cs1 | 2 | 4 O at 3.04 Å |

The main mesh makes the crystal repeat after at least 38 Å, with 200 k-points. On it r²SCAN-L's least direct gap is 2.35 eV. VASP's susceptibility, in 10⁻⁶ cm³ per mole of cells, and its tensors, in ppm, are:

```
Approximate magnetic susceptibility, vGv (10^-6 cm^3/mole)
     1       -142.151808          0.000000          0.000000
     2          0.000000       -142.151808          0.000000
     3          0.000000          0.000000       -141.153048

CSA tensor (J. Mason, Solid State Nucl. Magn. Reson. 2, 285 (1993))
  for chemical shielding  (including the isotropic core contribution)
  BDIR labels direction of applied magnetic field (i.e. B0)
  For BDIR==1, B0 along x-axis, etc.
  Induced field listed along cartesian directions for each BDIR
 ------------------------------------------------------------------------------------------
                 EXCLUDING G=0 CONTRIBUTION              INCLUDING G=0 CONTRIBUTION
 ------------------------------------------------------------------------------------------
  ion  BDIR            X           Y           Z                X           Y           Z
          (   iso_shield        span        skew ) (   iso_shield        span        skew )
 ------------------------------------------------------------------------------------------
    1     1     211.4422      0.0000      0.0000         219.3917      0.0000      0.0000
          2       0.0000    211.4422      0.0000           0.0000    219.3917      0.0000
          3       0.0000     -0.0000    213.7871           0.0000     -0.0000    221.6692
          (     212.2238      2.3449      1.0000 ) (     220.1508      2.2775      1.0000 )
    2     1     211.4422      0.0000      0.0000         219.3917      0.0000      0.0000
          2       0.0000    211.4422     -0.0000           0.0000    219.3917     -0.0000
          3       0.0000     -0.0000    213.7871           0.0000     -0.0000    221.6692
          (     212.2238      2.3449      1.0000 ) (     220.1508      2.2775      1.0000 )
    3     1    -113.6043     -0.0000      0.0000        -105.6548     -0.0000      0.0000
          2       0.0000   -113.6043      0.0000           0.0000   -105.6548      0.0000
          3       0.0000      0.0000   -102.1501           0.0000      0.0000    -94.2680
          (    -109.7862     11.4542      1.0000 ) (    -101.8592     11.3868      1.0000 )
    4     1     199.2880      0.0000      0.0000         207.2375      0.0000      0.0000
          2      -0.0000    199.2880      0.0000          -0.0000    207.2375      0.0000
          3       0.0000      0.0000    210.1132           0.0000      0.0000    217.9952
          (     202.8964     10.8252      1.0000 ) (     210.8234     10.7578      1.0000 )
    5     1     199.2880      0.0000      0.0000         207.2375      0.0000      0.0000
          2       0.0000    199.2880      0.0000           0.0000    207.2375      0.0000
          3       0.0000      0.0000    210.1132           0.0000      0.0000    217.9952
          (     202.8964     10.8252      1.0000 ) (     210.8234     10.7578      1.0000 )
    6     1    -113.6043      0.0000      0.0000        -105.6548      0.0000      0.0000
          2       0.0000   -113.6043      0.0000           0.0000   -105.6548      0.0000
          3       0.0000      0.0000   -102.1501           0.0000      0.0000    -94.2680
          (    -109.7862     11.4542      1.0000 ) (    -101.8592     11.3868      1.0000 )
    7     1     499.2673      0.0000      0.0000         507.2168      0.0000      0.0000
          2       0.0000    498.8443      0.0000           0.0000    506.7938      0.0000
          3      -0.0000     -0.0000    498.6779          -0.0000     -0.0000    506.5600
          (     498.9298      0.5894      0.4354 ) (     506.8569      0.6568      0.2880 )
    8     1     499.2673     -0.0000      0.0000         507.2168     -0.0000      0.0000
          2       0.0000    498.8443     -0.0000           0.0000    506.7938     -0.0000
          3       0.0000      0.0000    498.6779           0.0000      0.0000    506.5600
          (     498.9298      0.5894      0.4354 ) (     506.8569      0.6568      0.2880 )
    9     1     498.8745      0.0000      0.0000         506.8239      0.0000      0.0000
          2      -0.0000    498.8745      0.0000          -0.0000    506.8239      0.0000
          3       0.0000      0.0000    498.7289           0.0000      0.0000    506.6109
          (     498.8259      0.1456     -1.0000 ) (     506.7529      0.2130     -1.0000 )
   10     1     498.8745     -0.0000      0.0000         506.8239     -0.0000      0.0000
          2       0.0000    498.8745     -0.0000           0.0000    506.8239     -0.0000
          3      -0.0000      0.0000    498.7289          -0.0000      0.0000    506.6109
          (     498.8259      0.1456     -1.0000 ) (     506.7529      0.2130     -1.0000 )
   11     1     498.8443     -0.0000      0.0000         506.7938     -0.0000      0.0000
          2       0.0000    499.2673     -0.0000           0.0000    507.2168     -0.0000
          3       0.0000      0.0000    498.6779           0.0000      0.0000    506.5600
          (     498.9298      0.5894      0.4354 ) (     506.8569      0.6568      0.2880 )
   12     1     500.7776      0.0000      0.0000         508.7271      0.0000      0.0000
          2       0.0000    500.4885      0.0000           0.0000    508.4379      0.0000
          3       0.0000      0.0000    495.5028           0.0000      0.0000    503.3848
          (     498.9229      5.2748     -0.8904 ) (     506.8499      5.3423     -0.8918 )
   13     1     500.4885      0.0000      0.0000         508.4379      0.0000      0.0000
          2       0.0000    500.7776      0.0000           0.0000    508.7271      0.0000
          3      -0.0000      0.0000    495.5028          -0.0000      0.0000    503.3848
          (     498.9229      5.2748     -0.8904 ) (     506.8499      5.3423     -0.8918 )
   14     1     498.8443     -0.0000      0.0000         506.7938     -0.0000      0.0000
          2       0.0000    499.2673      0.0000           0.0000    507.2168      0.0000
          3       0.0000      0.0000    498.6779           0.0000      0.0000    506.5600
          (     498.9298      0.5894      0.4354 ) (     506.8569      0.6568      0.2880 )
   15     1     500.4885     -0.0000      0.0000         508.4379     -0.0000      0.0000
          2      -0.0000    500.7776      0.0000          -0.0000    508.7271      0.0000
          3      -0.0000      0.0000    495.5028          -0.0000      0.0000    503.3848
          (     498.9229      5.2748     -0.8904 ) (     506.8499      5.3423     -0.8918 )
   16     1     500.7776      0.0000      0.0000         508.7271      0.0000      0.0000
          2       0.0000    500.4885      0.0000           0.0000    508.4379      0.0000
          3       0.0000      0.0000    495.5028           0.0000      0.0000    503.3848
          (     498.9229      5.2748     -0.8904 ) (     506.8499      5.3423     -0.8918 )
   17     1    5247.1674      0.0000      0.0000        5255.1168      0.0000      0.0000
          2       0.0000   5247.1674      0.0000           0.0000   5255.1168      0.0000
          3       0.0000      0.0000   5280.4726           0.0000      0.0000   5288.3546
          (    5258.2691     33.3052      1.0000 ) (    5266.1961     33.2378      1.0000 )
   18     1    5247.1674      0.0000      0.0000        5255.1168      0.0000      0.0000
          2       0.0000   5247.1674      0.0000           0.0000   5255.1168      0.0000
          3       0.0000      0.0000   5280.4726           0.0000      0.0000   5288.3546
          (    5258.2691     33.3052      1.0000 ) (    5266.1961     33.2378      1.0000 )
```

The susceptibility's mean is -141.8. For a cell of 285.3 Å³ that is -0.825×10⁻⁶ by volume, so the sample's own field adds −(8π/3) × (-0.825) = 6.91 ppm. Atom 1's tensor without that term has the diagonal 211.44, 211.44, 213.79, whose mean is 212.22. With the term, and averaged over like atoms, O1 has 219.14 ppm. Like atoms differ by at most 0.00 ppm before they are averaged.

| Site | σ₁₁ | σ₂₂ | σ₃₃ | Isotropic |
| --- | --- | --- | --- | --- |
| O1 | 218.4 | 218.4 | 220.7 | 219.1 |
| O2 | -106.7 | -106.7 | -95.3 | -102.9 |
| O3 | 206.2 | 206.2 | 217.0 | 209.8 |
| Na1 | 505.6 | 505.8 | 506.2 | 505.8 |
| Na2 | 505.6 | 505.8 | 505.8 | 505.7 |
| Na3 | 502.4 | 507.4 | 507.7 | 505.8 |
| Cs1 | 5254.1 | 5254.1 | 5287.4 | 5265.2 |

The coarser mesh makes the crystal repeat after at least 27.1 Å, with 98 k-points. On it r²SCAN-L's least direct gap is 2.49 eV. VASP's susceptibility, in 10⁻⁶ cm³ per mole of cells, and its tensors, in ppm, are:

```
Approximate magnetic susceptibility, vGv (10^-6 cm^3/mole)
     1       -141.565229          0.000000         -0.000000
     2          0.000000       -141.565229          0.000000
     3          0.000000          0.000000       -140.431386

CSA tensor (J. Mason, Solid State Nucl. Magn. Reson. 2, 285 (1993))
  for chemical shielding  (including the isotropic core contribution)
  BDIR labels direction of applied magnetic field (i.e. B0)
  For BDIR==1, B0 along x-axis, etc.
  Induced field listed along cartesian directions for each BDIR
 ------------------------------------------------------------------------------------------
                 EXCLUDING G=0 CONTRIBUTION              INCLUDING G=0 CONTRIBUTION
 ------------------------------------------------------------------------------------------
  ion  BDIR            X           Y           Z                X           Y           Z
          (   iso_shield        span        skew ) (   iso_shield        span        skew )
 ------------------------------------------------------------------------------------------
    1     1     212.5394      0.0000      0.0000         220.4572      0.0000      0.0000
          2       0.0000    212.5394      0.0000           0.0000    220.4572      0.0000
          3       0.0000      0.0000    215.4953           0.0000     -0.0000    223.3381
          (     213.5247      2.9560      1.0000 ) (     221.4175      2.8809      1.0000 )
    2     1     212.5394      0.0000      0.0000         220.4572      0.0000      0.0000
          2       0.0000    212.5394     -0.0000           0.0000    220.4572     -0.0000
          3       0.0000      0.0000    215.4953           0.0000      0.0000    223.3381
          (     213.5247      2.9560      1.0000 ) (     221.4175      2.8809      1.0000 )
    3     1    -113.0215      0.0000      0.0000        -105.1037      0.0000      0.0000
          2       0.0000   -113.0215      0.0000           0.0000   -105.1037      0.0000
          3       0.0000      0.0000   -100.5605           0.0000      0.0000    -92.7177
          (    -108.8679     12.4610      1.0000 ) (    -100.9751     12.3860      1.0000 )
    4     1     200.0195      0.0000      0.0000         207.9373      0.0000      0.0000
          2       0.0000    200.0195      0.0000           0.0000    207.9373      0.0000
          3       0.0000      0.0000    211.2881           0.0000      0.0000    219.1309
          (     203.7757     11.2687      1.0000 ) (     211.6685     11.1936      1.0000 )
    5     1     200.0195     -0.0000      0.0000         207.9373     -0.0000      0.0000
          2      -0.0000    200.0195      0.0000          -0.0000    207.9373      0.0000
          3       0.0000      0.0000    211.2881           0.0000      0.0000    219.1309
          (     203.7757     11.2687      1.0000 ) (     211.6685     11.1936      1.0000 )
    6     1    -113.0215      0.0000      0.0000        -105.1037      0.0000      0.0000
          2      -0.0000   -113.0215     -0.0000          -0.0000   -105.1037     -0.0000
          3       0.0000     -0.0000   -100.5605           0.0000     -0.0000    -92.7177
          (    -108.8679     12.4610      1.0000 ) (    -100.9751     12.3860      1.0000 )
    7     1     499.3597      0.0000      0.0000         507.2776      0.0000      0.0000
          2       0.0000    498.9401      0.0000           0.0000    506.8579      0.0000
          3       0.0000      0.0000    498.7785           0.0000     -0.0000    506.6212
          (     499.0261      0.5813      0.4441 ) (     506.9189      0.6563      0.2790 )
    8     1     499.3597      0.0000      0.0000         507.2776      0.0000      0.0000
          2       0.0000    498.9401      0.0000           0.0000    506.8579      0.0000
          3       0.0000      0.0000    498.7785           0.0000     -0.0000    506.6212
          (     499.0261      0.5813      0.4441 ) (     506.9189      0.6563      0.2790 )
    9     1     498.9886     -0.0000      0.0000         506.9064     -0.0000      0.0000
          2       0.0000    498.9886      0.0000           0.0000    506.9064      0.0000
          3       0.0000     -0.0000    498.8511           0.0000     -0.0000    506.6938
          (     498.9427      0.1375     -1.0000 ) (     506.8355      0.2126     -1.0000 )
   10     1     498.9886      0.0000      0.0000         506.9064      0.0000      0.0000
          2      -0.0000    498.9886      0.0000          -0.0000    506.9064      0.0000
          3       0.0000     -0.0000    498.8511           0.0000     -0.0000    506.6938
          (     498.9427      0.1375     -1.0000 ) (     506.8355      0.2126     -1.0000 )
   11     1     498.9401     -0.0000      0.0000         506.8579     -0.0000      0.0000
          2      -0.0000    499.3597      0.0000          -0.0000    507.2776      0.0000
          3       0.0000      0.0000    498.7785           0.0000     -0.0000    506.6212
          (     499.0261      0.5813      0.4441 ) (     506.9189      0.6563      0.2790 )
   12     1     500.8370     -0.0000      0.0000         508.7548     -0.0000      0.0000
          2      -0.0000    500.5291      0.0000          -0.0000    508.4469      0.0000
          3       0.0000      0.0000    495.5573           0.0000     -0.0000    503.4001
          (     498.9745      5.2797     -0.8833 ) (     506.8673      5.3548     -0.8850 )
   13     1     500.5291     -0.0000      0.0000         508.4469     -0.0000      0.0000
          2       0.0000    500.8370      0.0000           0.0000    508.7548      0.0000
          3       0.0000     -0.0000    495.5573           0.0000     -0.0000    503.4001
          (     498.9745      5.2797     -0.8833 ) (     506.8673      5.3548     -0.8850 )
   14     1     498.9401     -0.0000      0.0000         506.8579     -0.0000      0.0000
          2      -0.0000    499.3597      0.0000          -0.0000    507.2776      0.0000
          3       0.0000      0.0000    498.7785           0.0000     -0.0000    506.6212
          (     499.0261      0.5813      0.4441 ) (     506.9189      0.6563      0.2790 )
   15     1     500.5291     -0.0000      0.0000         508.4469     -0.0000      0.0000
          2       0.0000    500.8370      0.0000           0.0000    508.7548      0.0000
          3       0.0000      0.0000    495.5573           0.0000     -0.0000    503.4001
          (     498.9745      5.2797     -0.8833 ) (     506.8673      5.3548     -0.8850 )
   16     1     500.8370     -0.0000      0.0000         508.7548     -0.0000      0.0000
          2      -0.0000    500.5291      0.0000          -0.0000    508.4469      0.0000
          3       0.0000      0.0000    495.5573           0.0000     -0.0000    503.4001
          (     498.9745      5.2797     -0.8833 ) (     506.8673      5.3548     -0.8850 )
   17     1    5247.2165      0.0000      0.0000        5255.1343      0.0000      0.0000
          2       0.0000   5247.2165      0.0000           0.0000   5255.1343      0.0000
          3       0.0000      0.0000   5281.7999           0.0000     -0.0000   5289.6427
          (    5258.7443     34.5834      1.0000 ) (    5266.6371     34.5084      1.0000 )
   18     1    5247.2165      0.0000      0.0000        5255.1343      0.0000      0.0000
          2       0.0000   5247.2165      0.0000           0.0000   5255.1343      0.0000
          3       0.0000      0.0000   5281.7999           0.0000      0.0000   5289.6427
          (    5258.7443     34.5834      1.0000 ) (    5266.6371     34.5084      1.0000 )
```

The susceptibility's mean is -141.2. For a cell of 285.3 Å³ that is -0.822×10⁻⁶ by volume, so the sample's own field adds −(8π/3) × (-0.822) = 6.88 ppm. Atom 1's tensor without that term has the diagonal 212.54, 212.54, 215.50, whose mean is 213.52. With the term, and averaged over like atoms, O1 has 220.41 ppm. Like atoms differ by at most 0.00 ppm before they are averaged.

| Site | σ₁₁ | σ₂₂ | σ₃₃ | Isotropic |
| --- | --- | --- | --- | --- |
| O1 | 219.4 | 219.4 | 222.3 | 220.4 |
| O2 | -106.1 | -106.1 | -93.7 | -102.0 |
| O3 | 206.9 | 206.9 | 218.1 | 210.7 |
| Na1 | 505.6 | 505.8 | 506.3 | 505.9 |
| Na2 | 505.7 | 505.9 | 505.9 | 505.8 |
| Na3 | 502.4 | 507.4 | 507.7 | 505.9 |
| Cs1 | 5254.1 | 5254.1 | 5288.6 | 5265.6 |

| Site | Atoms | Isotropic shielding (ppm) | Span (ppm) | Skew |
| --- | --- | --- | --- | --- |
| O1 | 2 | 219.1 ± 1.3 | 2.3 ± 0.6 | +1.00 |
| O2 | 2 | -102.9 ± 0.9 | 11.4 ± 1.0 | +1.00 |
| O3 | 2 | 209.8 ± 0.8 | 10.8 ± 0.4 | +1.00 |
| Na1 | 4 | 505.8 ± 0.1 | 0.6 ± <0.1 | +0.33 |
| Na2 | 2 | 505.7 ± 0.1 | 0.2 ± <0.1 | none |
| Na3 | 4 | 505.8 ± <0.1 | 5.3 ± <0.1 | -0.89 |
| Cs1 | 2 | 5265.2 ± 0.4 | 33.3 ± 1.3 | +1.00 |

### Na2O, a competing phase

Within 0.02 Å its space group is Fm-3m, and its cell of 3 atoms has these vectors in Å, which fix x, y and z: a₁ = (0.0000, 2.7297, 2.7297); a₂ = (2.7297, 0.0000, 2.7297); a₃ = (2.7297, 2.7297, 0.0000). Each atom's number in VASP's tables for this cell (a supercell has its own), its site and its fractional coordinates are:

```
  1 O1    0.00000 0.00000 0.00000
  2 Na1   0.25000 0.25000 0.25000
  3 Na1   0.75000 0.75000 0.75000
```

| Site | Atoms in the cell | Neighbours (within 1.2 times either atom's nearest, as they are or scaled by covalent radii, with no atom but hydrogen between; a cation among anions lists only those) |
| --- | --- | --- |
| O1 | 1 | 8 Na at 2.36 Å |
| Na1 | 2 | 4 O at 2.36 Å |

The main mesh makes the crystal repeat after at least 38.2 Å, with 1372 k-points. On it r²SCAN-L's least direct gap is 2.53 eV. VASP's susceptibility, in 10⁻⁶ cm³ per mole of cells, and its tensors, in ppm, are:

```
Approximate magnetic susceptibility, vGv (10^-6 cm^3/mole)
     1        -18.880915          0.000000         -0.000000
     2          0.000000        -18.880915         -0.000000
     3          0.000000          0.000000        -18.880915

CSA tensor (J. Mason, Solid State Nucl. Magn. Reson. 2, 285 (1993))
  for chemical shielding  (including the isotropic core contribution)
  BDIR labels direction of applied magnetic field (i.e. B0)
  For BDIR==1, B0 along x-axis, etc.
  Induced field listed along cartesian directions for each BDIR
 ------------------------------------------------------------------------------------------
                 EXCLUDING G=0 CONTRIBUTION              INCLUDING G=0 CONTRIBUTION
 ------------------------------------------------------------------------------------------
  ion  BDIR            X           Y           Z                X           Y           Z
          (   iso_shield        span        skew ) (   iso_shield        span        skew )
 ------------------------------------------------------------------------------------------
    1     1     216.6216     -0.0000      0.0000         222.6510     -0.0000      0.0000
          2      -0.0000    216.6216     -0.0000          -0.0000    222.6510     -0.0000
          3      -0.0000     -0.0000    216.6216          -0.0000     -0.0000    222.6510
          (     216.6216      0.0000      0.0000 ) (     222.6510      0.0000      0.0000 )
    2     1     498.0187      0.0000     -0.0000         504.0480      0.0000     -0.0000
          2       0.0000    498.0187      0.0000           0.0000    504.0480      0.0000
          3       0.0000      0.0000    498.0187           0.0000      0.0000    504.0480
          (     498.0187      0.0000      0.0000 ) (     504.0480      0.0000      0.0000 )
    3     1     498.0187      0.0000      0.0000         504.0480      0.0000      0.0000
          2       0.0000    498.0187      0.0000          -0.0000    504.0480      0.0000
          3      -0.0000     -0.0000    498.0187          -0.0000     -0.0000    504.0480
          (     498.0187      0.0000      0.0000 ) (     504.0480      0.0000      0.0000 )
```

The susceptibility's mean is -18.9. For a cell of 40.7 Å³ that is -0.771×10⁻⁶ by volume, so the sample's own field adds −(8π/3) × (-0.771) = 6.46 ppm. Atom 1's tensor without that term has the diagonal 216.62, 216.62, 216.62, whose mean is 216.62. With the term, and averaged over like atoms, O1 has 223.08 ppm. Like atoms differ by at most 0.00 ppm before they are averaged.

| Site | σ₁₁ | σ₂₂ | σ₃₃ | Isotropic |
| --- | --- | --- | --- | --- |
| O1 | 223.1 | 223.1 | 223.1 | 223.1 |
| Na1 | 504.5 | 504.5 | 504.5 | 504.5 |

The coarser mesh makes the crystal repeat after at least 27.3 Å, with 500 k-points. On it r²SCAN-L's least direct gap is 2.71 eV. VASP's susceptibility, in 10⁻⁶ cm³ per mole of cells, and its tensors, in ppm, are:

```
Approximate magnetic susceptibility, vGv (10^-6 cm^3/mole)
     1        -19.097359          0.000000         -0.000000
     2         -0.000000        -19.097359         -0.000000
     3          0.000000          0.000000        -19.097359

CSA tensor (J. Mason, Solid State Nucl. Magn. Reson. 2, 285 (1993))
  for chemical shielding  (including the isotropic core contribution)
  BDIR labels direction of applied magnetic field (i.e. B0)
  For BDIR==1, B0 along x-axis, etc.
  Induced field listed along cartesian directions for each BDIR
 ------------------------------------------------------------------------------------------
                 EXCLUDING G=0 CONTRIBUTION              INCLUDING G=0 CONTRIBUTION
 ------------------------------------------------------------------------------------------
  ion  BDIR            X           Y           Z                X           Y           Z
          (   iso_shield        span        skew ) (   iso_shield        span        skew )
 ------------------------------------------------------------------------------------------
    1     1     217.6611      0.0000      0.0000         223.8050      0.0000      0.0000
          2      -0.0000    217.6611      0.0000          -0.0000    223.8050      0.0000
          3      -0.0000      0.0000    217.6611          -0.0000      0.0000    223.8050
          (     217.6611      0.0000      0.0000 ) (     223.8050      0.0000      0.0000 )
    2     1     498.0579      0.0000      0.0000         504.2017      0.0000      0.0000
          2      -0.0000    498.0579     -0.0000          -0.0000    504.2017     -0.0000
          3       0.0000     -0.0000    498.0579           0.0000     -0.0000    504.2017
          (     498.0579      0.0000      0.0000 ) (     504.2017      0.0000      0.0000 )
    3     1     498.0579     -0.0000     -0.0000         504.2017     -0.0000     -0.0000
          2       0.0000    498.0579     -0.0000           0.0000    504.2017     -0.0000
          3       0.0000     -0.0000    498.0579           0.0000     -0.0000    504.2017
          (     498.0579      0.0000      0.0000 ) (     504.2017      0.0000      0.0000 )
```

The susceptibility's mean is -19.1. For a cell of 40.7 Å³ that is -0.780×10⁻⁶ by volume, so the sample's own field adds −(8π/3) × (-0.780) = 6.53 ppm. Atom 1's tensor without that term has the diagonal 217.66, 217.66, 217.66, whose mean is 217.66. With the term, and averaged over like atoms, O1 has 224.19 ppm. Like atoms differ by at most 0.00 ppm before they are averaged.

| Site | σ₁₁ | σ₂₂ | σ₃₃ | Isotropic |
| --- | --- | --- | --- | --- |
| O1 | 224.2 | 224.2 | 224.2 | 224.2 |
| Na1 | 504.6 | 504.6 | 504.6 | 504.6 |

| Site | Atoms | Isotropic shielding (ppm) | Span (ppm) | Skew |
| --- | --- | --- | --- | --- |
| O1 | 1 | 223.1 ± 1.1 | 0.0 ± <0.1 | none |
| Na1 | 2 | 504.5 ± 0.1 | 0.0 ± <0.1 | none |

### Cs2O, a competing phase

Within 0.02 Å its space group is R-3m, and its cell of 3 atoms has these vectors in Å, which fix x, y and z: a₁ = (-4.1469, 0.0000, 0.0000); a₂ = (2.0735, -3.5914, 0.0000); a₃ = (2.0735, 1.1971, 6.4493). Each atom's number in VASP's tables for this cell (a supercell has its own), its site and its fractional coordinates are:

```
  1 O1    0.00000 0.00000 0.00000
  2 Cs1   0.48949 0.74474 0.23423
  3 Cs1   0.51051 0.25526 0.76577
```

| Site | Atoms in the cell | Neighbours (within 1.2 times either atom's nearest, as they are or scaled by covalent radii, with no atom but hydrogen between; a cation among anions lists only those) |
| --- | --- | --- |
| O1 | 1 | 6 Cs at 2.83 Å |
| Cs1 | 2 | 3 O at 2.83 Å |

The main mesh makes the crystal repeat after at least 38.7 Å, with 600 k-points. On it r²SCAN-L's least direct gap is 2.02 eV. VASP's susceptibility, in 10⁻⁶ cm³ per mole of cells, and its tensors, in ppm, are:

```
Approximate magnetic susceptibility, vGv (10^-6 cm^3/mole)
     1        -37.935019          0.000000         -0.000000
     2          0.000000        -37.899690         -0.134902
     3         -0.000000         -0.082820        -35.713913

CSA tensor (J. Mason, Solid State Nucl. Magn. Reson. 2, 285 (1993))
  for chemical shielding  (including the isotropic core contribution)
  BDIR labels direction of applied magnetic field (i.e. B0)
  For BDIR==1, B0 along x-axis, etc.
  Induced field listed along cartesian directions for each BDIR
 ------------------------------------------------------------------------------------------
                 EXCLUDING G=0 CONTRIBUTION              INCLUDING G=0 CONTRIBUTION
 ------------------------------------------------------------------------------------------
  ion  BDIR            X           Y           Z                X           Y           Z
          (   iso_shield        span        skew ) (   iso_shield        span        skew )
 ------------------------------------------------------------------------------------------
    1     1    -561.5951      0.0000     -0.0000        -552.2380      0.0000     -0.0000
          2       0.0000   -561.6169      0.0203           0.0000   -552.2660      0.0541
          3      -0.0000     -0.0017   -581.5324          -0.0000     -0.0002   -572.4750
          (    -568.2481     19.9373     -0.9978 ) (    -558.9930     20.2370     -0.9972 )
    2     1    5333.0668      0.0000     -0.0000        5342.4238      0.0000     -0.0000
          2       0.0000   5333.0976      0.0777           0.0000   5342.4485      0.1116
          3      -0.0000      0.0165   5286.6545          -0.0000      0.0180   5295.7118
          (    5317.6063     46.4432     -0.9987 ) (    5326.8614     46.7368     -0.9989 )
    3     1    5333.0668      0.0000     -0.0000        5342.4238      0.0000     -0.0000
          2       0.0000   5333.0976      0.0777           0.0000   5342.4485      0.1116
          3      -0.0000      0.0165   5286.6545          -0.0000      0.0180   5295.7118
          (    5317.6063     46.4432     -0.9987 ) (    5326.8614     46.7368     -0.9989 )
```

The susceptibility's mean is -37.2. For a cell of 96.0 Å³ that is -0.643×10⁻⁶ by volume, so the sample's own field adds −(8π/3) × (-0.643) = 5.39 ppm. Atom 1's tensor without that term has the diagonal -561.60, -561.62, -581.53, whose mean is -568.25. With the term, and averaged over like atoms, O1 has -562.86 ppm. Like atoms differ by at most 0.00 ppm before they are averaged.

| Site | σ₁₁ | σ₂₂ | σ₃₃ | Isotropic |
| --- | --- | --- | --- | --- |
| O1 | -576.4 | -556.1 | -556.1 | -562.9 |
| Cs1 | 5291.8 | 5338.6 | 5338.6 | 5323.0 |

The coarser mesh makes the crystal repeat after at least 29 Å, with 294 k-points. On it r²SCAN-L's least direct gap is 2.09 eV. VASP's susceptibility, in 10⁻⁶ cm³ per mole of cells, and its tensors, in ppm, are:

```
Approximate magnetic susceptibility, vGv (10^-6 cm^3/mole)
     1        -37.880676          0.000000         -0.000000
     2          0.000000        -37.939188         -0.077088
     3         -0.000000         -0.079377        -35.458787

CSA tensor (J. Mason, Solid State Nucl. Magn. Reson. 2, 285 (1993))
  for chemical shielding  (including the isotropic core contribution)
  BDIR labels direction of applied magnetic field (i.e. B0)
  For BDIR==1, B0 along x-axis, etc.
  Induced field listed along cartesian directions for each BDIR
 ------------------------------------------------------------------------------------------
                 EXCLUDING G=0 CONTRIBUTION              INCLUDING G=0 CONTRIBUTION
 ------------------------------------------------------------------------------------------
  ion  BDIR            X           Y           Z                X           Y           Z
          (   iso_shield        span        skew ) (   iso_shield        span        skew )
 ------------------------------------------------------------------------------------------
    1     1    -560.8024      0.0000     -0.0000        -551.4565      0.0000     -0.0000
          2       0.0000   -561.8868      0.8310           0.0000   -552.5272      0.8521
          3      -0.0000      0.3179   -580.8743          -0.0000      0.3180   -571.8628
          (    -567.8545     20.0892     -0.8938 ) (    -558.6155     20.4239     -0.8969 )
    2     1    5334.1011      0.0000     -0.0000        5343.4469      0.0000     -0.0000
          2       0.0000   5332.7322      1.1006           0.0000   5342.0919      1.1216
          3      -0.0000      0.5396   5287.4037          -0.0000      0.5397   5296.4152
          (    5318.0790     46.7122     -0.9420 ) (    5327.3180     47.0468     -0.9430 )
    3     1    5334.1011      0.0000     -0.0000        5343.4469      0.0000     -0.0000
          2       0.0000   5332.7322      1.1006           0.0000   5342.0919      1.1216
          3      -0.0000      0.5396   5287.4037          -0.0000      0.5397   5296.4152
          (    5318.0790     46.7122     -0.9420 ) (    5327.3180     47.0468     -0.9430 )
```

The susceptibility's mean is -37.1. For a cell of 96.0 Å³ that is -0.641×10⁻⁶ by volume, so the sample's own field adds −(8π/3) × (-0.641) = 5.37 ppm. Atom 1's tensor without that term has the diagonal -560.80, -561.89, -580.87, whose mean is -567.85. With the term, and averaged over like atoms, O1 has -562.48 ppm. Like atoms differ by at most 0.00 ppm before they are averaged.

| Site | σ₁₁ | σ₂₂ | σ₃₃ | Isotropic |
| --- | --- | --- | --- | --- |
| O1 | -575.7 | -555.9 | -555.9 | -562.5 |
| Cs1 | 5292.5 | 5338.9 | 5338.9 | 5323.5 |

| Site | Atoms | Isotropic shielding (ppm) | Span (ppm) | Skew |
| --- | --- | --- | --- | --- |
| O1 | 1 | -562.9 ± 0.4 | 20.2 ± 0.4 | -1.00 |
| Cs1 | 2 | 5323.0 ± 0.5 | 46.7 ± 0.4 | -1.00 |

### Shifts

O's mean shielding in Na2O is 223.1 ppm, so O1 has a shift of 223.1 − (219.1) = +3.9 ppm. The others follow in the same way.

| Element | Reference | Its mean shielding (ppm) |
| --- | --- | --- |
| O | Na2O | 223.1 |
| Na | Na2O | 504.5 |
| Cs | Cs2O | 5323.0 |

| Phase | Site | Reference | Shift (ppm) |
| --- | --- | --- | --- |
| S1 | O1 | Na2O | +3.9 ± 0.2 |
| S1 | O2 | Na2O | +326.0 ± 0.2 |
| S1 | O3 | Na2O | +13.3 ± 0.3 |
| Cs2O | O1 | Na2O | +785.9 ± 0.7 |
| S1 | Na1 | Na2O | -1.4 ± <0.1 |
| S1 | Na2 | Na2O | -1.3 ± <0.1 |
| S1 | Na3 | Na2O | -1.4 ± 0.1 |
| S1 | Cs1 | Cs2O | +57.8 ± <0.1 |

### Pictures

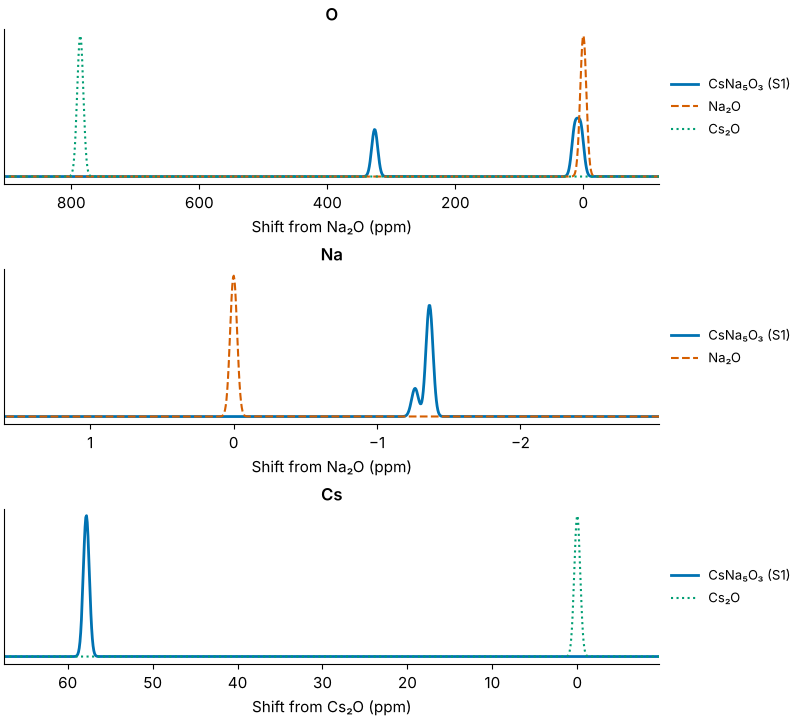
The isotropic NMR lines of CsNa5O3 (S1) and of its competing phases, as fast spinning would leave them, in r²SCAN-L. Areas follow the numbers of atoms. The widths are only for drawing, and quadrupolar shifts and broadening are left out.

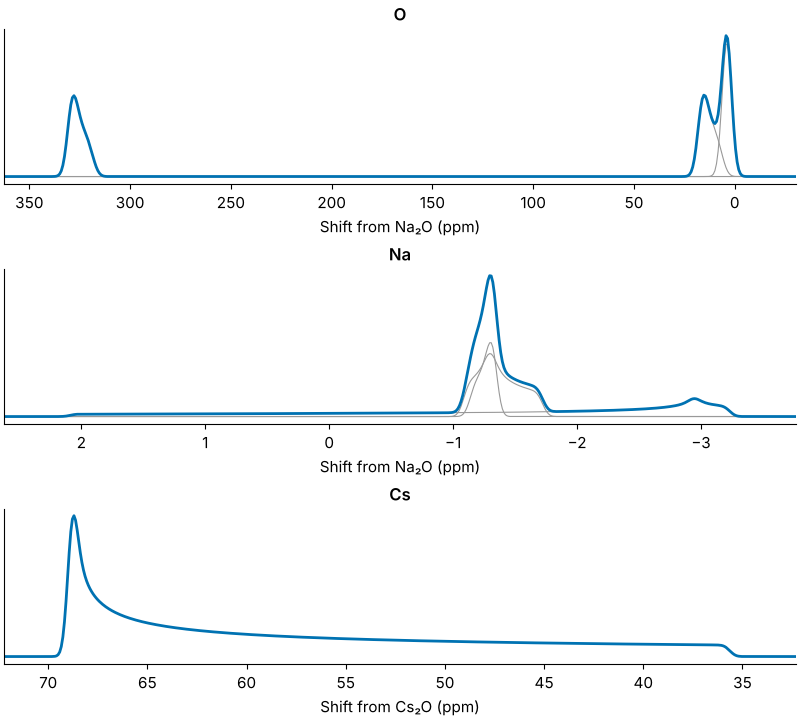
The lines of a powder of CsNa5O3 (S1) at rest, from the shieldings' anisotropy alone. Thick lines are the sums, and thin ones single sites. Quadrupolar and dipolar broadening are left out.

### Wall times

Each is the whole time from the start to the converged result. Like runs can differ several times over from one machine to another.

```
VASP, r²SCAN-L, NMR shieldings, CsNa5O3 (S1), 18 atoms, 600 eV, 200 k-points: 38.8 min on 16 virtual CPU cores (Intel(R) Xeon(R) Processor)
VASP, r²SCAN-L, NMR shieldings, CsNa5O3 (S1), 18 atoms, 600 eV, 98 k-points: 22.8 min on 16 virtual CPU cores (AMD EPYC)
VASP, r²SCAN-L, NMR shieldings, Na2O, 3 atoms, 600 eV, 1372 k-points: 2.7 min on 16 virtual CPU cores (AMD EPYC)
VASP, r²SCAN-L, NMR shieldings, Na2O, 3 atoms, 600 eV, 500 k-points: 1.9 min on 16 virtual CPU cores (AMD EPYC)
VASP, r²SCAN-L, NMR shieldings, Cs2O, 3 atoms, 600 eV, 600 k-points: 19.7 min on 16 virtual CPU cores (AMD EPYC)
VASP, r²SCAN-L, NMR shieldings, Cs2O, 3 atoms, 600 eV, 294 k-points: 7.5 min on 16 virtual CPU cores (AMD EPYC)
```

## X-ray absorption at the K edges of CsNa5O3, polymorph S1

At a K edge an X-ray lifts a 1s electron into the empty states that have p character at the same atom. The edge's place follows the atom's charge, and its shape the neighbours' arrangement, so it is a fingerprint of the site that needs no long-range order. An electron-loss spectrum at small angles has the same shape.

The hole pulls those states down, so it is put in. For each absorbing site a supercell is converged in r²SCAN at a cutoff of 450 eV, with the atoms held and one electron taken from that atom's 1s shell. With that density held, many more bands are found on a mesh at least as fine, and VASP sums the dipole transitions into the imaginary permittivity ε₂. It prints that multiplied by the factor CH_AMPLIFICATION, and the cross-section is σ = ωε₂V/c, with V the supercell's volume.

A transition's energy is the cost of making the hole, plus the empty level's own energy, which in a metal is counted from the Fermi level. That holds a constant of the absorber's PAW file, so only differences between crystals have meaning. The absorbing atom can have a fuller PAW file than the others, with its hole or without, so one supercell's energy and count of electrons can differ from one absorbing element to the next. The holes are made on sites that are picked to differ in the ground state's core levels and in neighbours, and each stands for the sites that are most like it in both. Quadrupole transitions, spin–orbit coupling, vibrations, multiplets and the hole's lifetime are left out.

Polymorph S1 has the space group P4/nmm and 18 atoms in its cell.

For reference, Na2O and Cs2O are relaxed in the same way and put through the same calculation. They made up the lowest mixture of competing phases at 0 K in the learned potential of the structure search. DFT may favour another mixture, so a sample that split could hold other phases, with other spectra.

### CsNa5O3, polymorph S1

Within 0.02 Å its space group is P4/nmm, and its cell of 18 atoms has these vectors in Å, which fix x, y and z: a₁ = (3.8768, 0.0000, 0.0000); a₂ = (0.0000, 3.8768, 0.0000); a₃ = (0.0000, 0.0000, 18.9839). Each atom's number in VASP's tables for this cell (a supercell has its own), its site and its fractional coordinates are:

(This output is printed above, under “NMR shieldings of CsNa5O3, polymorph S1”.)

(This table is printed above, under “NMR shieldings of CsNa5O3, polymorph S1”.)

Its holes are made in a supercell of 90 atoms, in which a hole's images lie at least 8.7 Å away. The electron leaves the cell, whose charge a uniform background cancels.

With this electronic permittivity, from r²SCAN for independent particles, the images' energy is 0.419 eV.

```
  frequency dependent      REAL DIELECTRIC FUNCTION (independent particle, no local field effects) density-density
     E(ev)        X           Y           Z          XY          YZ          ZX
  --------------------------------------------------------------------------------------------------------------
    0.000000    3.187203    3.187203    3.193149    0.000000   -0.000000    0.000000
```

A hole in O1's 1s shell, on a 2×2×1 mesh. The settings with the hole are below, and then the last cycles without it and with it.

```
ENCUT = 450
LREAL = Auto
NBANDS = 174
ISMEAR = 0
SIGMA = 0.03
METAGGA = R2SCAN
ICORELEVEL = 2
CLNT = 1
CLN = 1
CLL = 0
CLZ = 1
NELECT = 320.0

       N       E                     dE             d eps       ncg     rms          rms(c)
DAV:   9    -0.731220367167E+03    0.39277E-04   -0.96658E-04  1710   0.644E-02    0.333E-02
DAV:  10    -0.731220366927E+03    0.23921E-06   -0.39778E-04  1365   0.474E-02
   1 F= -.73122037E+03 E0= -.73122037E+03  d E =-.209657E-18
the core state eigenenergies are
   1-  1s   -514.7655

       N       E                     dE             d eps       ncg     rms          rms(c)
DAV:  16    -0.861644957483E+03    0.25481E-03   -0.11320E-03  1890   0.918E-02    0.413E-02
DAV:  17    -0.861644872629E+03    0.84854E-04   -0.56403E-04  1635   0.655E-02
   1 F= -.86164487E+03 E0= -.86164487E+03  d E =-.682134E-12
```

The transitions use 960 bands on a 3×3×2 mesh, and are amplified 10000 times. These are VASP's rows round the strongest, with the energy in eV on its own scale and ε₂ along xx, yy and zz, cut of the off-diagonal columns, which aren't used:

```
    524.311563764575      0.231173533651      0.345874679192      0.406260722022
    524.331622220416      0.159382382999      0.246334475264      0.290138521221
    524.351680676257      0.196962572551      0.248901439254      0.205184967877
    524.371739132098      0.415882591058      0.448396583099      0.197906058747
    524.391797587939      0.831860894683      0.852404975255      0.273200190555
    524.411856043780      1.285878901964      1.280366524121      0.387401397291
    524.431914499621      1.494245349783      1.443598812409      0.465165227882
    524.451972955463      1.321847118757      1.230954857181      0.460856255497
    524.472031411304      0.926531075081      0.831361481295      0.409831245115
    524.492089867145      0.569818716233      0.509529702840      0.394229559200
    524.512148322986      0.391864732209      0.375564860734      0.457989556365
    524.532206778827      0.393075220780      0.401154484891      0.565992058309
    524.552265234668      0.515504880362      0.533521618651      0.644221254129
```

In the strongest row the mean of xx, yy and zz is 1.13, so before any further broadening σ = 524.4 eV × (1.13/10000) × 1427 Å³/(ħc = 1973.3 eV Å) = 4.3 Mb, as 1 Å² is 100 Mb. The table's scale differs from the bands' by a constant, and on theirs that row is at 9.73 eV.

With the PAW file's arbitrary constant, the hole changes the energy by (-861.645) − (-731.220) = -130.425 eV, and the lowest empty level is at 3.449 eV. So on the scale with that constant, which isn't the photon's energy, the transitions begin at -126.976 eV. This site stands for O1, O3.

A hole in O2's 1s shell, on a 2×2×1 mesh. The settings with the hole are below, and then the last cycles without it and with it.

```
ENCUT = 450
LREAL = Auto
NBANDS = 174
ISMEAR = 0
SIGMA = 0.03
METAGGA = R2SCAN
ICORELEVEL = 2
CLNT = 1
CLN = 1
CLL = 0
CLZ = 1
NELECT = 320.0

       N       E                     dE             d eps       ncg     rms          rms(c)
DAV:   8    -0.731220528559E+03    0.57258E-04   -0.95778E-04  1515   0.688E-02    0.475E-02
DAV:   9    -0.731220480619E+03    0.47940E-04   -0.56151E-04  1455   0.586E-02
   1 F= -.73122048E+03 E0= -.73122048E+03  d E =-.669014E-18
the core state eigenenergies are
   1-  1s   -514.4991

       N       E                     dE             d eps       ncg     rms          rms(c)
DAV:  16    -0.862368866163E+03    0.13794E-03   -0.19140E-04  1245   0.455E-02    0.551E-02
DAV:  17    -0.862368787367E+03    0.78796E-04   -0.83398E-04  1875   0.969E-02
   1 F= -.86236879E+03 E0= -.86236879E+03  d E =-.559953E-12
```

The transitions use 960 bands on a 3×3×2 mesh, and are amplified 10000 times. These are VASP's rows round the strongest, with the energy in eV on its own scale and ε₂ along xx, yy and zz, cut of the off-diagonal columns, which aren't used:

```
    519.578405129091      0.113516851022      0.113328074593      0.940475921944
    519.598357267689      0.093188515405      0.092241322465      0.774813092276
    519.618309406287      0.066825598436      0.064889128383      0.609651748539
    519.638261544885      0.062053540382      0.059844018577      0.671042552039
    519.658213683483      0.085585506434      0.085745458964      0.957409882738
    519.678165822081      0.124651535971      0.129832016243      1.233556843294
    519.698117960679      0.169026403282      0.177206592315      1.258439268037
    519.718070099277      0.226233550085      0.230435536458      1.016294506934
    519.738022237875      0.306300949742      0.302415681609      0.686544973167
    519.757974376473      0.393637105205      0.386755413820      0.430790980076
    519.777926515071      0.449931094047      0.449025764162      0.286797200861
    519.797878653669      0.450256989923      0.457824373009      0.218551824854
    519.817830792267      0.408359351078      0.418480295705      0.184763907851
```

In the strongest row the mean of xx, yy and zz is 0.535, so before any further broadening σ = 519.7 eV × (0.535/10000) × 1427 Å³/(ħc = 1973.3 eV Å) = 2.01 Mb, as 1 Å² is 100 Mb. The table's scale differs from the bands' by a constant, and on theirs that row is at 4.99 eV.

With the PAW file's arbitrary constant, the hole changes the energy by (-862.369) − (-731.220) = -131.148 eV, and the lowest empty level is at 3.944 eV. So on the scale with that constant, which isn't the photon's energy, the transitions begin at -127.204 eV. This site stands for O2.

A hole in Na1's 1s shell, on a 2×2×1 mesh. The settings with the hole are below, and then the last cycles without it and with it.

```
ENCUT = 450
LREAL = Auto
NBANDS = 177
ISMEAR = 0
SIGMA = 0.03
NELECT = 326.0
METAGGA = R2SCAN
ICORELEVEL = 2
CLNT = 2
CLN = 1
CLL = 0
CLZ = 1

       N       E                     dE             d eps       ncg     rms          rms(c)
DAV:   9    -0.731177362506E+03    0.10428E-02   -0.37250E-03  1590   0.134E-01    0.902E-02
DAV:  10    -0.731177369267E+03   -0.67606E-05   -0.43703E-04  1620   0.486E-02
   1 F= -.73117737E+03 E0= -.73117737E+03  d E =-.366608E-24
the core state eigenenergies are
  31-  1s  -1044.4723  2s    -53.7319

       N       E                     dE             d eps       ncg     rms          rms(c)
DAV:  19    -0.915666763070E+03    0.46732E-03   -0.12050E-03  1785   0.123E-01    0.477E-02
DAV:  20    -0.915666704783E+03    0.58287E-04   -0.74830E-04  1620   0.597E-02
   1 F= -.91566670E+03 E0= -.91566670E+03  d E =-.138946E-12
```

The transitions use 1020 bands on a 3×3×2 mesh, and are amplified 40000 times. These are VASP's rows round the strongest, with the energy in eV on its own scale and ε₂ along xx, yy and zz, cut of the off-diagonal columns, which aren't used:

```
   1039.133187917597      0.016585091206      0.058812508639      0.208276646755
   1039.158323176331      0.036524903046      0.103754201676      0.120349278832
   1039.183458435065      0.092162634463      0.185772708708      0.103558321213
   1039.208593693799      0.174294031300      0.334609006482      0.121672645413
   1039.233728952533      0.246453806867      0.518733251595      0.141535978609
   1039.258864211267      0.296925959466      0.612687293525      0.163127837724
   1039.283999470001      0.351718785503      0.541884675080      0.195652137133
   1039.309134728735      0.415619937057      0.400296421311      0.219986536637
   1039.334269987469      0.451750872972      0.307747162128      0.202829794022
   1039.359405246203      0.424913051374      0.246377034198      0.152700639815
   1039.384540504937      0.349514321489      0.166599630918      0.114298373216
   1039.409675763671      0.257252489119      0.093147830546      0.103038383360
   1039.434811022405      0.180433091418      0.059730637476      0.107996382621
```

In the strongest row the mean of xx, yy and zz is 0.363, so before any further broadening σ = 1039.3 eV × (0.363/40000) × 1427 Å³/(ħc = 1973.3 eV Å) = 0.682 Mb, as 1 Å² is 100 Mb. The table's scale differs from the bands' by a constant, and on theirs that row is at 5.54 eV.

With the PAW file's arbitrary constant, the hole changes the energy by (-915.667) − (-731.177) = -184.489 eV, and the lowest empty level is at 3.292 eV. So on the scale with that constant, which isn't the photon's energy, the transitions begin at -181.197 eV. This site stands for Na1, Na2.

A hole in Na3's 1s shell, on a 2×2×1 mesh. The settings with the hole are below, and then the last cycles without it and with it.

```
ENCUT = 450
LREAL = Auto
NBANDS = 177
ISMEAR = 0
SIGMA = 0.03
NELECT = 326.0
METAGGA = R2SCAN
ICORELEVEL = 2
CLNT = 2
CLN = 1
CLL = 0
CLZ = 1

       N       E                     dE             d eps       ncg     rms          rms(c)
DAV:   9    -0.731170229285E+03    0.79989E-03   -0.33017E-03  1680   0.122E-01    0.696E-02
DAV:  10    -0.731170236904E+03   -0.76191E-05   -0.44827E-04  1485   0.511E-02
   1 F= -.73117024E+03 E0= -.73117024E+03  d E =-.103185E-11
the core state eigenenergies are
  31-  1s  -1044.3204  2s    -53.5949

       N       E                     dE             d eps       ncg     rms          rms(c)
DAV:  20    -0.915920203468E+03    0.15300E-03   -0.13021E-03  1800   0.927E-02    0.652E-02
DAV:  21    -0.915920146294E+03    0.57173E-04   -0.36264E-04  1515   0.514E-02
   1 F= -.91592015E+03 E0= -.91592015E+03  d E =-.630507E-38
```

The transitions use 1020 bands on a 3×3×2 mesh, and are amplified 40000 times. These are VASP's rows round the strongest, with the energy in eV on its own scale and ε₂ along xx, yy and zz, cut of the off-diagonal columns, which aren't used:

```
   1038.921208517505      0.108444121225      0.117659535590      0.111235740897
   1038.946300585268      0.154190352832      0.173083273421      0.143501329870
   1038.971392653031      0.171787596140      0.235283251409      0.130943211386
   1038.996484720793      0.160948464494      0.319497384373      0.093555251577
   1039.021576788556      0.144189282574      0.433776786190      0.074975805731
   1039.046668856319      0.135755688483      0.529356429437      0.091660317323
   1039.071760924082      0.134957501339      0.510401921023      0.128244988817
   1039.096852991845      0.145221185212      0.358032208332      0.159714125846
   1039.121945059607      0.175733554896      0.183079724568      0.175324600690
   1039.147037127370      0.205103254353      0.080588144088      0.175918635139
   1039.172129195133      0.198000093106      0.047718666481      0.163868358611
   1039.197221262896      0.156147317856      0.046861465860      0.150568680650
   1039.222313330659      0.109371536174      0.053614722898      0.145537290896
```

In the strongest row the mean of xx, yy and zz is 0.258, so before any further broadening σ = 1039.1 eV × (0.258/40000) × 1427 Å³/(ħc = 1973.3 eV Å) = 0.484 Mb, as 1 Å² is 100 Mb. The table's scale differs from the bands' by a constant, and on theirs that row is at 5.32 eV.

With the PAW file's arbitrary constant, the hole changes the energy by (-915.920) − (-731.170) = -184.750 eV, and the lowest empty level is at 3.602 eV. So on the scale with that constant, which isn't the photon's energy, the transitions begin at -181.148 eV. This site stands for Na3.

A hole in Cs1's 1s shell, on a 2×2×1 mesh. The settings with the hole are below, and then the last cycles without it and with it.

```
ENCUT = 450
LREAL = Auto
NBANDS = 174
ISMEAR = 0
SIGMA = 0.03
METAGGA = R2SCAN
ICORELEVEL = 2
CLNT = 3
CLN = 1
CLL = 0
CLZ = 1
NELECT = 320.0

       N       E                     dE             d eps       ncg     rms          rms(c)
DAV:   8    -0.732938818598E+03    0.63432E-04   -0.12260E-03  1455   0.786E-02    0.276E-02
DAV:   9    -0.732938820380E+03   -0.17817E-05   -0.23506E-04  1290   0.422E-02
   1 F= -.73293882E+03 E0= -.73293882E+03  d E =-.407961E-20
the core state eigenenergies are
  81-  1s -35917.1438  2s  -5657.2171  2p  -5080.8541  3s  -1183.0917  3p   -996.4426
       3d   -722.8083  4s   -223.4634  4p   -163.1924  4d    -74.8948

       N       E                     dE             d eps       ncg     rms          rms(c)
DAV:  25    -0.152835981756E+03   -0.83874E-04   -0.12130E-03  1530   0.785E-02    0.631E-01
DAV:  26    -0.152835996725E+03   -0.14969E-04   -0.30803E-04  1395   0.449E-02
   1 F= -.15283600E+03 E0= -.15283600E+03  d E =-.765654E-11
```

The transitions use 960 bands on a 3×3×2 mesh, and are amplified 5e+07 times. These are VASP's rows round the strongest, with the energy in eV on its own scale and ε₂ along xx, yy and zz, cut of the off-diagonal columns, which aren't used:

```
  35794.525809038190      0.172833743411      0.172911733160      0.230154943872
  35794.550570439147      0.365326307971      0.365392292560      0.440057844456
  35794.575331840104      0.622552705285      0.622770247975      0.620029341540
  35794.600093241061      0.843880908724      0.844359362298      0.703547015597
  35794.624854642025      0.966263925985      0.966637537901      0.648656331757
  35794.649616042982      1.073852807401      1.073801177089      0.460786775026
  35794.674377443938      1.216645066439      1.216293627183      0.261489286488
  35794.699138844895      1.219773475764      1.219341844696      0.149363126488
  35794.723900245852      0.944661397284      0.944322119298      0.098898389218
  35794.748661646809      0.527428682611      0.527273998383      0.059207198250
  35794.773423047765      0.203006724295      0.202978048324      0.025373570864
  35794.798184448722      0.051891086260      0.051895226574      0.007663367168
  35794.822945849679      0.008554995588      0.008557931399      0.002964819642
```

In the strongest row the mean of xx, yy and zz is 0.898, so before any further broadening σ = 35794.7 eV × (0.898/5e+07) × 1427 Å³/(ħc = 1973.3 eV Å) = 0.0465 Mb, as 1 Å² is 100 Mb. The table's scale differs from the bands' by a constant, and on theirs that row is at 4.06 eV.

With the PAW file's arbitrary constant, the hole changes the energy by (-152.836) − (-732.939) = 580.103 eV, and the lowest empty level is at 3.617 eV. So on the scale with that constant, which isn't the photon's energy, the transitions begin at 583.720 eV. This site stands for Cs1.

### Na2O, a competing phase

Within 0.02 Å its space group is Fm-3m, and its cell of 3 atoms has these vectors in Å, which fix x, y and z: a₁ = (0.0000, 2.7297, 2.7297); a₂ = (2.7297, 0.0000, 2.7297); a₃ = (2.7297, 2.7297, 0.0000). Each atom's number in VASP's tables for this cell (a supercell has its own), its site and its fractional coordinates are:

```
  1 O1    0.00000 0.00000 0.00000
  2 Na1   0.25000 0.25000 0.25000
  3 Na1   0.75000 0.75000 0.75000
```

| Site | Atoms in the cell | Neighbours (within 1.2 times either atom's nearest, as they are or scaled by covalent radii, with no atom but hydrogen between; a cation among anions lists only those) |
| --- | --- | --- |
| O1 | 1 | 8 Na at 2.36 Å |
| Na1 | 2 | 4 O at 2.36 Å |

Its holes are made in a supercell of 39 atoms, in which a hole's images lie at least 8.6 Å away. The electron leaves the cell, whose charge a uniform background cancels.

With this electronic permittivity, from r²SCAN for independent particles, the images' energy is 0.933 eV.

```
  frequency dependent      REAL DIELECTRIC FUNCTION (independent particle, no local field effects) density-density
     E(ev)        X           Y           Z          XY          YZ          ZX
  --------------------------------------------------------------------------------------------------------------
    0.000000    2.752240    2.752240    2.752240   -0.000000   -0.000000   -0.000000
```

A hole in O1's 1s shell, on a 3×3×3 mesh. The settings with the hole are below, and then the last cycles without it and with it.

```
ENCUT = 450
LREAL = Auto
NBANDS = 60
ISMEAR = 0
SIGMA = 0.03
METAGGA = R2SCAN
ICORELEVEL = 2
CLNT = 1
CLN = 1
CLL = 0
CLZ = 1
NELECT = 104.0

       N       E                     dE             d eps       ncg     rms          rms(c)
DAV:   9    -0.226122621786E+03    0.19261E-03   -0.72334E-04  1208   0.255E-01    0.363E-02
DAV:  10    -0.226122627378E+03   -0.55913E-05   -0.14922E-04   580   0.497E-02
   1 F= -.22612263E+03 E0= -.22612263E+03  d E =-.475035E-15
the core state eigenenergies are
   1-  1s   -515.0908

       N       E                     dE             d eps       ncg     rms          rms(c)
DAV:  19    -0.356627503718E+03    0.17743E-03   -0.43306E-04   736   0.698E-02    0.430E-02
DAV:  20    -0.356627498780E+03    0.49380E-05   -0.26878E-05   472   0.315E-02
   1 F= -.35662750E+03 E0= -.35662750E+03  d E =-.132804E-20
```

The transitions use 352 bands on a 4×4×4 mesh, and are amplified 10000 times. These are VASP's rows round the strongest, with the energy in eV on its own scale and ε₂ along xx, yy and zz, cut of the off-diagonal columns, which aren't used:

```
    520.489194818443      0.818576956815      0.818576956815      0.818576956815
    520.509102895317      0.953961340810      0.953961340810      0.953961340810
    520.529010972191      1.020110577265      1.020110577265      1.020110577265
    520.548919049065      1.094260519578      1.094260519578      1.094260519578
    520.568827125939      1.316399896604      1.316399896604      1.316399896604
    520.588735202813      1.662664865205      1.662664865205      1.662664865205
    520.608643279687      1.900535206758      1.900535206758      1.900535206758
    520.628551356562      1.818267429007      1.818267429007      1.818267429007
    520.648459433436      1.437252915351      1.437252915351      1.437252915351
    520.668367510310      0.975706973169      0.975706973169      0.975706973169
    520.688275587184      0.664045064344      0.664045064344      0.664045064344
    520.708183664058      0.589893080224      0.589893080224      0.589893080224
    520.728091740932      0.669831421607      0.669831421607      0.669831421607
```

In the strongest row the mean of xx, yy and zz is 1.9, so before any further broadening σ = 520.6 eV × (1.9/10000) × 529 Å³/(ħc = 1973.3 eV Å) = 2.65 Mb, as 1 Å² is 100 Mb. The table's scale differs from the bands' by a constant, and on theirs that row is at 5.90 eV.

With the PAW file's arbitrary constant, the hole changes the energy by (-356.627) − (-226.123) = -130.505 eV, and the lowest empty level is at 3.378 eV. So on the scale with that constant, which isn't the photon's energy, the transitions begin at -127.127 eV. This site stands for O1.

A hole in Na1's 1s shell, on a 3×3×3 mesh. The settings with the hole are below, and then the last cycles without it and with it.

```
ENCUT = 450
LREAL = Auto
NBANDS = 63
ISMEAR = 0
SIGMA = 0.03
NELECT = 110.0
METAGGA = R2SCAN
ICORELEVEL = 2
CLNT = 2
CLN = 1
CLL = 0
CLZ = 1

       N       E                     dE             d eps       ncg     rms          rms(c)
DAV:   7    -0.226078841771E+03    0.12637E-03   -0.13899E-03   833   0.121E-01    0.306E-02
DAV:   8    -0.226078823001E+03    0.18770E-04   -0.36755E-05   529   0.399E-02
   1 F= -.22607882E+03 E0= -.22607882E+03  d E =-.109997E-11
the core state eigenenergies are
  14-  1s  -1044.8053  2s    -54.0694

       N       E                     dE             d eps       ncg     rms          rms(c)
DAV:  12    -0.410648804017E+03    0.21574E-03   -0.70359E-04   938   0.119E-01    0.270E-02
DAV:  13    -0.410648816128E+03   -0.12111E-04   -0.19965E-04   776   0.626E-02
   1 F= -.41064882E+03 E0= -.41064882E+03  d E =-.129705E-41
```

The transitions use 368 bands on a 4×4×4 mesh, and are amplified 40000 times. These are VASP's rows round the strongest, with the energy in eV on its own scale and ε₂ along xx, yy and zz, cut of the off-diagonal columns, which aren't used:

```
   1039.403084034289      0.259535103855      0.259535103855      0.259535103855
   1039.427988136769      0.231927372375      0.231927372375      0.231927372375
   1039.452892239250      0.303216589204      0.303216589204      0.303216589204
   1039.477796341730      0.477005716055      0.477005716055      0.477005716055
   1039.502700444210      0.700431207841      0.700431207841      0.700431207841
   1039.527604546691      0.876657560510      0.876657560510      0.876657560510
   1039.552508649171      0.927266701669      0.927266701669      0.927266701669
   1039.577412751651      0.821707830908      0.821707830908      0.821707830908
   1039.602316854132      0.578861109193      0.578861109193      0.578861109193
   1039.627220956612      0.313219491750      0.313219491750      0.313219491750
   1039.652125059092      0.172372762666      0.172372762666      0.172372762666
   1039.677029161572      0.216465910332      0.216465910332      0.216465910332
   1039.701933264053      0.381447369070      0.381447369070      0.381447369070
```

In the strongest row the mean of xx, yy and zz is 0.927, so before any further broadening σ = 1039.6 eV × (0.927/40000) × 529 Å³/(ħc = 1973.3 eV Å) = 0.646 Mb, as 1 Å² is 100 Mb. The table's scale differs from the bands' by a constant, and on theirs that row is at 5.80 eV.

With the PAW file's arbitrary constant, the hole changes the energy by (-410.649) − (-226.079) = -184.570 eV, and the lowest empty level is at 3.190 eV. So on the scale with that constant, which isn't the photon's energy, the transitions begin at -181.380 eV. This site stands for Na1.

### Cs2O, a competing phase

Within 0.02 Å its space group is R-3m, and its cell of 3 atoms has these vectors in Å, which fix x, y and z: a₁ = (-4.1469, 0.0000, 0.0000); a₂ = (2.0735, -3.5914, 0.0000); a₃ = (2.0735, 1.1971, 6.4493). Each atom's number in VASP's tables for this cell (a supercell has its own), its site and its fractional coordinates are:

```
  1 O1    0.00000 0.00000 0.00000
  2 Cs1   0.48949 0.74474 0.23423
  3 Cs1   0.51051 0.25526 0.76577
```

| Site | Atoms in the cell | Neighbours (within 1.2 times either atom's nearest, as they are or scaled by covalent radii, with no atom but hydrogen between; a cation among anions lists only those) |
| --- | --- | --- |
| O1 | 1 | 6 Cs at 2.83 Å |
| Cs1 | 2 | 3 O at 2.83 Å |

Its holes are made in a supercell of 33 atoms, in which a hole's images lie at least 10.8 Å away. The electron leaves the cell, whose charge a uniform background cancels.

With this electronic permittivity, from r²SCAN for independent particles, the images' energy is 0.463 eV.

```
  frequency dependent      REAL DIELECTRIC FUNCTION (independent particle, no local field effects) density-density
     E(ev)        X           Y           Z          XY          YZ          ZX
  --------------------------------------------------------------------------------------------------------------
    0.000000    4.414518    4.414518    4.354101   -0.000000   -0.000000    0.000000
```

A hole in O1's 1s shell, on a 2×2×3 mesh. The settings with the hole are below, and then the last cycles without it and with it.

```
ENCUT = 450
LREAL = Auto
NBANDS = 140
ISMEAR = 0
SIGMA = 0.03
METAGGA = R2SCAN
ICORELEVEL = 2
CLNT = 1
CLN = 1
CLL = 0
CLZ = 1
NELECT = 264.0

       N       E                     dE             d eps       ncg     rms          rms(c)
DAV:   7    -0.652846051950E+03    0.25994E-04   -0.45256E-04  2464   0.702E-02    0.209E-02
DAV:   8    -0.652846057819E+03   -0.58690E-05   -0.11856E-04  1944   0.352E-02
   1 F= -.65284606E+03 E0= -.65284606E+03  d E =-.376623E-16
the core state eigenenergies are
   1-  1s   -514.2415

       N       E                     dE             d eps       ncg     rms          rms(c)
DAV:  14    -0.784965799559E+03    0.52360E-04   -0.90132E-04  2384   0.839E-02    0.284E-02
DAV:  15    -0.784965785996E+03    0.13563E-04   -0.10202E-04  1960   0.298E-02
   1 F= -.78496579E+03 E0= -.78496579E+03  d E =-.593364E-23
```

The transitions use 736 bands on a 3×3×3 mesh, and are amplified 10000 times. These are VASP's rows round the strongest, with the energy in eV on its own scale and ε₂ along xx, yy and zz, cut of the off-diagonal columns, which aren't used:

```
    520.293382349643      0.308660659418      0.206974459689      0.635548018291
    520.313695563107      0.359924027873      0.268888142101      0.657760459419
    520.334008776571      0.384557910001      0.313353713655      0.651246504787
    520.354321990036      0.391834418597      0.348288728858      0.663953421589
    520.374635203500      0.393973159894      0.380349772037      0.721211939704
    520.394948416964      0.386739274452      0.396638966499      0.801198564702
    520.415261630429      0.360424328123      0.387192411251      0.864909551661
    520.435574843893      0.325207423570      0.364576858228      0.891681616815
    520.455888057357      0.305225862264      0.341992510189      0.866283593590
    520.476201270821      0.309403939377      0.315373727138      0.782580673318
    520.496514484286      0.318924503676      0.281471755614      0.674005331585
    520.516827697750      0.304943205225      0.252264006066      0.583810601114
    520.537140911214      0.256834451297      0.240735632853      0.513588236404
```

In the strongest row the mean of xx, yy and zz is 0.538, so before any further broadening σ = 520.4 eV × (0.538/10000) × 1057 Å³/(ħc = 1973.3 eV Å) = 1.5 Mb, as 1 Å² is 100 Mb. The table's scale differs from the bands' by a constant, and on theirs that row is at 5.71 eV.

With the PAW file's arbitrary constant, the hole changes the energy by (-784.966) − (-652.846) = -132.120 eV, and the lowest empty level is at 3.637 eV. So on the scale with that constant, which isn't the photon's energy, the transitions begin at -128.483 eV. This site stands for O1.

A hole in Cs1's 1s shell, on a 2×2×3 mesh. The settings with the hole are below, and then the last cycles without it and with it.

```
ENCUT = 450
LREAL = Auto
NBANDS = 140
ISMEAR = 0
SIGMA = 0.03
METAGGA = R2SCAN
ICORELEVEL = 2
CLNT = 2
CLN = 1
CLL = 0
CLZ = 1
NELECT = 264.0

       N       E                     dE             d eps       ncg     rms          rms(c)
DAV:   8    -0.654560055464E+03    0.42830E-04   -0.50498E-04  2096   0.480E-02    0.528E-02
DAV:   9    -0.654560044233E+03    0.11232E-04   -0.24852E-04  1916   0.387E-02
   1 F= -.65456004E+03 E0= -.65456004E+03  d E =-.180919E-15
the core state eigenenergies are
  12-  1s -35916.6837  2s  -5656.7505  2p  -5080.3881  3s  -1182.6205  3p   -995.9714
       3d   -722.3373  4s   -222.9860  4p   -162.7144  4d    -74.4149

       N       E                     dE             d eps       ncg     rms          rms(c)
DAV:  20    -0.751785886999E+02    0.71411E-04   -0.22418E-04  2048   0.393E-02    0.539E-02
DAV:  21    -0.751785752805E+02    0.13419E-04   -0.19514E-04  2008   0.328E-02
   1 F= -.75178575E+02 E0= -.75178575E+02  d E =-.516439E-20
```

The transitions use 736 bands on a 3×3×3 mesh, and are amplified 5e+07 times. These are VASP's rows round the strongest, with the energy in eV on its own scale and ε₂ along xx, yy and zz, cut of the off-diagonal columns, which aren't used:

```
  35794.783218810961      0.241045738288      0.335132676556      0.016470574723
  35794.807992777016      0.529942566492      0.611684138637      0.038815772693
  35794.832766743071      0.844710619055      0.822875721293      0.062235593450
  35794.857540709127      1.159561615000      0.966478186849      0.078513577911
  35794.882314675182      1.590608998920      1.212908367322      0.100909791031
  35794.907088641237      2.051896778160      1.625362511286      0.140463320575
  35794.931862607293      2.174196577679      1.993419174003      0.170871893903
  35794.956636573348      1.807413408198      2.018821214127      0.168841786318
  35794.981410539403      1.236762151116      1.629346060473      0.159650829115
  35795.006184505459      0.787265824249      1.080686989606      0.164038074646
  35795.030958471514      0.501593590649      0.635949701292      0.165767927457
  35795.055732437570      0.293681661361      0.338272569568      0.160785734558
  35795.080506403625      0.160806819610      0.166824519735      0.168639206115
```

In the strongest row the mean of xx, yy and zz is 1.45, so before any further broadening σ = 35794.9 eV × (1.45/5e+07) × 1057 Å³/(ħc = 1973.3 eV Å) = 0.0554 Mb, as 1 Å² is 100 Mb. The table's scale differs from the bands' by a constant, and on theirs that row is at 4.32 eV.

With the PAW file's arbitrary constant, the hole changes the energy by (-75.179) − (-654.560) = 579.381 eV, and the lowest empty level is at 3.453 eV. So on the scale with that constant, which isn't the photon's energy, the transitions begin at 582.834 eV. This site stands for Cs1.

### The spectra

Each is the mean over directions and sites, broadened by a Gaussian of 0.7 eV and a Lorentzian of 0.4 eV. Energies are counted from where the reference's curve first reaches half its greatest height. Two crystals' maxima need not be the same features. So the reference's whole curve is moved, in steps of 0.01 eV up to 4 either way, and scaled, until it fits the other best by least squares, leaving out the last 4 eV. The misfit is the root mean square of what is left, as a share of the curve's own, and the shift is given only where that is under 15%. Transitions are kept up to 20 eV above the lowest empty level, or until bands run out, so an edge with weak low states ends soon after its main peak. A charged cell's images would raise a tightly bound final state by their energy and lower a free one by as much, so they aren't corrected for. The error bar is the largest of the difference between two crystals' image energies, the fit's own uncertainty, taken as half the range of shifts whose misfit is within a tenth of the best, and the spectra's step of 0.05 eV. In S1 these sites' edges stand in for their element's other sites: O1 and O2 (of 3 sites); Na1 and Na3 (of 3 sites).

#### O

The curves' zero, the half height of Na2O's, lies at -124.94 eV on the scale with the file's constant. The cross-sections are in Mb per atom.

| Energy (eV) | CsNa5O3 (S1) | Na2O | Cs2O |
| --- | --- | --- | --- |
| -6.55 | 0 | 0 | 0.00298 |
| -6.30 | 0.00148 | 0 | 0.00339 |
| -6.05 | 0.00196 | 0 | 0.00394 |
| -5.80 | 0.00265 | 0 | 0.00461 |
| -5.55 | 0.0034 | 0.0018 | 0.00556 |
| -5.30 | 0.00413 | 0.00262 | 0.00682 |
| -5.05 | 0.00484 | 0.00333 | 0.00827 |
| -4.80 | 0.00569 | 0.00409 | 0.00999 |
| -4.55 | 0.00675 | 0.00496 | 0.0121 |
| -4.30 | 0.00791 | 0.00579 | 0.015 |
| -4.05 | 0.00921 | 0.00662 | 0.0192 |
| -3.80 | 0.0108 | 0.00756 | 0.0259 |
| -3.55 | 0.0129 | 0.00865 | 0.0378 |
| -3.30 | 0.0155 | 0.01 | 0.06 |
| -3.05 | 0.019 | 0.0117 | 0.103 |
| -2.80 | 0.0241 | 0.0141 | 0.178 |
| -2.55 | 0.0323 | 0.0175 | 0.285 |
| -2.30 | 0.0472 | 0.0229 | 0.391 |
| -2.05 | 0.0765 | 0.0315 | 0.47 |
| -1.80 | 0.133 | 0.0446 | 0.535 |
| -1.55 | 0.224 | 0.0642 | 0.576 |
| -1.30 | 0.339 | 0.094 | 0.541 |
| -1.05 | 0.46 | 0.143 | 0.435 |
| -0.80 | 0.58 | 0.227 | 0.336 |
| -0.55 | 0.684 | 0.361 | 0.297 |
| -0.30 | 0.749 | 0.54 | 0.324 |
| -0.05 | 0.78 | 0.741 | 0.408 |
| +0.20 | 0.775 | 0.907 | 0.523 |
| +0.45 | 0.716 | 0.964 | 0.621 |
| +0.70 | 0.635 | 0.903 | 0.651 |
| +0.95 | 0.582 | 0.795 | 0.617 |
| +1.20 | 0.55 | 0.68 | 0.57 |
| +1.45 | 0.5 | 0.539 | 0.559 |
| +1.70 | 0.438 | 0.382 | 0.605 |
| +1.95 | 0.398 | 0.256 | 0.69 |
| +2.20 | 0.381 | 0.177 | 0.761 |
| +2.45 | 0.369 | 0.137 | 0.781 |
| +2.70 | 0.364 | 0.133 | 0.77 |
| +2.95 | 0.397 | 0.165 | 0.758 |
| +3.20 | 0.486 | 0.24 | 0.74 |
| +3.45 | 0.63 | 0.366 | 0.693 |
| +3.70 | 0.824 | 0.558 | 0.613 |
| +3.95 | 1.04 | 0.828 | 0.52 |
| +4.20 | 1.21 | 1.15 | 0.438 |
| +4.45 | 1.23 | 1.41 | 0.376 |
| +4.70 | 1.07 | 1.52 | 0.325 |
| +4.95 | 0.864 | 1.42 | 0.284 |
| +5.20 | 0.722 | 1.2 | 0.259 |
| +5.45 | 0.677 | 0.993 | 0.254 |
| +5.70 | 0.666 | 0.855 | 0.273 |
| +5.95 | 0.624 | 0.752 | 0.319 |
| +6.20 | 0.55 | 0.666 | 0.383 |
| +6.45 | 0.483 | 0.601 | 0.451 |
| +6.70 | 0.44 | 0.547 | 0.505 |
| +6.95 | 0.408 | 0.489 | 0.536 |
| +7.20 | 0.377 | 0.427 | 0.549 |
| +7.45 | 0.35 | 0.369 | 0.553 |
| +7.70 | 0.328 | 0.318 | 0.541 |
| +7.95 | 0.308 | 0.27 | 0.508 |
| +8.20 | 0.293 | 0.227 | 0.462 |
| +8.45 | 0.289 | 0.197 | 0.423 |
| +8.70 | 0.295 | 0.183 | 0.408 |
| +8.95 | 0.308 | 0.183 | 0.419 |
| +9.20 | 0.33 | 0.197 | 0.449 |
| +9.45 | 0.369 | 0.229 | 0.486 |
| +9.70 | 0.449 | 0.292 | 0.52 |
| +9.95 | 0.586 | 0.396 | 0.539 |
| +10.20 | 0.743 | 0.543 | 0.539 |
| +10.45 | 0.843 | 0.72 | 0.532 |
| +10.70 | 0.854 | 0.89 | 0.539 |
| +10.95 | 0.801 | 0.985 | 0.558 |
| +11.20 | 0.722 | 0.953 | 0.572 |
| +11.45 | 0.649 | 0.816 | 0.578 |
| +11.70 | 0.614 | 0.67 | 0.574 |
| +11.95 | 0.627 | 0.599 | 0.546 |
| +12.20 | 0.668 | 0.617 | 0.488 |
| +12.45 | 0.714 | 0.681 | 0.429 |
| +12.70 | 0.754 | 0.738 | 0.4 |
| +12.95 | 0.771 | 0.788 | 0.406 |
| +13.20 | 0.747 | 0.85 | 0.428 |
| +13.45 | 0.698 | 0.9 | 0.455 |
| +13.70 | 0.655 | 0.894 | 0.486 |
| +13.95 | 0.621 | 0.824 | 0.519 |
| +14.20 | 0.583 | 0.727 | 0.549 |
| +14.45 | 0.537 | 0.632 | 0.572 |
| +14.70 | 0.498 | 0.54 | 0.578 |
| +14.95 | 0.47 | 0.458 | 0.563 |
| +15.20 | 0.449 | 0.392 | 0.537 |
| +15.45 | 0.445 | 0.346 |  |
| +15.70 | 0.471 | 0.331 |  |
| +15.95 | 0.538 | 0.355 |  |
| +16.20 | 0.651 | 0.429 |  |
| +16.45 | 0.776 | 0.558 |  |
| +16.70 |  | 0.724 |  |

#### Na

The curves' zero, the half height of Na2O's, lies at -178.99 eV on the scale with the file's constant. The cross-sections are in Mb per atom.

| Energy (eV) | CsNa5O3 (S1) | Na2O |
| --- | --- | --- |
| -5.40 | 0.000737 | 0.000505 |
| -5.15 | 0.000858 | 0.000687 |
| -4.90 | 0.000988 | 0.000836 |
| -4.65 | 0.00114 | 0.000961 |
| -4.40 | 0.00131 | 0.0011 |
| -4.15 | 0.00152 | 0.00124 |
| -3.90 | 0.00176 | 0.0014 |
| -3.65 | 0.00206 | 0.0016 |
| -3.40 | 0.00243 | 0.00184 |
| -3.15 | 0.00289 | 0.00214 |
| -2.90 | 0.00352 | 0.00254 |
| -2.65 | 0.00444 | 0.00309 |
| -2.40 | 0.00581 | 0.00392 |
| -2.15 | 0.00785 | 0.00516 |
| -1.90 | 0.0108 | 0.00689 |
| -1.65 | 0.0156 | 0.00924 |
| -1.40 | 0.0247 | 0.0129 |
| -1.15 | 0.0443 | 0.02 |
| -0.90 | 0.0803 | 0.0341 |
| -0.65 | 0.13 | 0.0585 |
| -0.40 | 0.179 | 0.0951 |
| -0.15 | 0.209 | 0.145 |
| +0.10 | 0.208 | 0.198 |
| +0.35 | 0.178 | 0.23 |
| +0.60 | 0.136 | 0.218 |
| +0.85 | 0.104 | 0.172 |
| +1.10 | 0.0879 | 0.12 |
| +1.35 | 0.0831 | 0.0813 |
| +1.60 | 0.0831 | 0.0573 |
| +1.85 | 0.0844 | 0.0432 |
| +2.10 | 0.0859 | 0.0371 |
| +2.35 | 0.0898 | 0.0388 |
| +2.60 | 0.102 | 0.0482 |
| +2.85 | 0.129 | 0.0682 |
| +3.10 | 0.168 | 0.107 |
| +3.35 | 0.206 | 0.168 |
| +3.60 | 0.235 | 0.238 |
| +3.85 | 0.256 | 0.287 |
| +4.10 | 0.274 | 0.298 |
| +4.35 | 0.286 | 0.283 |
| +4.60 | 0.287 | 0.266 |
| +4.85 | 0.281 | 0.259 |
| +5.10 | 0.28 | 0.27 |
| +5.35 | 0.285 | 0.303 |
| +5.60 | 0.281 | 0.339 |
| +5.85 | 0.26 | 0.35 |
| +6.10 | 0.229 | 0.328 |
| +6.35 | 0.198 | 0.283 |
| +6.60 | 0.177 | 0.234 |
| +6.85 | 0.161 | 0.187 |
| +7.10 | 0.148 | 0.147 |
| +7.35 | 0.139 | 0.119 |
| +7.60 | 0.137 | 0.105 |
| +7.85 | 0.144 | 0.102 |
| +8.10 | 0.155 | 0.104 |
| +8.35 | 0.164 | 0.114 |
| +8.60 | 0.167 | 0.132 |
| +8.85 | 0.166 | 0.154 |
| +9.10 | 0.169 | 0.175 |
| +9.35 | 0.176 | 0.191 |
| +9.60 | 0.181 | 0.198 |
| +9.85 | 0.178 | 0.195 |
| +10.10 | 0.167 | 0.184 |
| +10.35 | 0.15 | 0.17 |
| +10.60 | 0.133 | 0.158 |
| +10.85 | 0.117 | 0.146 |
| +11.10 | 0.106 | 0.131 |
| +11.35 | 0.0963 | 0.112 |
| +11.60 | 0.0878 | 0.0941 |
| +11.85 | 0.0815 | 0.0819 |
| +12.10 | 0.079 | 0.0779 |
| +12.35 | 0.0805 | 0.0783 |
| +12.60 | 0.0839 | 0.0772 |
| +12.85 | 0.0864 | 0.0737 |
| +13.10 | 0.087 | 0.0715 |
| +13.35 | 0.0869 | 0.0722 |
| +13.60 | 0.0877 | 0.0747 |
| +13.85 | 0.0895 | 0.0782 |
| +14.10 | 0.0913 | 0.0821 |
| +14.35 | 0.0935 | 0.0851 |
| +14.60 | 0.0965 | 0.0859 |
| +14.85 | 0.1 | 0.0842 |
| +15.10 | 0.108 | 0.0823 |
| +15.35 | 0.121 | 0.0842 |
| +15.60 | 0.14 | 0.0931 |
| +15.85 | 0.163 | 0.111 |
| +16.10 | 0.184 | 0.141 |
| +16.35 | 0.198 | 0.175 |
| +16.60 | 0.204 |  |

#### Cs

The curves' zero, the half height of Cs2O's, lies at 583.06 eV on the scale with the file's constant. The cross-sections are in Mb per atom.

| Energy (eV) | CsNa5O3 (S1) | Cs2O |
| --- | --- | --- |
| -3.20 | 0.0000416 | 0.000083 |
| -2.95 | 0.0000481 | 0.0000966 |
| -2.70 | 0.0000569 | 0.000114 |
| -2.45 | 0.0000675 | 0.000135 |
| -2.20 | 0.00008 | 0.000163 |
| -1.95 | 0.0000975 | 0.000199 |
| -1.70 | 0.000118 | 0.000249 |
| -1.45 | 0.000144 | 0.000322 |
| -1.20 | 0.000177 | 0.000436 |
| -0.95 | 0.000223 | 0.000638 |
| -0.70 | 0.00029 | 0.00106 |
| -0.45 | 0.000393 | 0.00198 |
| -0.20 | 0.000573 | 0.0038 |
| +0.05 | 0.000944 | 0.00653 |
| +0.30 | 0.00182 | 0.00944 |
| +0.55 | 0.00374 | 0.011 |
| +0.80 | 0.00659 | 0.01 |
| +1.05 | 0.00862 | 0.00727 |
| +1.30 | 0.0081 | 0.00487 |
| +1.55 | 0.00595 | 0.00374 |
| +1.80 | 0.00413 | 0.00353 |
| +2.05 | 0.00326 | 0.00366 |
| +2.30 | 0.00299 | 0.00373 |
| +2.55 | 0.00308 | 0.00364 |
| +2.80 | 0.00353 | 0.00352 |
| +3.05 | 0.00429 | 0.0035 |
| +3.30 | 0.00515 | 0.00358 |
| +3.55 | 0.00602 | 0.00369 |
| +3.80 | 0.00679 | 0.00382 |
| +4.05 | 0.00717 | 0.00392 |
| +4.30 | 0.0071 | 0.00393 |
| +4.55 | 0.00698 | 0.00379 |
| +4.80 | 0.00724 | 0.00358 |
| +5.05 | 0.00783 | 0.00349 |
| +5.30 | 0.00828 | 0.00367 |
| +5.55 | 0.00814 | 0.00401 |
| +5.80 | 0.0073 | 0.00424 |
| +6.05 | 0.00616 | 0.00426 |
| +6.30 | 0.00515 | 0.00411 |
| +6.55 | 0.0043 | 0.00395 |
| +6.80 | 0.00375 | 0.00393 |
| +7.05 | 0.00373 | 0.00404 |
| +7.30 | 0.00425 | 0.00416 |
| +7.55 | 0.00511 | 0.00424 |
| +7.80 | 0.00598 | 0.00432 |
| +8.05 | 0.00638 | 0.0044 |
| +8.30 | 0.00623 | 0.00447 |
| +8.55 | 0.00588 | 0.00459 |
| +8.80 | 0.00565 | 0.00478 |
| +9.05 | 0.00554 | 0.00496 |
| +9.30 | 0.00538 | 0.00513 |
| +9.55 | 0.00512 | 0.00538 |
| +9.80 | 0.00495 | 0.00578 |
| +10.05 | 0.00502 | 0.00646 |
| +10.30 | 0.00543 | 0.00758 |
| +10.55 | 0.00629 | 0.0089 |
| +10.80 | 0.0074 | 0.00979 |
| +11.05 | 0.00821 | 0.00974 |
| +11.30 | 0.0084 | 0.00889 |
| +11.55 | 0.00798 | 0.00797 |
| +11.80 | 0.00726 | 0.00761 |
| +12.05 | 0.00684 | 0.00788 |
| +12.30 | 0.007 | 0.00841 |
| +12.55 | 0.00735 | 0.00881 |
| +12.80 | 0.00748 | 0.0088 |
| +13.05 | 0.00748 | 0.0084 |
| +13.30 | 0.00754 | 0.00783 |
| +13.55 | 0.00753 | 0.00736 |
| +13.80 | 0.00729 | 0.00713 |
| +14.05 | 0.00693 | 0.0072 |
| +14.30 | 0.00662 | 0.0075 |
| +14.55 | 0.00652 | 0.00766 |
| +14.80 | 0.00659 | 0.00739 |
| +15.05 | 0.00672 | 0.00689 |
| +15.30 | 0.00677 | 0.00647 |
| +15.55 | 0.0067 | 0.00618 |
| +15.80 | 0.0066 | 0.00599 |
| +16.05 | 0.00657 | 0.00602 |
| +16.30 | 0.00657 | 0.00627 |
| +16.55 | 0.0065 | 0.00653 |
| +16.80 | 0.00638 | 0.00669 |
| +17.05 | 0.00639 | 0.00685 |
| +17.30 | 0.00672 | 0.00716 |
| +17.55 | 0.00732 | 0.00758 |
| +17.80 | 0.00771 | 0.00797 |
| +18.05 | 0.0075 | 0.00817 |
| +18.30 | 0.0069 | 0.00809 |
| +18.55 | 0.00637 | 0.00775 |
| +18.80 | 0.00601 |  |
| +19.05 | 0.00576 |  |
| +19.30 | 0.00562 |  |
| +19.55 | 0.00557 |  |

| Element | Phase | Reference | Up to five most prominent maxima, in eV (height in Mb) | Misfit to the reference (%) | Shift that aligns them (eV) |
| --- | --- | --- | --- | --- | --- |
| O | CsNa5O3 (S1) | Na2O | +0.0 (0.784), +4.3 (1.24), +10.6 (0.859), +12.9 (0.771) | 18.1 | shapes differ |
| O | Na2O | Na2O | +0.4 (0.964), +4.7 (1.52), +11.0 (0.99), +13.5 (0.906) | the reference |  |
| O | Cs2O | Na2O | -1.5 (0.576), +0.6 (0.651), +2.4 (0.781), +7.4 (0.553), +11.5 (0.578) | 38.9 | shapes differ |
| Na | CsNa5O3 (S1) | Na2O | +0.0 (0.213), +4.5 (0.288), +9.6 (0.181) | 15.1 | shapes differ |
| Na | Na2O | Na2O | +0.4 (0.231), +4.0 (0.299), +5.8 (0.351), +9.6 (0.198) | the reference |  |
| Cs | CsNa5O3 (S1) | Cs2O | +1.1 (0.00873), +5.4 (0.00831), +8.1 (0.00639), +11.2 (0.00841), +17.9 (0.00772) | 30.0 | shapes differ |
| Cs | Cs2O | Cs2O | +0.6 (0.011), +10.9 (0.00989), +12.6 (0.00886), +14.5 (0.00766), +18.1 (0.00818) | the reference |  |

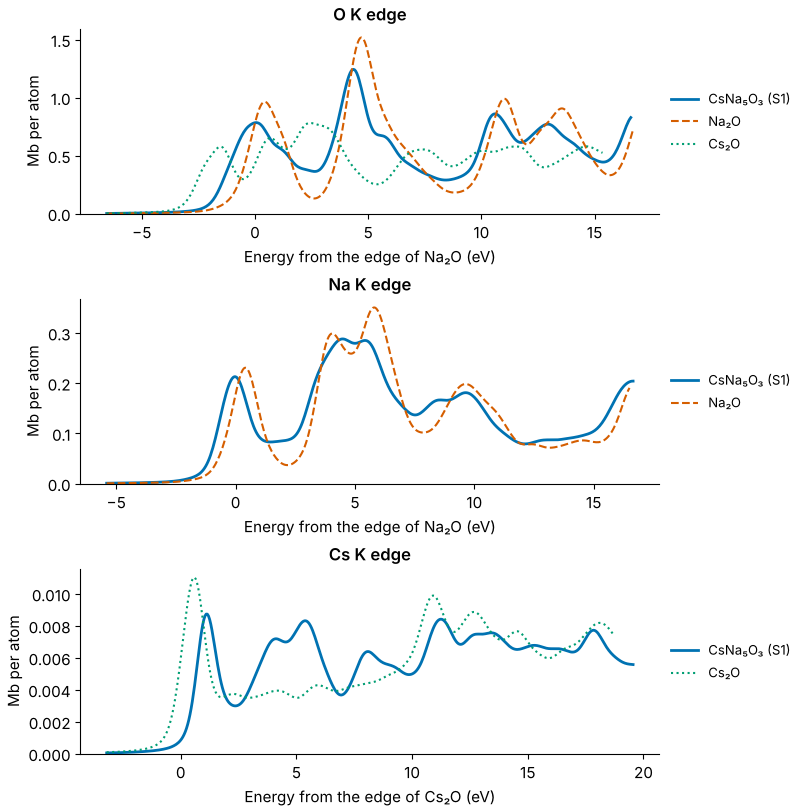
The K edges of a powder of CsNa5O3 (S1) and of its competing phases, with a whole core hole, in r²SCAN. Lines are broadened by a Gaussian of 0.7 eV and a Lorentzian of 0.4 eV. The hole's lifetime isn't included, and would blur a heavy element's edge much more.

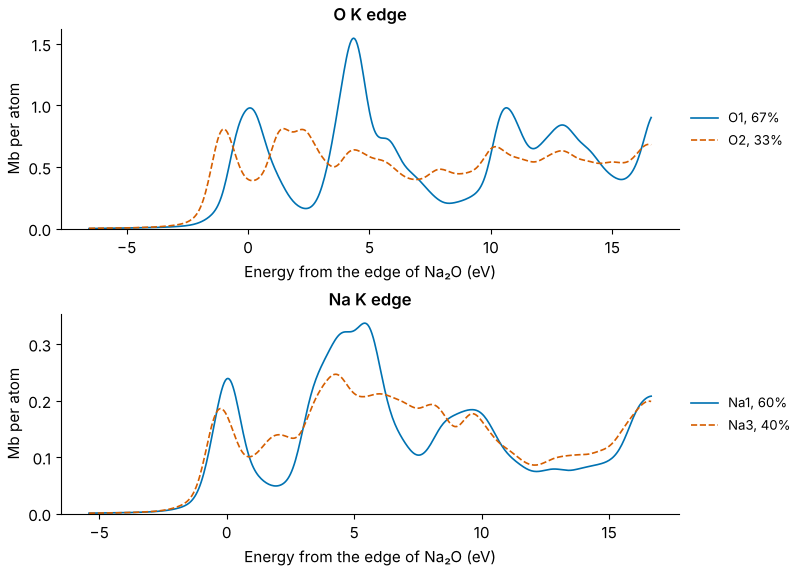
The K edges of single sites of CsNa5O3 (S1), each with the share of the element's atoms that it stands for.

### Wall times

Each is the whole time from the start to the converged result. Like runs can differ several times over from one machine to another.

```
VASP, r²SCAN, ground state, a hole in O1's 1s and its K edge, CsNa5O3 (S1), 90 atoms, 450 eV, 2×2×1 k-points, then 960 bands on 3×3×2: 10.3 min on 60 virtual CPU cores (Intel(R) Xeon(R) Processor)
VASP, r²SCAN, ground state, a hole in O2's 1s and its K edge, CsNa5O3 (S1), 90 atoms, 450 eV, 2×2×1 k-points, then 960 bands on 3×3×2: 18.5 min on 60 virtual CPU cores (AMD EPYC)
VASP, r²SCAN, ground state, a hole in Na1's 1s and its K edge, CsNa5O3 (S1), 90 atoms, 450 eV, 2×2×1 k-points, then 1020 bands on 3×3×2: 13.6 min on 60 virtual CPU cores (AMD EPYC)
VASP, r²SCAN, ground state, a hole in Na3's 1s and its K edge, CsNa5O3 (S1), 90 atoms, 450 eV, 2×2×1 k-points, then 1020 bands on 3×3×2: 19.9 min on 60 virtual CPU cores (AMD EPYC)
VASP, r²SCAN, ground state, a hole in Cs1's 1s and its K edge, CsNa5O3 (S1), 90 atoms, 450 eV, 2×2×1 k-points, then 960 bands on 3×3×2: 18.0 min on 60 virtual CPU cores (AMD EPYC)
VASP, r²SCAN, ground state, a hole in O1's 1s and its K edge, Na2O, 39 atoms, 450 eV, 3×3×3 k-points, then 352 bands on 4×4×4: 5 min on 16 virtual CPU cores
VASP, r²SCAN, ground state, a hole in Na1's 1s and its K edge, Na2O, 39 atoms, 450 eV, 3×3×3 k-points, then 368 bands on 4×4×4: 5 min on 16 virtual CPU cores
VASP, r²SCAN, ground state, a hole in O1's 1s and its K edge, Cs2O, 33 atoms, 450 eV, 2×2×3 k-points, then 736 bands on 3×3×3: 17.2 min on 16 virtual CPU cores (AMD EPYC)
VASP, r²SCAN, ground state, a hole in Cs1's 1s and its K edge, Cs2O, 33 atoms, 450 eV, 2×2×3 k-points, then 736 bands on 3×3×3: 25.2 min on 16 virtual CPU cores (AMD EPYC)
```

## Surface energies, cleavage and equilibrium shape of CsNa₅O₃, polymorph S1

### Set-up

The slabs are cut from polymorph S1, as DFT relaxed it. Miller indices refer to the conventional P4/nmm cell with a = 3.877, b = 3.877 and c = 18.984 Å, α = 90.0°, β = 90.0° and γ = 90.0°.

A face's energy γ is what it costs to make a unit of its area, found from a slab with two faces: γ = (E_slab − N e_crystal)/2A, where the slab has N atoms and A is the area of one side. It sets which faces a crystal shows, where it cleaves, and how much small particles or thin films pay for their surface.

The many faces and cuts are ranked first in PET-MAD, an open machine-learned potential trained on r²SCAN, with the D3 dispersion correction added. The faces tried are the lattice's densest planes and those whose planes of atoms lie furthest apart. Each is cut between every two planes of atoms, through a plane whose atoms can be shared between the two sides, and along the path that breaks the weakest bonds, which needn't be flat. Every slab has the crystal's own composition. The lowest cuts are relaxed with their middle held, first in their own symmetry and then after a random shake of 0.1 Å.

### The ranking in PET-MAD

| Face | Spacing of lattice planes (Å) | Widest empty space between planes of atoms (Å) | Faces of its kind, with their opposites |
| --- | --- | --- | --- |
| (001) | 18.98 | 2.80 | 2 |
| (100) | 3.88 | 1.94 | 4 |
| (101) | 3.80 | 0.28 | 8 |
| (102) | 3.59 | 0.50 | 8 |
| (103) | 3.31 | 0.27 | 8 |
| (104) | 3.00 | 0.62 | 8 |
| (110) | 2.74 | 1.37 | 4 |
| (111) | 2.71 | 0.39 | 8 |
| (105) | 2.71 | 0.23 | 8 |
| (112) | 2.63 | 0.39 | 8 |
| (107) | 2.22 | 1.08 | 8 |
| (117) | 1.93 | 0.91 | 8 |

For the cuts that were relaxed the program returned the following, with energies in J/m². Each relaxation has at most 90 steps, and a shake is kept only if it gains over 0.02 J/m² and 4%. A result is rejected if an atom moves over 3 Å, atoms come too close, the slab swells by 2.4 Å or its surface energy falls below −0.03 J/m², which may also drop a real reconstruction. Broken bonds are counted for one surface cell, whose area is given. A bond's cutoff is put in the widest gap among that pair's distances in the crystal, between 1.15 and 1.4 times the shortest, which gives 3.75 Å for Cs–O and 3.00 Å for Na–O.

| Face | Atoms | Area (Å²) | Like sides | Broken bonds | Largest move (Å) | As cut | Relaxed | Shaken |
| --- | --- | --- | --- | --- | --- | --- | --- | --- |
| (001) | 18 | 15.0 | yes | none | 0.08 | 0.118 | 0.099 | 0.099 |
| (104) | 72 | 95.0 | yes | 10 Na–O, 4 Cs–O | 0.77 | 0.722 | 0.617 | 0.617 |
| (103) | 72 | 86.3 | yes | 4 Cs–O, 10 Na–O | 0.40 | 0.691 | 0.634 | 0.634 |
| (103) | 72 | 86.3 | no | 10 Na–O, 4 Cs–O | 0.96 | 0.862 | 0.701 | 0.701 |
| (117) | 90 | 148.0 | yes | 4 Cs–O, 20 Na–O | 0.44 | 0.863 | 0.729 | 0.729 |
| (101) | 72 | 75.1 | no | 10 Na–O, 4 Cs–O | 1.67 | 0.942 | 0.763 | 0.763 |
| (101) | 144 | 150.2 | no | 8 Cs–O, 20 Na–O | 1.23 | 0.957 | 0.773 | 0.773 |
| (101) | 72 | 75.1 | yes | 10 Na–O, 4 Cs–O | 1.50 | 0.973 | 0.773 | 0.773 |
| (102) | 72 | 79.5 | yes | 10 Na–O, 4 Cs–O | 1.21 | 1.020 | 0.779 | 0.779 |
| (100) | 72 | 73.6 | yes | 10 Na–O, 4 Cs–O | 1.70 | 1.047 | 0.787 | 0.788 |
| (117) | 90 | 148.0 | no | 6 Cs–O, 20 Na–O | 2.17 | 0.982 | 0.793 | 0.793 |
| (101) | 144 | 150.2 | no | 8 Cs–O, 20 Na–O | 1.72 | 1.035 | 0.811 | 0.811 |
| (105) | 72 | 105.2 | no | 16 Na–O, 4 Cs–O | 2.98 | 1.231 | 0.915 | 0.812 |
| (107) | 90 | 128.4 | yes | 18 Na–O, 4 Cs–O | 0.79 | 1.102 | 0.821 | 0.821 |
| (117) | 90 | 148.0 | yes | 8 Cs–O, 20 Na–O | 1.10 | 1.041 | 0.836 (cut to 15 steps, as more were rejected) | rejected |
| (102) | 72 | 79.5 | no | 12 Na–O, 4 Cs–O | 2.78 | 1.391 | 0.857 | 0.857 |
| (104) | 72 | 95.0 | no | 12 Na–O, 4 Cs–O | 1.15 | 1.095 | 0.867 | 0.867 |
| (105) | 72 | 105.2 | no | 16 Na–O, 4 Cs–O | 2.81 | 1.279 | 0.975 | 0.877 |
| (101) | 72 | 75.1 | yes | 10 Na–O, 4 Cs–O | 1.27 | 1.157 | 0.878 | 0.878 |
| (105) | 72 | 105.2 | yes | 18 Na–O, 4 Cs–O | 2.89 | 1.441 | 0.996 | 0.880 |
| (102) | 72 | 79.5 | yes | 10 Na–O, 4 Cs–O | 1.24 | 1.133 | 0.884 | 0.884 |
| (105) | 144 | 210.4 | no | 32 Na–O, 8 Cs–O | 1.46 | 1.240 | 0.905 | rejected |
| (102) | 72 | 79.5 | yes | 14 Na–O, 4 Cs–O | 2.95 | 1.634 | 0.910 | rejected |
| (105) | 144 | 210.4 | no | 32 Na–O, 8 Cs–O | 2.77 | 1.280 | 0.977 | 0.920 |
| (107) | 90 | 128.4 | yes | 4 Cs–O, 22 Na–O | 0.68 | 1.306 | 0.927 | 0.927 |
| (112) | 144 | 216.7 | no | 40 Na–O, 8 Cs–O | 2.99 | 1.576 | 0.952 | 0.946 |
| (112) | 72 | 108.3 | no | 20 Na–O, 4 Cs–O | 2.99 | 1.576 | 0.952 | 0.946 |
| (103) | 72 | 86.3 | no | 12 Na–O, 4 Cs–O | 1.49 | 1.277 | 0.983 | 0.983 |
| (102) | 72 | 79.5 | no | 12 Na–O, 4 Cs–O | 1.69 | 1.226 | 0.991 | 0.991 |
| (112) | 72 | 108.3 | yes | 20 Na–O, 4 Cs–O | 2.50 | 1.604 | 1.003 | 1.002 |
| (103) | 72 | 86.3 | no | 12 Na–O, 4 Cs–O | 1.30 | 1.256 | 1.009 | 1.009 |
| (001) | 18 | 15.0 | yes | 4 Na–O | 0.28 | 1.232 | 1.061 | 1.061 |
| (102) | 72 | 79.5 | no | 12 Na–O, 4 Cs–O | 1.19 | 1.453 | 1.110 (cut to 15 steps, as more were rejected) | rejected |
| (104) | 72 | 95.0 | no | 14 Na–O, 4 Cs–O | 1.58 | 1.439 | 1.120 | 1.120 |
| (104) | 72 | 95.0 | yes | 14 Na–O, 4 Cs–O | 1.08 | 1.467 | 1.145 | 1.145 |
| (111) | 72 | 105.2 | no | 20 Na–O, 4 Cs–O | 2.77 | 1.974 | 1.208 | rejected |
| (117) | 90 | 148.0 | no | 28 Na–O, 4 Cs–O | 0.76 | 1.427 | 1.269 | 1.269 |
| (111) | 72 | 105.2 | yes | 20 Na–O, 4 Cs–O | 1.79 | 1.860 | 1.316 (cut to 15 steps, as more were rejected) | rejected |
| (103) | 72 | 86.3 | no | 18 Na–O, 4 Cs–O | 2.99 | 2.452 | 1.377 | 1.320 |
| (111) | 72 | 105.2 | no | 20 Na–O, 4 Cs–O | 2.71 | 1.864 | 1.371 | rejected |
| (104) | 72 | 95.0 | yes | 18 Na–O, 4 Cs–O | 0.81 | 1.720 | 1.407 | 1.406 |
| (112) | 72 | 108.3 | yes | 20 Na–O, 4 Cs–O | 2.86 | 1.988 | 1.501 | rejected |
| (111) | 72 | 105.2 | yes | 20 Na–O, 4 Cs–O | 2.12 | 2.034 | 1.505 (cut to 15 steps, as more were rejected) | rejected |
| (110) | 72 | 104.1 | no | 20 Na–O, 4 Cs–O | 0.86 | 1.944 | 1.514 | rejected |
| (111) | 72 | 105.2 | no | 20 Na–O, 4 Cs–O | 2.11 | 2.038 | 1.533 (cut to 15 steps, as more were rejected) | rejected |
| (110) | 72 | 104.1 | no | 20 Na–O, 4 Cs–O | 2.36 | 1.958 | 1.554 | rejected |
| (112) | 72 | 108.3 | no | 20 Na–O, 4 Cs–O | 1.59 | 1.991 | 1.581 (cut to 15 steps, as more were rejected) | rejected |
| (107) | 90 | 128.4 | no | 26 Na–O, 4 Cs–O | 1.18 | 2.096 | 1.804 (cut to 15 steps, as more were rejected) | rejected |
| (110) | 72 | 104.1 | no | 20 Na–O, 4 Cs–O | 1.84 | 2.217 | 1.902 | 1.902 |

A face's best cut is its lowest, though a tie within 5% goes to one with like sides, and then to the one with fewest atoms. The whole ranking took 18 minutes on a machine with 16 CPU cores.

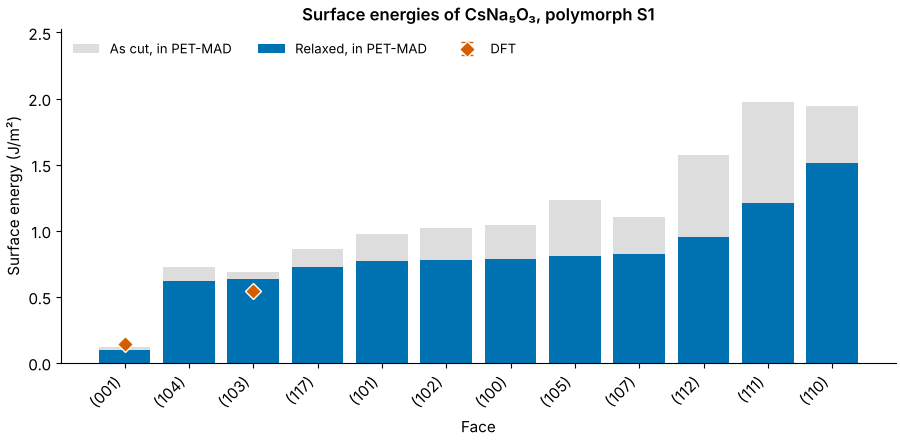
The energy of each face's best cut, before and after relaxing in PET-MAD, and in DFT for the faces that were run there, with their numerical errors where those are larger than the markers.

### The equilibrium shape

By Wulff's construction, the shape of least surface energy for its volume has each face at a distance from the centre in proportion to its γ. A face whose plane lies outside the others' doesn't appear. Where a slab's sides differ, both get their mean energy.

| Face | γ (J/m²) | Share of the area |
| --- | --- | --- |
| (001) | 0.099 | 74% |
| (104) | 0.617 | none |
| (103) | 0.634 | 24% |
| (117) | 0.729 | under 1% |
| (101) | 0.773 | none |
| (102) | 0.779 | none |
| (100) | 0.787 | none |
| (105) | 0.812 | none |
| (107) | 0.821 | none |
| (112) | 0.952 | 1% |
| (111) | 1.208 | none |
| (110) | 1.514 | none |

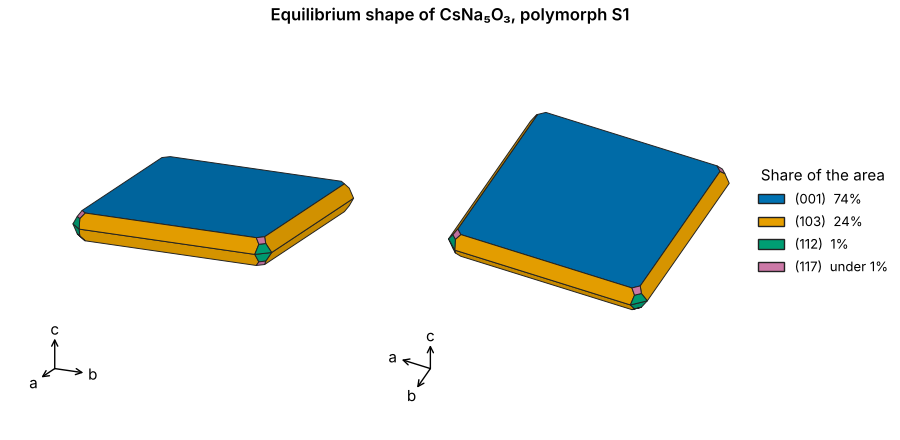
The equilibrium shape by Wulff's construction from PET-MAD's surface energies, seen from two directions. Faces that symmetry makes equal share a colour with their opposites, and the arrows are the cell's edges.

The mean over the area is Σ share × γ = 0.240 J/m², and the faces' spread about it is 100% of that. With the distances in units of γ, the shape has an area of 5.023 and a volume of 0.4027, so its shape factor A/V^(2/3) is 9.21, against (36π)^(1/3) = 4.84 for a sphere. The crystal has 15.85 Å³ an atom, so a particle whose volume is that of a cube of side L has a surface energy per atom of 15.01 meV/Å² × 9.21 × 15.85 Å³/L, which is 44 meV for 5 nm, 11 meV for 20 nm and 2 meV for 100 nm.

### Slabs in DFT

The faces (001) and (103) are calculated in r²SCAN+rVV10, in VASP with a 600 eV cutoff. Each run starts from PET-MAD's slab. After each DFT point, the next geometry is the least of PET-MAD's energy with its slope corrected to DFT's forces, within 0.2 Å.

#### The (001) face

The slab has 18 atoms in 1 repeat of the crystal, and as cut is 16.2 Å thick between its outermost atoms, with 16.4 Å of vacuum. Its surface cell is 3.877 by 3.877 Å at 90.0°, with an area of 15.03 Å², and its k-mesh is 5×5×1. The cut breaks no bond of the crystal's first shells. A symmetry turns one side into the other, so the slab has no dipole. The 8 atoms nearest the middle are held.

The crystal itself is calculated first, in a cell with the same surface vectors and a 5×5×1 mesh, so that errors of the mesh cancel. VASP printed:

```
  FREE ENERGIE OF THE ION-ELECTRON SYSTEM (eV)
  ---------------------------------------------------
  free  energy   TOTEN  =      -144.55407232 eV

  energy  without entropy=     -144.55407232  energy(sigma->0) =     -144.55407232

 POSITION                                       TOTAL-FORCE (eV/Angst)
 -----------------------------------------------------------------------------------
      0.00000      1.93840      8.12734         0.000000      0.000000     -0.002039
      1.93840      0.00000     10.85659        -0.000000     -0.000000      0.002039
      0.00000      1.93840      2.71700        -0.000000     -0.000000      0.013027
      1.93840      0.00000      5.39580        -0.000000     -0.000000     -0.009771
      0.00000      1.93840     13.58813         0.000000      0.000000      0.009771
      1.93840      0.00000     16.26693        -0.000000     -0.000000     -0.013027
      1.93840      1.93840      6.76200         0.000000     -0.000000     -0.008337
      0.00000      0.00000     12.22193        -0.000000      0.000000      0.008337
      1.93840      1.93840      9.49197         0.000000      0.000000      0.000000
      0.00000      0.00000      9.49197        -0.000000     -0.000000     -0.000000
      0.00000      0.00000      6.76200         0.000000     -0.000000     -0.008337
      1.93840      1.93840      4.05045         0.000000      0.000000     -0.005396
      0.00000      0.00000      4.05045        -0.000000      0.000000     -0.005396
      1.93840      1.93840     12.22193        -0.000000      0.000000      0.008337
      1.93840      1.93840     14.93348         0.000000      0.000000      0.005396
      0.00000      0.00000     14.93348        -0.000000      0.000000      0.005396
      1.93840      0.00000      1.39912         0.000000     -0.000000      0.017096
      0.00000      1.93840     17.58482        -0.000000     -0.000000     -0.017096
 -----------------------------------------------------------------------------------
    total drift:                                0.000000     -0.000000      0.000000
```

Its 18 atoms have −144.5541 eV, or −8.03078 eV each, and its largest force is 0.017 eV/Å. Those leftover forces are taken off the slab's, and the work that they do is added back to its energy, so that only the face moves the atoms.

The slab's point 1:

```
       N       E                     dE             d eps       ncg     rms          rms(c)
DAV:   1    -0.144348443382E+03   -0.14435E+03   -0.30694E+00  1216   0.122E+01    0.421E+00
DAV:   2    -0.144314326552E+03    0.34117E-01   -0.25823E-01  1376   0.296E+00    0.330E+00
DAV:   3    -0.144285131978E+03    0.29195E-01   -0.26023E-01  1448   0.244E+00    0.135E+00
DAV:   4    -0.144273350835E+03    0.11781E-01   -0.11180E-01  1328   0.158E+00    0.904E-01
DAV:   5    -0.144271773729E+03    0.15771E-02   -0.13760E-02  1328   0.594E-01    0.768E-01
DAV:   6    -0.144263743831E+03    0.80299E-02   -0.20702E-02  1408   0.745E-01    0.606E-01
DAV:   7    -0.144263173546E+03    0.57028E-03   -0.27353E-03  1224   0.417E-01    0.310E-01
DAV:   8    -0.144262903791E+03    0.26976E-03   -0.72755E-04  1496   0.181E-01    0.235E-01
DAV:   9    -0.144262519067E+03    0.38472E-03   -0.31811E-04  1272   0.278E-01    0.110E-01
DAV:  10    -0.144262308192E+03    0.21087E-03   -0.23957E-04  1376   0.281E-01    0.383E-02
DAV:  11    -0.144262326975E+03   -0.18783E-04   -0.17652E-04  1504   0.180E-01    0.498E-02
DAV:  12    -0.144262418591E+03   -0.91616E-04   -0.79148E-05  1360   0.820E-02    0.473E-02
DAV:  13    -0.144262456586E+03   -0.37995E-04   -0.39147E-05  1032   0.408E-02    0.291E-02
DAV:  14    -0.144262472896E+03   -0.16310E-04   -0.13299E-05   960   0.567E-02    0.121E-02
DAV:  15    -0.144262492990E+03   -0.20094E-04   -0.47343E-06   800   0.366E-02    0.709E-03
DAV:  16    -0.144262490761E+03    0.22288E-05   -0.63421E-06   864   0.396E-02
   1 F= -.14426249E+03 E0= -.14426249E+03  d E =-.291956E-15

  FREE ENERGIE OF THE ION-ELECTRON SYSTEM (eV)
  ---------------------------------------------------
  free  energy   TOTEN  =      -144.26249076 eV

  energy  without entropy=     -144.26249076  energy(sigma->0) =     -144.26249076

 POSITION                                       TOTAL-FORCE (eV/Angst)
 -----------------------------------------------------------------------------------
      0.00000      1.93840      9.58577         0.000000     -0.000000     -0.307056
      1.93840      0.00000     12.22043         0.000000      0.000000     -0.215287
      0.00000      1.93840     14.91823        -0.000000      0.000000     -0.015810
      1.93840      0.00000     17.64747         0.000000      0.000000      0.015810
      0.00000      1.93840     20.34527         0.000000      0.000000      0.215287
      1.93840      0.00000     22.97993        -0.000000      0.000000      0.307056
      1.93840      1.93840     10.86504         0.000000     -0.000000      0.122925
      0.00000      0.00000     10.86504         0.000000     -0.000000      0.122925
      1.93840      1.93840     13.55288        -0.000000     -0.000000      0.099990
      0.00000      0.00000     13.55288         0.000000      0.000000      0.099990
      1.93840      1.93840     16.28285        -0.000000      0.000000      0.000000
      0.00000      0.00000     16.28285        -0.000000     -0.000000      0.000000
      0.00000      0.00000     19.01282         0.000000      0.000000     -0.099990
      1.93840      1.93840     19.01282        -0.000000     -0.000000     -0.099990
      1.93840      1.93840     21.70066         0.000000      0.000000     -0.122925
      0.00000      0.00000     21.70066        -0.000000     -0.000000     -0.122925
      1.93840      0.00000      8.17928        -0.000000      0.000000      0.076670
      0.00000      1.93840     24.38643        -0.000000     -0.000000     -0.076670
 -----------------------------------------------------------------------------------
    total drift:                                0.000000      0.000000     -0.000167
```

The slab's point 2:

```
       N       E                     dE             d eps       ncg     rms          rms(c)
DAV:   1    -0.143781471446E+03   -0.14378E+03   -0.14033E+02  1112   0.527E+01    0.206E+00
DAV:   2    -0.144323764328E+03   -0.54229E+00   -0.65578E+00  1304   0.155E+01    0.900E-01
DAV:   3    -0.144316679784E+03    0.70845E-02   -0.10703E-01  1472   0.154E+00    0.734E-01
DAV:   4    -0.144298792329E+03    0.17887E-01   -0.21897E-02  1336   0.927E-01    0.426E-01
DAV:   5    -0.144289484880E+03    0.93074E-02   -0.40555E-02  1376   0.115E+00    0.409E-01
DAV:   6    -0.144286000463E+03    0.34844E-02   -0.11400E-02  1440   0.687E-01    0.130E-01
DAV:   7    -0.144285307005E+03    0.69346E-03   -0.18043E-03  1320   0.264E-01    0.175E-01
DAV:   8    -0.144285015269E+03    0.29174E-03   -0.33586E-04  1360   0.172E-01    0.138E-01
DAV:   9    -0.144283935713E+03    0.10796E-02   -0.10883E-03  1416   0.630E-01    0.575E-02
DAV:  10    -0.144284170479E+03   -0.23477E-03   -0.93023E-04  1240   0.181E-01    0.101E-01
DAV:  11    -0.144284186189E+03   -0.15710E-04   -0.95093E-05  1200   0.620E-02    0.966E-02
DAV:  12    -0.144284098486E+03    0.87703E-04   -0.20412E-04  1064   0.217E-01    0.244E-02
DAV:  13    -0.144284090009E+03    0.84769E-05   -0.36900E-04  1264   0.295E-01    0.474E-02
DAV:  14    -0.144284158249E+03   -0.68240E-04   -0.22907E-04  1264   0.941E-02    0.176E-02
DAV:  15    -0.144284193623E+03   -0.35374E-04   -0.40605E-05  1224   0.389E-02    0.101E-02
DAV:  16    -0.144284231447E+03   -0.37824E-04   -0.19560E-05  1016   0.252E-02    0.440E-03
DAV:  17    -0.144284323431E+03   -0.91984E-04   -0.13217E-05   920   0.313E-02    0.884E-03
DAV:  18    -0.144284394804E+03   -0.71373E-04   -0.43395E-06   872   0.176E-02    0.817E-03
DAV:  19    -0.144284455971E+03   -0.61167E-04   -0.60761E-06   832   0.154E-02    0.277E-03
DAV:  20    -0.144284579442E+03   -0.12347E-03   -0.47431E-06   848   0.169E-02    0.410E-03
DAV:  21    -0.144284689168E+03   -0.10973E-03   -0.59013E-06   872   0.127E-02    0.691E-03
DAV:  22    -0.144284725591E+03   -0.36423E-04   -0.33046E-06   864   0.151E-02    0.956E-03
DAV:  23    -0.144284740954E+03   -0.15362E-04   -0.19449E-06   840   0.124E-02    0.628E-03
DAV:  24    -0.144284738316E+03    0.26377E-05   -0.10679E-06   896   0.742E-03
   1 F= -.14428474E+03 E0= -.14428474E+03  d E =-.192571E-14

  FREE ENERGIE OF THE ION-ELECTRON SYSTEM (eV)
  ---------------------------------------------------
  free  energy   TOTEN  =      -144.28473832 eV

  energy  without entropy=     -144.28473832  energy(sigma->0) =     -144.28473832
```

The slab's point 3, which is its lowest:

```
       N       E                     dE             d eps       ncg     rms          rms(c)
DAV:   1    -0.144264905276E+03   -0.14426E+03   -0.70339E+00  1144   0.101E+01    0.374E-01
DAV:   2    -0.144284661598E+03   -0.19756E-01   -0.17328E-01  1224   0.221E+00    0.110E-01
DAV:   3    -0.144284911415E+03   -0.24982E-03   -0.63515E-03  1560   0.379E-01    0.899E-02
DAV:   4    -0.144284684032E+03    0.22738E-03   -0.59699E-04  1168   0.117E-01    0.684E-02
DAV:   5    -0.144284326010E+03    0.35802E-03   -0.84690E-04  1168   0.211E-01    0.280E-02
DAV:   6    -0.144284338892E+03   -0.12882E-04   -0.20767E-04  1176   0.626E-02    0.288E-02
DAV:   7    -0.144284334436E+03    0.44563E-05   -0.10630E-05   872   0.227E-02
   1 F= -.14428433E+03 E0= -.14428433E+03  d E =-.101650E-14

  FREE ENERGIE OF THE ION-ELECTRON SYSTEM (eV)
  ---------------------------------------------------
  free  energy   TOTEN  =      -144.28433444 eV

  energy  without entropy=     -144.28433444  energy(sigma->0) =     -144.28433444

 POSITION                                       TOTAL-FORCE (eV/Angst)
 -----------------------------------------------------------------------------------
      0.00000      1.93840      9.49361         0.000000     -0.000000     -0.005253
      1.93840      0.00000     12.18128        -0.000000     -0.000000     -0.005513
      0.00000      1.93840     14.91823        -0.000000      0.000000      0.008497
      1.93840      0.00000     17.64747         0.000000     -0.000000     -0.008497
      0.00000      1.93840     20.38442        -0.000000      0.000000      0.005513
      1.93840      0.00000     23.07209        -0.000000      0.000000      0.005253
      1.93840      1.93840     10.82754         0.000000      0.000000      0.015027
      0.00000      0.00000     10.82754        -0.000000     -0.000000      0.015027
      1.93840      1.93840     13.55288        -0.000000      0.000000     -0.033684
      0.00000      0.00000     13.55288         0.000000      0.000000     -0.033684
      1.93840      1.93840     16.28285         0.000000      0.000000      0.000000
      0.00000      0.00000     16.28285        -0.000000     -0.000000      0.000000
      0.00000      0.00000     19.01282        -0.000000     -0.000000      0.033684
      1.93840      1.93840     19.01282        -0.000000     -0.000000      0.033684
      1.93840      1.93840     21.73816         0.000000     -0.000000     -0.015027
      0.00000      0.00000     21.73816        -0.000000     -0.000000     -0.015027
      1.93840      0.00000      8.12584        -0.000000      0.000000      0.010964
      0.00000      1.93840     24.43986         0.000000     -0.000000     -0.010964
 -----------------------------------------------------------------------------------
    total drift:                                0.000000      0.000000     -0.000048
```

The whole job in r²SCAN+rVV10, with the crystal's run, took 14 minutes on a machine with 16 CPU cores. For each point the relaxation's driver returned the following. Its force is the largest on a free atom, after the crystal's are taken off.

| Point | Energy (eV) | Work added back (eV) | Largest force (eV/Å) | Surface energy (J/m²) | Expected further fall (J/m²) | Electronic cycles |
| --- | --- | --- | --- | --- | --- | --- |
| 1 | −144.2625 | 0.0005 | 0.320 | 0.1557 | 0.0133 | 16 |
| 2 | −144.2847 | −0.0015 | 0.043 | 0.1428 | 0.0006 | 24 |
| 3 | −144.2843 | −0.0021 | 0.020 | 0.1426 | 0.0001 | 7 |

At the lowest point, γ = (E_slab + W − N e_crystal)/2A = (−144.2843 + (−0.0021) − 18 × (−8.03078))/(2 × 15.03) = 0.00890 eV/Å², or 0.143 J/m². PET-MAD gave 0.099. The largest force on a held atom is 0.03 eV/Å. The relaxation ends here, since the forces on free atoms are under 0.04 eV/Å.

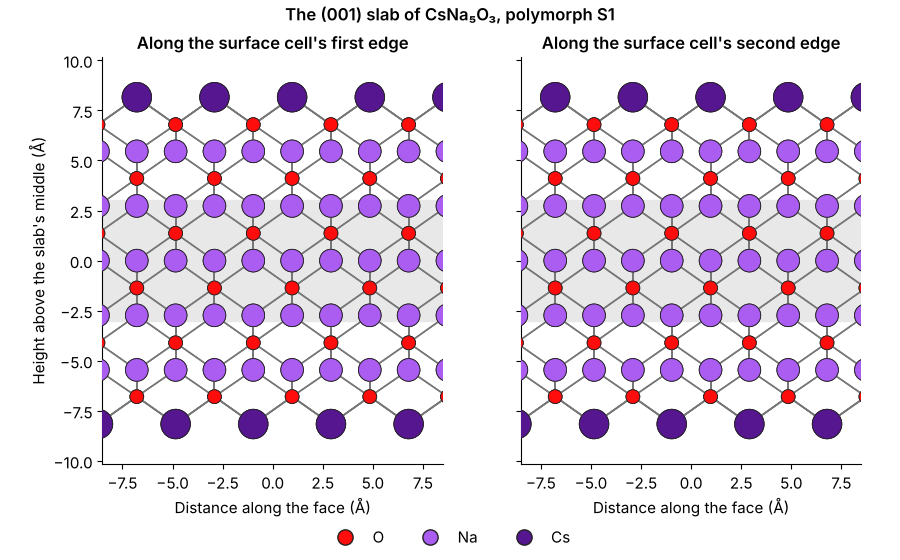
The (001) slab at its lowest point in DFT, seen edge on from two directions, with vacuum above and below. The grey band spans the atoms that were held where the crystal has them.

To test the thickness, the same cut is relaxed in PET-MAD with more repeats and a deeper skin of free atoms, in the cut's own symmetry. It returned:

| Atoms | Thickness (Å) | Energy (eV) | Crystal's energy per atom (eV) | γ (J/m²) |
| --- | --- | --- | --- | --- |
| 18 | 16.19 | −75.4752 | −4.203398 | 0.0991 |
| 36 | 35.17 | −151.1459 | −4.203398 | 0.0940 |
| 54 | 54.15 | −226.8210 | −4.203398 | 0.0866 |

The last repeat changes γ about as much as the one before, or more, so this test hasn't settled. The freed atoms may be relaxing as they would in the crystal, and not because of the face.

To test the mesh, the first point is run again on 6×6×1, with the crystal on 6×6×2. The crystal's energy and then the slab's:

```
  FREE ENERGIE OF THE ION-ELECTRON SYSTEM (eV)
  ---------------------------------------------------
  free  energy   TOTEN  =      -144.55459274 eV

  energy  without entropy=     -144.55459274  energy(sigma->0) =     -144.55459274

  FREE ENERGIE OF THE ION-ELECTRON SYSTEM (eV)
  ---------------------------------------------------
  free  energy   TOTEN  =      -144.26330711 eV

  energy  without entropy=     -144.26330711  energy(sigma->0) =     -144.26330711
```

With 0.0005 eV of work added back, they give 0.1555 J/m² against 0.1557, a change of −0.0002.

Once relaxed it has Cs outermost. The atom that moved most is Cs 17, by 0.06 Å. The atoms are numbered in the order of VASP's output. In the table x and y lie in the face and z is the height above the slab's middle, all in Å. The move is from the atom's place in the crystal, and a positive outward move is away from the middle. Neighbours are counted out to the bonds' cutoffs.

| Atom | x | y | z | Move | Outward | Neighbours in the crystal, as cut and relaxed |
| --- | --- | --- | --- | --- | --- | --- |
| O 1 | 0.000 | 1.938 | −6.789 | 0.014 | +0.014 | 8, 8, 8 |
| O 2 | 1.938 | 0.000 | −4.102 | 0.005 | +0.005 | 8, 8, 8 |
| O 3 | 0.000 | 1.938 | −1.365 | held |  | 8, 8, 8 |
| O 4 | 1.938 | 0.000 | 1.365 | held |  | 8, 8, 8 |
| O 5 | 0.000 | 1.938 | 4.102 | 0.005 | +0.005 | 8, 8, 8 |
| O 6 | 1.938 | 0.000 | 6.789 | 0.014 | +0.014 | 8, 8, 8 |
| Na 7 | 1.938 | 1.938 | −5.455 | 0.014 | +0.014 | 4, 4, 4 |
| Na 8 | 0.000 | 0.000 | −5.455 | 0.014 | +0.014 | 4, 4, 4 |
| Na 9 | 1.938 | 1.938 | −2.730 | held |  | 4, 4, 4 |
| Na 10 | 0.000 | 0.000 | −2.730 | held |  | 4, 4, 4 |
| Na 11 | 1.938 | 1.938 | 0.000 | held |  | 4, 4, 4 |
| Na 12 | 0.000 | 0.000 | 0.000 | held |  | 4, 4, 4 |
| Na 13 | 0.000 | 0.000 | 2.730 | held |  | 4, 4, 4 |
| Na 14 | 1.938 | 1.938 | 2.730 | held |  | 4, 4, 4 |
| Na 15 | 1.938 | 1.938 | 5.455 | 0.014 | +0.014 | 4, 4, 4 |
| Na 16 | 0.000 | 0.000 | 5.455 | 0.014 | +0.014 | 4, 4, 4 |
| Cs 17 | 1.938 | 0.000 | −8.157 | 0.064 | +0.064 | 4, 4, 4 |
| Cs 18 | 0.000 | 1.938 | 8.157 | 0.064 | +0.064 | 4, 4, 4 |

These are the cut slab's bonds that have an atom within 2 Å of the outermost ones, with the same pairs of atoms after relaxing.

| Bond | Count | Mean and range as cut (Å) | Relaxed (Å) |
| --- | --- | --- | --- |
| Cs–O | 8 | 3.042 (3.04) | 3.064 (3.06) |
| Na–O | 8 | 2.353 (2.35) | 2.353 (2.35) |

The surface stress f is the face's pull on the crystal along it. VASP printed these stresses for the slab's lowest point and then for the crystal, where a negative one is tension. x and y are those of the coordinates above, in which the surface cell's edges are (3.877, 0.000) and (0.000, 3.877) Å.

```
  Direction    XX          YY          ZZ          XY          YZ          ZX
  in kB      -3.45293    -3.45293    -1.53681     0.00000     0.00000     0.00000

  Direction    XX          YY          ZZ          XY          YZ          ZX
  in kB      -0.96878    -0.96878     1.02680     0.00000     0.00000     0.00000
```

With the slab's cell of 489.5 Å³, and the 285.3 Å³ that its atoms fill in the crystal, f = −0.01 (σ_slab V_slab − σ_crystal V_crystal)/2A in N/m. So f_xx = −0.01 × (−3.453 × 489.5 − (−0.969) × 285.3)/(2 × 15.03) = 0.47 N/m, and likewise f_yy = 0.47 and f_xy = 0.00. Its principal values are 0.47 and 0.47 N/m. A positive value means that the face would shrink, and each is the mean of the slab's two sides.

At point 2, one step from the lowest, the slab's stress was:

```
  Direction    XX          YY          ZZ          XY          YZ          ZX
  in kB      -3.01405    -3.01405    -0.30328     0.00000     0.00000     0.00000
```

That step changes a principal value by at most 0.07 N/m.

At the starting geometry the slab's stress on the usual mesh, and then the slab's and the crystal's on the finer mesh, were:

```
  Direction    XX          YY          ZZ          XY          YZ          ZX
  in kB      -1.95313    -1.95313     2.49037     0.00000    -0.00000    -0.00000

  Direction    XX          YY          ZZ          XY          YZ          ZX
  in kB      -1.88066    -1.88066     2.54651     0.00000    -0.00000     0.00000

  Direction    XX          YY          ZZ          XY          YZ          ZX
  in kB      -0.95185    -0.95185     1.03989     0.00000     0.00000    -0.00000
```

There f_xx, f_yy and f_xy are 0.23, 0.23 and 0.00 N/m on the usual mesh, and 0.22, 0.22 and 0.00 on the finer. The largest change of a principal value is 0.01 N/m.

The error bar of this face's principal stresses, in N/m, is 0.071 for the last step and 0.010 for the mesh, which combine as √(0.071² + 0.010²) = 0.072. It leaves out the thickness and the held atoms.

By Tersoff and Hamann's rule, an STM's current follows the density of the states between the Fermi level and the bias, at the tip. The tip is set to follow the density that those states have on average 2.5 Å above the outermost atom, or 8 times their largest near 5 Å if that is more. From VASP's partial densities the program returned:

| States | Window on the slab's zero (eV) | Levels in it | Density followed (e/Å³) | Lowest and highest tip (Å) | Corrugation (Å) |
| --- | --- | --- | --- | --- | --- |
| filled | −0.13 to 0.38 | 50 | 5.48e−04 | 2.13 and 2.33 | 0.20 |

The tip is kept between −2.0 and 5 Å. An image that rests on few levels depends on the k-mesh. A crystal with a gap would have to be doped, or be a thin film on a conductor, to be imaged.

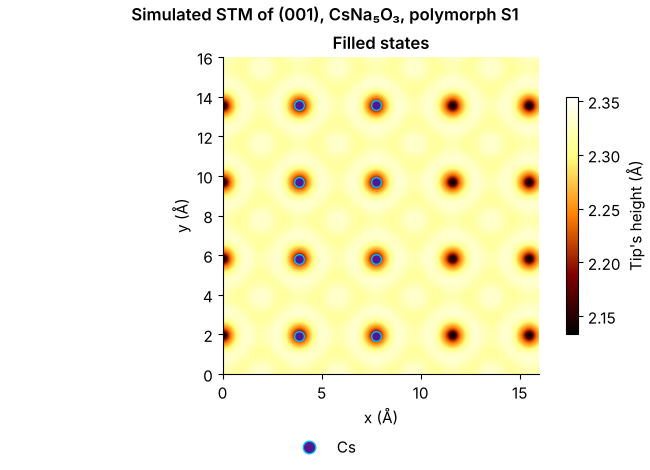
The (001) slab's upper side in a simulated constant-current STM, from its filled states within 0.5 eV of the gap. Heights are from the outermost atom, and the atoms within 1.2 Å of that are marked in the left half.

#### The (103) face

The slab has 72 atoms in 4 repeats of the crystal, and as cut is 13.0 Å thick between its outermost atoms, with 16.4 Å of vacuum. Its surface cell is 3.877 by 22.263 Å at 90.0°, with an area of 86.31 Å², and its k-mesh is 5×1×1. The cut breaks 4 Cs–O bonds and 10 Na–O bonds in each surface cell. For speed the projectors are applied in real space, here and in the crystal's run. A symmetry turns one side into the other, so the slab has no dipole. The 28 atoms nearest the middle are held.

The crystal itself is calculated first, in a cell with the same surface vectors and a 5×1×6 mesh, so that errors of the mesh cancel. VASP printed:

```
  FREE ENERGIE OF THE ION-ELECTRON SYSTEM (eV)
  ---------------------------------------------------
  free  energy   TOTEN  =      -144.55896237 eV

  energy  without entropy=     -144.55896237  energy(sigma->0) =     -144.55896237

 POSITION                                       TOTAL-FORCE (eV/Angst)
 -----------------------------------------------------------------------------------
      1.93840     19.07448      1.53699        -0.000000     -0.002414     -0.001479
      0.00000      0.15098      1.30988        -0.000000      0.002414      0.001479
      1.93840     12.43583      2.01636         0.000000      0.010790      0.006610
      0.00000     15.73267      1.76290         0.000000     -0.007663     -0.004694
      1.93840      3.49279      1.08397         0.000000      0.007663      0.004694
      0.00000      6.78963      0.83050        -0.000000     -0.010790     -0.006610
      1.93840     16.89762      2.47661         0.000000      0.016590      0.010164
      0.00000      2.32784      0.37026         0.000000     -0.016590     -0.010164
      1.93840     21.25072      0.59700        -0.000000     -0.000000      0.000000
      0.00000     20.23809      2.24987         0.000000     -0.000000      0.000000
      0.00000     17.91025      0.82373        -0.000000      0.016590      0.010164
      1.93840     14.58549      1.06009        -0.000000     -0.000747     -0.000458
      0.00000     13.57286      2.71296         0.000000     -0.000747     -0.000458
      1.93840      1.31521      2.02314         0.000000     -0.016590     -0.010164
      1.93840      5.65260      0.13391        -0.000000      0.000747      0.000458
      0.00000      4.63998      1.78678        -0.000000      0.000747      0.000458
      0.00000     10.29944      2.98077        -0.000000      0.014641      0.008970
      1.93840      6.90076      3.17185        -0.000000     -0.014641     -0.008970
 -----------------------------------------------------------------------------------
    total drift:                                0.000000      0.000894      0.000482
```

Its 18 atoms have −144.5590 eV, or −8.03105 eV each, and its largest force is 0.019 eV/Å. Those leftover forces are taken off the slab's, and the work that they do is added back to its energy, so that only the face moves the atoms.

The slab's point 1:

```
       N       E                     dE             d eps       ncg     rms          rms(c)
DAV:   1    -0.572895344583E+03   -0.57290E+03   -0.14887E+01  2440   0.123E+01    0.878E+00
DAV:   2    -0.572620851411E+03    0.27449E+00   -0.97865E-01  2552   0.376E+00    0.697E+00
DAV:   3    -0.572654601190E+03   -0.33750E-01   -0.32890E+00  2736   0.449E+00    0.491E+00
DAV:   4    -0.572410916346E+03    0.24368E+00   -0.14597E+00  2488   0.307E+00    0.203E+00
DAV:   5    -0.572389455941E+03    0.21460E-01   -0.13016E-01  2360   0.102E+00    0.923E-01
DAV:   6    -0.572382712053E+03    0.67439E-02   -0.16452E-02  2776   0.430E-01    0.493E-01
DAV:   7    -0.572381478535E+03    0.12335E-02   -0.82620E-03  2592   0.373E-01    0.270E-01
DAV:   8    -0.572379447622E+03    0.20309E-02   -0.13552E-03  2536   0.174E-01    0.175E-01
DAV:   9    -0.572378290085E+03    0.11575E-02   -0.88982E-04  2544   0.891E-02    0.102E-01
DAV:  10    -0.572377681119E+03    0.60897E-03   -0.35418E-04  2528   0.591E-02    0.736E-02
DAV:  11    -0.572377516330E+03    0.16479E-03   -0.15999E-04  2152   0.771E-02    0.200E-02
DAV:  12    -0.572377417789E+03    0.98541E-04   -0.13913E-04  2280   0.368E-02    0.212E-02
DAV:  13    -0.572377404328E+03    0.13461E-04   -0.43211E-05  1584   0.281E-02
   1 F= -.57237740E+03 E0= -.57237740E+03  d E =-.458068E-15

  FREE ENERGIE OF THE ION-ELECTRON SYSTEM (eV)
  ---------------------------------------------------
  free  energy   TOTEN  =      -572.37740433 eV

  energy  without entropy=     -572.37740433  energy(sigma->0) =     -572.37740433

 POSITION                                       TOTAL-FORCE (eV/Angst)
 -----------------------------------------------------------------------------------
      0.00000      4.62713      8.91685        -0.000000      0.025717     -0.140340
      1.93840      1.38027      9.41951        -0.000000      0.060844      0.015192
      0.00000     20.35565      9.64524        -0.000000      0.009952      0.015052
      1.93840     17.05066      9.85899        -0.000000     -0.035974     -0.015907
      0.00000     13.75494     10.07672        -0.000000     -0.126893     -0.130588
      1.93840     10.45729     10.44128        -0.000000     -0.037812     -0.069905
      0.00000      2.73912     12.46016         0.000000      0.149143     -0.270742
      1.93840     21.70563     12.71362         0.000000      0.048913     -0.035331
      0.00000     18.36382     12.93954         0.000000      0.022675     -0.005409
      1.93840     15.02397     13.16665        -0.000000      0.026628      0.048169
      0.00000     11.68216     13.39256        -0.000000      0.055583      0.128015
      1.93840      8.38532     13.64602        -0.000000     -0.241736      0.226382
      0.00000      0.71387     15.76591         0.000000      0.241736     -0.226382
      1.93840     19.68037     16.01938        -0.000000     -0.055583     -0.128015
      0.00000     16.33856     16.24529         0.000000     -0.026628     -0.048169
      1.93840     12.99871     16.47240        -0.000000     -0.022675      0.005409
      0.00000      9.65690     16.69831         0.000000     -0.048913      0.035331
      1.93840      6.36006     16.95177        -0.000000     -0.149143      0.270742
      0.00000     20.90524     18.97065        -0.000000      0.037812      0.069905
      1.93840     17.60759     19.33521         0.000000      0.126893      0.130588
      0.00000     14.31187     19.55294         0.000000      0.035974      0.015907
      1.93840     11.00688     19.76670         0.000000     -0.009952     -0.015052
      0.00000      7.71892     19.99242         0.000000     -0.060844     -0.015192
      1.93840      4.47205     20.49509         0.000000     -0.025717      0.140340
      1.93840      3.34332      8.32183         0.000000      0.030468      0.046067
      0.00000      0.19369      8.69447         0.000000     -0.033781      0.040710
      1.93840     19.16714      8.89841         0.000000     -0.005951      0.061710
      0.00000     15.85238      9.09776         0.000000      0.059090      0.101748
      1.93840     12.48607      9.29345        -0.000000      0.067608      0.157431
      0.00000      2.55045     10.11787        -0.000000     -0.014018     -0.068658
      1.93840     21.48287     10.38842        -0.000000     -0.050745     -0.110644
      0.00000     18.17797     10.59948         0.000000     -0.009616     -0.111914
      1.93840     14.84550     10.79499        -0.000000      0.025096     -0.076231
      0.00000     11.58900     10.96025        -0.000000      0.014886      0.033121
      1.93840      1.55384     11.77683        -0.000000      0.004986     -0.023995
      0.00000     20.51862     12.02796         0.000000     -0.041884     -0.047301
      1.93840     17.18091     12.23467         0.000000     -0.012824     -0.022702
      0.00000     13.85974     12.45339         0.000000     -0.038784     -0.025185
      1.93840     10.53498     12.68974         0.000000      0.052522      0.129946
      0.00000      0.58946     13.41644        -0.000000     -0.092683      0.160724
      1.93840     19.52805     13.65279         0.000000     -0.079484      0.110629
      0.00000     16.18758     13.87953         0.000000     -0.029198      0.003562
      1.93840     12.84711     14.10626         0.000000     -0.022816     -0.060018
      0.00000      9.52235     14.34262        -0.000000     -0.026607     -0.254800
      1.93840     21.84018     15.06932         0.000000      0.026607      0.254800
      0.00000     18.51542     15.30567        -0.000000      0.022816      0.060018
      1.93840     15.17495     15.53241        -0.000000      0.029198     -0.003562
      0.00000     11.83448     15.75914         0.000000      0.079484     -0.110629
      1.93840      8.50972     15.99549         0.000000      0.092683     -0.160724
      0.00000     20.82755     16.72219        -0.000000     -0.052522     -0.129946
      1.93840     17.50279     16.95855        -0.000000      0.038784      0.025185
      0.00000     14.18162     17.17726         0.000000      0.012824      0.022702
      1.93840     10.84391     17.38397         0.000000      0.041884      0.047301
      0.00000      7.54534     17.63510         0.000000     -0.004986      0.023995
      1.93840     19.77353     18.45168         0.000000     -0.014886     -0.033121
      0.00000     16.51703     18.61695         0.000000     -0.025096      0.076231
      1.93840     13.18456     18.81245        -0.000000      0.009616      0.111914
      0.00000      9.87966     19.02351        -0.000000      0.050745      0.110644
      1.93840      6.54874     19.29406         0.000000      0.014018      0.068658
      0.00000     18.87646     20.11848        -0.000000     -0.067608     -0.157431
      1.93840     15.51015     20.31418         0.000000     -0.059090     -0.101748
      0.00000     12.19539     20.51353         0.000000      0.005951     -0.061710
      1.93840      8.90549     20.71746        -0.000000      0.033781     -0.040710
      0.00000      5.75587     21.09010        -0.000000     -0.030468     -0.046067
      1.93840      6.50711      8.11753        -0.000000     -0.062611      0.095162
      0.00000      8.47455     11.01176         0.000000      0.015545      0.027194
      1.93840      4.82906     11.54819         0.000000     -0.014688     -0.017319
      0.00000      6.24893     14.61043         0.000000      0.287993     -0.273717
      1.93840      2.85025     14.80150        -0.000000     -0.287993      0.273717
      0.00000      4.27013     17.86374        -0.000000      0.014688      0.017319
      1.93840      0.62464     18.40018        -0.000000     -0.015545     -0.027194
      0.00000      2.59207     21.29441         0.000000      0.062611     -0.095162
 -----------------------------------------------------------------------------------
    total drift:                               -0.000000     -0.000365      0.000964
```

The slab's point 2, which is its lowest:

```
       N       E                     dE             d eps       ncg     rms          rms(c)
DAV:   1    -0.571785694080E+03   -0.57179E+03   -0.19264E+02  2096   0.309E+01    0.254E+00
DAV:   2    -0.572428894124E+03   -0.64320E+00   -0.63993E+00  2568   0.796E+00    0.831E-01
DAV:   3    -0.572431642182E+03   -0.27481E-02   -0.15900E-01  2904   0.106E+00    0.780E-01
DAV:   4    -0.572424804750E+03    0.68374E-02   -0.11804E-02  2744   0.257E-01    0.521E-01
DAV:   5    -0.572418715165E+03    0.60896E-02   -0.10873E-02  2336   0.290E-01    0.238E-01
DAV:   6    -0.572417210924E+03    0.15042E-02   -0.11986E-02  2376   0.313E-01    0.137E-01
DAV:   7    -0.572417524055E+03   -0.31313E-03   -0.37781E-03  2520   0.146E-01    0.137E-01
DAV:   8    -0.572417583207E+03   -0.59152E-04   -0.17607E-04  2016   0.329E-02    0.143E-01
DAV:   9    -0.572417529256E+03    0.53951E-04   -0.26160E-05  1552   0.286E-02    0.129E-01
DAV:  10    -0.572417313952E+03    0.21530E-03   -0.10632E-03  2336   0.162E-01    0.873E-02
DAV:  11    -0.572417308344E+03    0.56080E-05   -0.31444E-04  2440   0.576E-02    0.742E-02
DAV:  12    -0.572417308357E+03   -0.13468E-07   -0.29506E-05  1512   0.172E-02
   1 F= -.57241731E+03 E0= -.57241731E+03  d E =-.255046E-21

  FREE ENERGIE OF THE ION-ELECTRON SYSTEM (eV)
  ---------------------------------------------------
  free  energy   TOTEN  =      -572.41730836 eV

  energy  without entropy=     -572.41730836  energy(sigma->0) =     -572.41730836

 POSITION                                       TOTAL-FORCE (eV/Angst)
 -----------------------------------------------------------------------------------
      0.00000      4.60940      8.85287        -0.000000     -0.003225      0.001340
      1.93840      1.38350      9.41255        -0.000000      0.014538      0.011835
      0.00000     20.34559      9.64001        -0.000000     -0.003028      0.015028
      1.93840     17.03361      9.85356        -0.000000     -0.013085      0.007598
      0.00000     13.72468     10.06255        -0.000000     -0.012067     -0.010267
      1.93840     10.43227     10.44491        -0.000000     -0.010574     -0.002114
      0.00000      2.73912     12.46016         0.000000      0.173931     -0.335861
      1.93840     21.70563     12.71362         0.000000      0.029308     -0.091984
      0.00000     18.36382     12.93954        -0.000000     -0.003771     -0.057091
      1.93840     15.02397     13.16665         0.000000      0.012219      0.002685
      0.00000     11.68216     13.39256         0.000000      0.055067      0.122240
      1.93840      8.38532     13.64602        -0.000000     -0.255704      0.242415
      0.00000      0.71387     15.76591        -0.000000      0.255704     -0.242415
      1.93840     19.68037     16.01938        -0.000000     -0.055067     -0.122240
      0.00000     16.33856     16.24529        -0.000000     -0.012219     -0.002685
      1.93840     12.99871     16.47240        -0.000000      0.003771      0.057091
      0.00000      9.65690     16.69831        -0.000000     -0.029308      0.091984
      1.93840      6.36006     16.95177        -0.000000     -0.173931      0.335861
      0.00000     20.93026     18.96703         0.000000      0.010574      0.002114
      1.93840     17.63785     19.34938         0.000000      0.012067      0.010267
      0.00000     14.32892     19.55837         0.000000      0.013085     -0.007598
      1.93840     11.01694     19.77192         0.000000      0.003028     -0.015028
      0.00000      7.71568     19.99938         0.000000     -0.014538     -0.011835
      1.93840      4.48979     20.55906        -0.000000      0.003225     -0.001340
      1.93840      3.34372      8.29438         0.000000      0.000662      0.007879
      0.00000      0.18813      8.70450        -0.000000     -0.014945     -0.018632
      1.93840     19.15291      8.90753         0.000000      0.012398     -0.001690
      0.00000     15.84337      9.11735         0.000000      0.021539      0.007733
      1.93840     12.48519      9.34721        -0.000000     -0.001277     -0.001324
      0.00000      2.55285     10.08056        -0.000000     -0.014562      0.019270
      1.93840     21.47006     10.36526        -0.000000     -0.018131     -0.012858
      0.00000     18.16673     10.57600         0.000000     -0.005842      0.034238
      1.93840     14.83507     10.77367         0.000000      0.022824      0.038451
      0.00000     11.56756     10.96958        -0.000000      0.008102     -0.014112
      1.93840      1.54576     11.76274         0.000000     -0.011135      0.012712
      0.00000     20.50985     12.01783        -0.000000      0.000287      0.006445
      1.93840     17.17529     12.22827        -0.000000      0.013996     -0.016716
      0.00000     13.85974     12.45339         0.000000     -0.047069     -0.044312
      1.93840     10.53498     12.68974        -0.000000      0.034346      0.147804
      0.00000      0.58946     13.41644        -0.000000     -0.103375      0.142852
      1.93840     19.52805     13.65279         0.000000     -0.079577      0.101505
      0.00000     16.18758     13.87953         0.000000     -0.023179      0.002162
      1.93840     12.84711     14.10626         0.000000     -0.024505     -0.053937
      0.00000      9.52235     14.34262        -0.000000     -0.022457     -0.241894
      1.93840     21.84018     15.06932         0.000000      0.022457      0.241894
      0.00000     18.51542     15.30567         0.000000      0.024505      0.053937
      1.93840     15.17495     15.53241        -0.000000      0.023179     -0.002162
      0.00000     11.83448     15.75914        -0.000000      0.079577     -0.101505
      1.93840      8.50972     15.99549         0.000000      0.103375     -0.142852
      0.00000     20.82755     16.72219         0.000000     -0.034346     -0.147804
      1.93840     17.50279     16.95855        -0.000000      0.047069      0.044312
      0.00000     14.18724     17.18366         0.000000     -0.013996      0.016716
      1.93840     10.85268     17.39410         0.000000     -0.000287     -0.006445
      0.00000      7.55343     17.64920         0.000000      0.011135     -0.012712
      1.93840     19.79497     18.44236        -0.000000     -0.008102      0.014112
      0.00000     16.52746     18.63826        -0.000000     -0.022824     -0.038451
      1.93840     13.19580     18.83594        -0.000000      0.005842     -0.034238
      0.00000      9.89247     19.04667         0.000000      0.018131      0.012858
      1.93840      6.54634     19.33138         0.000000      0.014562     -0.019270
      0.00000     18.87734     20.06473         0.000000      0.001277      0.001324
      1.93840     15.51916     20.29459        -0.000000     -0.021539     -0.007733
      0.00000     12.20963     20.50440        -0.000000     -0.012398      0.001690
      1.93840      8.91106     20.70743         0.000000      0.014945      0.018632
      0.00000      5.75546     21.11756        -0.000000     -0.000662     -0.007879
      1.93840      6.50056      8.16390         0.000000     -0.004679      0.002006
      0.00000      8.45839     11.03060         0.000000      0.014875      0.001185
      1.93840      4.80728     11.55311         0.000000     -0.024643     -0.021735
      0.00000      6.24893     14.61043         0.000000      0.305702     -0.276379
      1.93840      2.85025     14.80150        -0.000000     -0.305702      0.276379
      0.00000      4.29191     17.85883        -0.000000      0.024643      0.021735
      1.93840      0.64080     18.38133        -0.000000     -0.014875     -0.001185
      0.00000      2.59862     21.24803        -0.000000      0.004679     -0.002006
 -----------------------------------------------------------------------------------
    total drift:                                0.000000     -0.001639      0.000169
```

The whole job in r²SCAN+rVV10, with the crystal's run, took 62 minutes on a machine with 16 CPU cores. For each point the relaxation's driver returned the following. Its force is the largest on a free atom, after the crystal's are taken off.

| Point | Energy (eV) | Work added back (eV) | Largest force (eV/Å) | Surface energy (J/m²) | Expected further fall (J/m²) | Electronic cycles |
| --- | --- | --- | --- | --- | --- | --- |
| 1 | −572.3774 | 0.0174 | 0.173 | 0.5454 | 0.0038 | 13 |
| 2 | −572.4173 | 0.0187 | 0.035 | 0.5418 | 0.0002 | 12 |

At the lowest point, γ = (E_slab + W − N e_crystal)/2A = (−572.4173 + (0.0187) − 72 × (−8.03105))/(2 × 86.31) = 0.03382 eV/Å², or 0.542 J/m². PET-MAD gave 0.634. The largest force on a held atom is 0.41 eV/Å. The relaxation ends here, since the forces on free atoms are under 0.04 eV/Å.

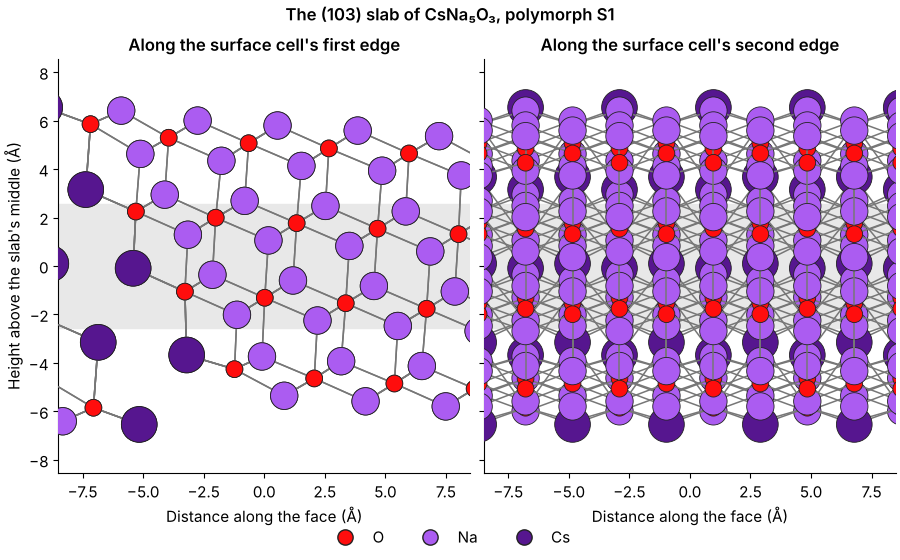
The (103) slab at its lowest point in DFT, seen edge on from two directions, with vacuum above and below. The grey band spans the atoms that were held where the crystal has them.

To test the thickness, the same cut is relaxed in PET-MAD with more repeats and a deeper skin of free atoms, in the cut's own symmetry. It returned:

| Atoms | Thickness (Å) | Energy (eV) | Crystal's energy per atom (eV) | γ (J/m²) |
| --- | --- | --- | --- | --- |
| 72 | 13.03 | −295.8717 | −4.204243 | 0.6343 |
| 90 | 16.34 | −371.5626 | −4.204243 | 0.6329 |

Once relaxed it has Cs and Na outermost. The atom that moved most is Cs 65, by 0.40 Å. The atoms are numbered in the order of VASP's output. In the table x and y lie in the face and z is the height above the slab's middle, all in Å. The move is from the atom's place in the crystal, and a positive outward move is away from the middle. Neighbours are counted out to the bonds' cutoffs.

| Atom | x | y | z | Move | Outward | Neighbours in the crystal, as cut and relaxed |
| --- | --- | --- | --- | --- | --- | --- |
| O 1 | 0.000 | 4.609 | −5.853 | 0.339 | +0.302 | 8, 7, 7 |
| O 2 | 1.938 | 1.383 | −5.293 | 0.084 | −0.005 | 8, 7, 7 |
| O 3 | 0.000 | 20.346 | −5.066 | 0.044 | −0.006 | 8, 7, 7 |
| O 4 | 1.938 | 17.034 | −4.852 | 0.017 | +0.007 | 8, 7, 7 |
| O 5 | 0.000 | 13.725 | −4.643 | 0.030 | +0.024 | 8, 7, 7 |
| O 6 | 1.938 | 10.432 | −4.261 | 0.107 | −0.105 | 8, 6, 6 |
| O 7 | 0.000 | 2.739 | −2.246 | held |  | 8, 8, 8 |
| O 8 | 1.938 | 21.706 | −1.992 | held |  | 8, 8, 8 |
| O 9 | 0.000 | 18.364 | −1.766 | held |  | 8, 8, 8 |
| O 10 | 1.938 | 15.024 | −1.539 | held |  | 8, 8, 8 |
| O 11 | 0.000 | 11.682 | −1.313 | held |  | 8, 8, 8 |
| O 12 | 1.938 | 8.385 | −1.060 | held |  | 8, 8, 8 |
| O 13 | 0.000 | 0.714 | 1.060 | held |  | 8, 8, 8 |
| O 14 | 1.938 | 19.680 | 1.313 | held |  | 8, 8, 8 |
| O 15 | 0.000 | 16.339 | 1.539 | held |  | 8, 8, 8 |
| O 16 | 1.938 | 12.999 | 1.766 | held |  | 8, 8, 8 |
| O 17 | 0.000 | 9.657 | 1.992 | held |  | 8, 8, 8 |
| O 18 | 1.938 | 6.360 | 2.246 | held |  | 8, 8, 8 |
| O 19 | 0.000 | 20.930 | 4.261 | 0.107 | −0.105 | 8, 6, 6 |
| O 20 | 1.938 | 17.638 | 4.643 | 0.030 | +0.024 | 8, 7, 7 |
| O 21 | 0.000 | 14.329 | 4.852 | 0.017 | +0.007 | 8, 7, 7 |
| O 22 | 1.938 | 11.017 | 5.066 | 0.044 | −0.006 | 8, 7, 7 |
| O 23 | 0.000 | 7.716 | 5.293 | 0.084 | −0.005 | 8, 7, 7 |
| O 24 | 1.938 | 4.490 | 5.853 | 0.339 | +0.302 | 8, 7, 7 |
| Na 25 | 1.938 | 3.344 | −6.412 | 0.327 | +0.163 | 4, 3, 3 |
| Na 26 | 0.000 | 0.188 | −6.001 | 0.115 | −0.010 | 4, 3, 3 |
| Na 27 | 1.938 | 19.153 | −5.798 | 0.074 | +0.013 | 4, 3, 3 |
| Na 28 | 0.000 | 15.843 | −5.589 | 0.051 | +0.030 | 4, 3, 3 |
| Na 29 | 1.938 | 12.485 | −5.359 | 0.084 | +0.037 | 4, 3, 3 |
| Na 30 | 0.000 | 2.553 | −4.625 | 0.069 | +0.030 | 4, 4, 4 |
| Na 31 | 1.938 | 21.470 | −4.341 | 0.085 | −0.018 | 4, 4, 4 |
| Na 32 | 0.000 | 18.167 | −4.130 | 0.046 | −0.002 | 4, 4, 4 |
| Na 33 | 1.938 | 14.835 | −3.932 | 0.046 | +0.027 | 4, 4, 4 |
| Na 34 | 0.000 | 11.568 | −3.736 | 0.070 | +0.067 | 4, 4, 4 |
| Na 35 | 1.938 | 1.546 | −2.943 | 0.056 | +0.001 | 4, 4, 4 |
| Na 36 | 0.000 | 20.510 | −2.688 | 0.036 | −0.018 | 4, 4, 4 |
| Na 37 | 1.938 | 17.175 | −2.478 | 0.025 | −0.002 | 4, 4, 4 |
| Na 38 | 0.000 | 13.860 | −2.253 | held |  | 4, 4, 4 |
| Na 39 | 1.938 | 10.535 | −2.016 | held |  | 4, 4, 4 |
| Na 40 | 0.000 | 0.589 | −1.290 | held |  | 4, 4, 4 |
| Na 41 | 1.938 | 19.528 | −1.053 | held |  | 4, 4, 4 |
| Na 42 | 0.000 | 16.188 | −0.826 | held |  | 4, 4, 4 |
| Na 43 | 1.938 | 12.847 | −0.600 | held |  | 4, 4, 4 |
| Na 44 | 0.000 | 9.522 | −0.363 | held |  | 4, 4, 4 |
| Na 45 | 1.938 | 21.840 | 0.363 | held |  | 4, 4, 4 |
| Na 46 | 0.000 | 18.515 | 0.600 | held |  | 4, 4, 4 |
| Na 47 | 1.938 | 15.175 | 0.826 | held |  | 4, 4, 4 |
| Na 48 | 0.000 | 11.834 | 1.053 | held |  | 4, 4, 4 |
| Na 49 | 1.938 | 8.510 | 1.290 | held |  | 4, 4, 4 |
| Na 50 | 0.000 | 20.828 | 2.016 | held |  | 4, 4, 4 |
| Na 51 | 1.938 | 17.503 | 2.253 | held |  | 4, 4, 4 |
| Na 52 | 0.000 | 14.187 | 2.478 | 0.025 | −0.002 | 4, 4, 4 |
| Na 53 | 1.938 | 10.853 | 2.688 | 0.036 | −0.018 | 4, 4, 4 |
| Na 54 | 0.000 | 7.553 | 2.943 | 0.056 | +0.001 | 4, 4, 4 |
| Na 55 | 1.938 | 19.795 | 3.736 | 0.070 | +0.067 | 4, 4, 4 |
| Na 56 | 0.000 | 16.527 | 3.932 | 0.046 | +0.027 | 4, 4, 4 |
| Na 57 | 1.938 | 13.196 | 4.130 | 0.046 | −0.002 | 4, 4, 4 |
| Na 58 | 0.000 | 9.892 | 4.341 | 0.085 | −0.018 | 4, 4, 4 |
| Na 59 | 1.938 | 6.546 | 4.625 | 0.069 | +0.030 | 4, 4, 4 |
| Na 60 | 0.000 | 18.877 | 5.359 | 0.084 | +0.037 | 4, 3, 3 |
| Na 61 | 1.938 | 15.519 | 5.589 | 0.051 | +0.030 | 4, 3, 3 |
| Na 62 | 0.000 | 12.210 | 5.798 | 0.074 | +0.013 | 4, 3, 3 |
| Na 63 | 1.938 | 8.911 | 6.001 | 0.115 | −0.010 | 4, 3, 3 |
| Na 64 | 0.000 | 5.755 | 6.412 | 0.327 | +0.163 | 4, 3, 3 |
| Cs 65 | 1.938 | 6.501 | −6.542 | 0.401 | +0.026 | 4, 2, 2 |
| Cs 66 | 0.000 | 8.458 | −3.675 | 0.330 | +0.274 | 4, 4, 4 |
| Cs 67 | 1.938 | 4.807 | −3.153 | 0.089 | −0.057 | 4, 4, 4 |
| Cs 68 | 0.000 | 6.249 | −0.096 | held |  | 4, 4, 4 |
| Cs 69 | 1.938 | 2.850 | 0.096 | held |  | 4, 4, 4 |
| Cs 70 | 0.000 | 4.292 | 3.153 | 0.089 | −0.057 | 4, 4, 4 |
| Cs 71 | 1.938 | 0.641 | 3.675 | 0.330 | +0.274 | 4, 4, 4 |
| Cs 72 | 0.000 | 2.599 | 6.542 | 0.401 | +0.026 | 4, 2, 2 |

These are the cut slab's bonds that have an atom within 2 Å of the outermost ones, with the same pairs of atoms after relaxing.

| Bond | Count | Mean and range as cut (Å) | Relaxed (Å) |
| --- | --- | --- | --- |
| Cs–O | 8 | 3.042 (3.04) | 3.062 (2.79 to 3.33) |
| Na–O | 66 | 2.366 (2.35 to 2.37) | 2.365 (2.26 to 2.41) |

The surface stress f is the face's pull on the crystal along it. VASP printed these stresses for the slab's lowest point and then for the crystal, where a negative one is tension. x and y are those of the coordinates above, in which the surface cell's edges are (3.877, 0.000) and (0.000, 22.263) Å.

```
  Direction    XX          YY          ZZ          XY          YZ          ZX
  in kB      -6.12153    -7.11747    -0.28901     0.00000     0.12486     0.00000

  Direction    XX          YY          ZZ          XY          YZ          ZX
  in kB      -1.12001    -0.01328    -0.70461    -0.00000     0.67803     0.00000
```

With the slab's cell of 2538.6 Å³, and the 1141.3 Å³ that its atoms fill in the crystal, f = −0.01 (σ_slab V_slab − σ_crystal V_crystal)/2A in N/m. So f_xx = −0.01 × (−6.122 × 2538.6 − (−1.120) × 1141.3)/(2 × 86.31) = 0.83 N/m, and likewise f_yy = 1.05 and f_xy = 0.00. Its principal values are 0.83 and 1.05 N/m. A positive value means that the face would shrink, and each is the mean of the slab's two sides.

At point 1, one step from the lowest, the slab's stress was:

```
  Direction    XX          YY          ZZ          XY          YZ          ZX
  in kB      -6.64686    -7.70159    -0.69196     0.00000     0.26322     0.00000
```

That step changes a principal value by at most 0.09 N/m.

The error bar of this face's principal stresses, in N/m, is 0.086 for the last step and 0.010 for the mesh, as tested on (001), which combine as √(0.086² + 0.010²) = 0.087. It leaves out the thickness and the held atoms.

### What the slabs give

| Face | DFT (J/m²) | PET-MAD (J/m²) | Ratio | 2γ in DFT (meV/Å²) |
| --- | --- | --- | --- | --- |
| (001) | 0.143 | 0.099 | 1.44 | 17.8 |
| (103) | 0.542 | 0.634 | 0.85 | 67.6 |

The errors of (001) in J/m² are 0.000 for further relaxation, 0.012 for the thickness and 0.000 for the mesh, which combine as √(0.000² + 0.012² + 0.000²) = 0.012. The errors of (103) in J/m² are 0.000 for further relaxation, 0.001 for the thickness and 0.000 for the mesh, which combine as √(0.000² + 0.001² + 0.000²) = 0.001 (rounded up to 0.01). The mesh's was found on (001), and is taken for every face. The error bars cover further relaxation, the thickness and the mesh. They don't cover the functional's own error.

The least work that parts the crystal along (001) is that of making two faces, 2γ = 0.285 J/m². A real crack takes more. Since that cut breaks no bond of the first shells, it is also the energy of peeling thick flakes apart there.

### Result

Of the 2 faces calculated in r²SCAN+rVV10, the lowest is (001) at 0.14 ± 0.01 J/m², with Cs outermost. Its cut breaks no bond of the crystal's first shells. Making two such faces takes 2γ = 0.29 J/m², or 18 meV/Å². Next comes (103) at 0.54 ± 0.01 J/m². PET-MAD gives 0.10 and 0.63 for these. The error bars cover further relaxation, the thickness and the mesh. They don't cover the functional's own error. In PET-MAD the 12 faces run from 0.10 to 1.51 J/m².

By PET-MAD's energies the equilibrium crystal has the most area on (001) (74% of its area), (103) (24%) and (112) (1%), with a mean of 0.24 J/m².

### Limits

The faces are clean, in vacuum and at 0 K, and have the crystal's own composition. A rearrangement that one shake missed, a reconstruction in a larger cell, another termination or adsorbed molecules could lower them. In PET-MAD an atom moves over 2 Å on (105), (112) and (111), which may be a reaction. DFT didn't check that, and the ranking depends on it. PET-MAD's γ is far from DFT's, so its ranking, its choice of cuts and the shape are unreliable, and no error bar covers that. PET-MAD's test of the thickness didn't settle on (001), so that part of its error bar is unsure.

Further known sources of error: the slab's atoms that were held still.

## Optical transitions of the defects in polymorph S1 of CsNa₅O₃

Light moves an electron faster than the atoms can follow. So a defect absorbs at its level's distance from a band plus the energy by which its new charge then relaxes, and emits at that distance less the relaxation of its old one. Each of those relaxation energies needs one charge calculated with the atoms where the other charge had left them.

The supercell of 90 atoms, the settings of VASP's r²SCAN+rVV10, the formation energy and the crystal's chemical potentials are those of the native point defects. There the perfect cell's energy was −706.3306 eV, and HSE06's band edges gave E_v = 0.437 eV and a gap of 3.37 eV.

In such a cell the atoms screen the old charge q′, and only the electrons screen the new one, q. A unit charge's images cost 0.4116 eV with the electronic permittivity (as DFT gave it for the dielectric response, with principal values of 3.10, 3.22 and 3.22) and 0.0587 eV with the static one, so the relaxed atoms hold a charge p = −q′(1 − 0.0587/0.4116). After Gake, Kumagai, Freysoldt and Oba, the correction is then the old charge's own, less 0.4116(q′ + p)², plus 0.4116(q + p)², less (q + p)C + (q − q′)C′. C is the constant by which the sudden change of potential at the far atoms differs from a point charge's, and C′ is the old charge's such constant, from its table. That point charge is put on the atom with the largest share of the orbital, if that is over a quarter, and otherwise on the defect. A transition's error bar has those two constants' scatter and the two states' change with k. Levels in the gap were taken with common defects first. The list needn't be complete, and some of its defects may be rare.

### The O interstitial (−1/−2)

Among the native defects, the two relaxed states gave these values.

| State | E_defect − E_perfect (eV) | Far atoms' constant (V) | E_corr (eV) | E_f against the pure elements, at E_F = 0 (eV) |
|---|---|---|---|---|
| O interstitial at −1 | −3.698 | −0.035 | 0.024 | 1.56 |
| O interstitial at −2 | −0.836 | −0.120 | −0.006 | 3.96 |

At charge −1, with the atoms of charge −2, VASP ended with these iterations and levels, in eV.

```
       N       E                     dE             d eps       ncg     rms          rms(c)
...
DAV:  16    -0.709337099745E+03    0.91259E-02   -0.71418E-02  1568   0.120E+00    0.424E-01
DAV:  17    -0.709331479379E+03    0.56204E-02   -0.30262E-02  1768   0.810E-01    0.329E-01
DAV:  18    -0.709329103682E+03    0.23757E-02   -0.36717E-02  1808   0.657E-01    0.184E-01
DAV:  19    -0.709328217361E+03    0.88632E-03   -0.10343E-02  1648   0.360E-01    0.142E-01
DAV:  20    -0.709328339869E+03   -0.12251E-03   -0.51470E-03  1360   0.196E-01    0.631E-02
DAV:  21    -0.709328484829E+03   -0.14496E-03   -0.10368E-03  1104   0.951E-02
   1 F= -.70932848E+03 E0= -.70932848E+03  d E =-.886481E-13  mag=    -1.0000

  free  energy   TOTEN  =      -709.32848483 eV
  energy  without entropy=     -709.32848483  energy(sigma->0) =     -709.32848483

 spin component 1
 k-point     1 :       0.2300   -0.2300    0.0000
  band No.  band energies     occupation
    308       1.0717      1.00000
    309       1.1013      1.00000
    310       1.1222      1.00000
    311       1.1480      1.00000
    312       1.1671      1.00000
    313       1.2014      1.00000
    314       1.7411      0.00000
    315       4.1611      0.00000
    316       4.6934      0.00000
    317       4.7642      0.00000
    318       4.7725      0.00000
    319       4.7965      0.00000
 spin component 2
 k-point     1 :       0.2300   -0.2300    0.0000
  band No.  band energies     occupation
    309       1.0592      1.00000
    310       1.0851      1.00000
    311       1.1131      1.00000
    312       1.1389      1.00000
    313       1.1564      1.00000
    314       1.1927      1.00000
    315       4.1588      0.00000
    316       4.6827      0.00000
    317       4.7644      0.00000
    318       4.7736      0.00000
    319       4.7932      0.00000
    320       4.9243      0.00000
```

This single point took 5 min of wall time on 16 CPU cores. Its potentials at the atoms were these, and are compared with those of the old charge's relaxed cell. Its atoms are O 1 to 31, Na 32 to 81 and Cs 82 to 91.

```
       1 -74.5480       2 -74.5861       3 -74.2217       4 -74.5484       5 -74.5550
       6 -74.3141       7 -74.5512       8 -74.5326       9 -74.2238      10 -74.4858
      11 -74.5518      12 -74.3194      13 -74.5490      14 -74.5862      15 -74.2284
      16 -74.5480      17 -74.5488      18 -74.3252      19 -74.5556      20 -74.5907
      21 -74.2313      22 -74.5469      23 -74.5481      24 -74.3170      25 -74.6339
      26 -74.5875      27 -74.9698      28 -74.5476      29 -74.7112      30 -74.3212
      31 -76.1350      32 -51.0229      33 -51.1223      34 -51.0663      35 -51.1353
      36 -51.2206      37 -50.8331      38 -50.8519      39 -51.0179      40 -50.8783
      41 -51.2455      42 -51.0291      43 -51.0159      44 -51.0749      45 -51.0791
      46 -51.0129      47 -50.8202      48 -50.8236      49 -51.0238      50 -50.8922
      51 -50.8954      52 -51.2076      53 -51.1295      54 -51.1400      55 -51.0918
      56 -50.9100      57 -50.8555      58 -51.0650      59 -51.1167      60 -51.2602
      61 -50.7475      62 -50.9104      63 -51.0211      64 -51.0990      65 -51.0729
      66 -51.0232      67 -51.0697      68 -50.8342      69 -51.1361      70 -50.7544
      71 -50.8803      72 -51.2226      73 -51.1159      74 -51.1248      75 -51.1308
      76 -51.2216      77 -50.8592      78 -50.8537      79 -51.1172      80 -51.2476
      81 -51.2583      82 -55.1421      83 -55.5221      84 -55.3363      85 -55.5480
      86 -55.0795      87 -55.5413      88 -55.1004      89 -55.5473      90 -55.1081
      91 -54.3560
```

Here p = 1.715, and C = 0.091 V with a scatter of 0.086 V, so the correction is −0.006 − 0.4116 × (−0.285)² + 0.4116 × (0.715)² − (0.715)(0.091) − (+1)(−0.120) = +0.226 eV. Charge −1 then relaxes by (−709.3285 + (0.226)) − (−710.0288 + (0.024)) = 0.90 eV.

At charge −2, with the atoms of charge −1, VASP ended with these iterations and levels, in eV.

```
       N       E                     dE             d eps       ncg     rms          rms(c)
DAV:   1    -0.706275271901E+03   -0.70628E+03   -0.29197E-02   528   0.175E-01    0.111E+00
DAV:   2    -0.706274619932E+03    0.65197E-03   -0.19521E-03   384   0.777E-02    0.830E-01
DAV:   3    -0.706273410974E+03    0.12090E-02   -0.37115E-03   376   0.411E-02
   1 F= -.70627341E+03 E0= -.70627227E+03  d E =-.228446E-02

  free  energy   TOTEN  =      -706.27341097 eV
  energy  without entropy=     -706.27112651  energy(sigma->0) =     -706.27226874

 k-point     1 :       0.2300   -0.2300    0.0000
  band No.  band energies     occupation
    309       1.6121      2.00000
    310       1.9105      2.00000
    311       1.9437      2.00000
    312       2.4124      2.00000
    313       2.4283      2.00000
    314       3.7924      1.96767
    315       3.8529      0.03233
    316       4.8372      0.00000
    317       4.9880      0.00000
    318       5.1491      0.00000
    319       5.1569      0.00000
    320       5.3119      0.00000
```

This single point took 19 min of wall time on 16 CPU cores. Its potentials at the atoms were these, and are compared with those of the old charge's relaxed cell. Its atoms are O 1 to 31, Na 32 to 81 and Cs 82 to 91.

```
       1 -75.0292       2 -75.2137       3 -73.8400       4 -74.4711       5 -75.0453
       6 -74.2549       7 -75.0279       8 -75.2063       9 -73.8286      10 -74.6477
      11 -75.0457      12 -74.4477      13 -75.0223      14 -75.2148      15 -73.8362
      16 -74.4689      17 -75.0459      18 -74.2603      19 -75.0262      20 -75.2130
      21 -73.8392      22 -74.4731      23 -75.0449      24 -74.2568      25 -74.9973
      26 -75.2142      27 -73.1803      28 -74.4772      29 -74.9567      30 -74.2570
      31 -72.9738      32 -51.3427      33 -51.7048      34 -51.7077      35 -51.7134
      36 -51.3204      37 -50.7651      38 -50.2559      39 -51.6849      40 -51.2537
      41 -51.3217      42 -51.3518      43 -51.6851      44 -51.7221      45 -51.7168
      46 -51.3539      47 -50.7484      48 -50.7562      49 -51.6806      50 -51.2655
      51 -51.2608      52 -51.3034      53 -51.7553      54 -51.7067      55 -51.7217
      56 -51.2178      57 -50.2775      58 -50.8739      59 -51.7055      60 -51.3248
      61 -51.0902      62 -51.2265      63 -51.6811      64 -51.7227      65 -51.7109
      66 -51.3400      67 -50.8806      68 -50.7635      69 -51.7545      70 -51.0898
      71 -51.2592      72 -51.3233      73 -51.7082      74 -51.7055      75 -51.7069
      76 -51.3164      77 -50.2579      78 -50.2740      79 -51.7101      80 -51.3079
      81 -51.3105      82 -54.2904      83 -55.3254      84 -55.0919      85 -55.3220
      86 -54.2781      87 -55.3187      88 -54.2743      89 -55.3150      90 -54.2812
      91 -53.3898
```

Here p = 0.857, and C = −0.120 V with a scatter of 0.205 V, so the correction is 0.024 − 0.4116 × (−0.143)² + 0.4116 × (−1.143)² − (−1.143)(−0.120) − (−1)(−0.035) = +0.381 eV. Charge −2 then relaxes by (−706.2723 + (0.381)) − (−707.1663 + (−0.006)) = 1.28 eV.

The level is the difference of the two formation energies, 3.96 − (1.56) = 2.40 eV above the valence band. Between the two relaxed structures the atoms move by ΔQ = √(Σ m Δr²) = 6.53 amu^½ Å, and the furthest by 0.34 Å. ΔQ counts only the supercell's atoms, so the frequency takes the relaxation energies E′ before any correction, 0.700 eV at charge −1 and 0.894 eV at −2. Taking that one coordinate as harmonic, ħω = ħ√(2E′)/ΔQ is then 11.7 and 13.2 meV. The Huang–Rhys factors, the corrected energies over those, are 77.0 and 96.7. An emission band's width is √(8 ln 2) S_g ħω_g √(coth(ħω_e/2kT)/S_e), where g is the state that it ends in and e the one that it starts from.

| The carrier comes from or goes to the | Zero-phonon line (eV) | Absorption (eV) | Emission (eV) | Width at 300 K (eV) |
|---|---|---|---|---|
| conduction band | 3.37 − 2.40 = 0.97 | 0.97 + 0.90 = 1.87 ± 0.16 | 0.97 − 1.28 = −0.31 ± 0.25 (so no light) |  |
| valence band | 2.40 | 2.40 + 1.28 = 3.68 ± 0.25 | 2.40 − 0.90 = 1.49 ± 0.16 | 0.43 |

### The O interstitial (0/−1)

Among the native defects, the two relaxed states gave these values.

| State | E_defect − E_perfect (eV) | Far atoms' constant (V) | E_corr (eV) | E_f against the pure elements, at E_F = 0 (eV) |
|---|---|---|---|---|
| O interstitial at 0 | −6.492 | 0.000 | 0.000 | −0.82 |
| O interstitial at −1 | −3.698 | −0.035 | 0.024 | 1.56 |

At charge 0, with the atoms of charge −1, VASP ended with these iterations and levels, in eV.

```
       N       E                     dE             d eps       ncg     rms          rms(c)
DAV:   1    -0.710900975265E+03   -0.71090E+03   -0.23293E-02   504   0.279E-01    0.504E-01
DAV:   2    -0.710900819119E+03    0.15615E-03   -0.13098E-03   376   0.881E-02    0.455E-01
DAV:   3    -0.710900361679E+03    0.45744E-03   -0.42298E-04   352   0.515E-02
   1 F= -.71090036E+03 E0= -.71089567E+03  d E =-.937787E-02

  free  energy   TOTEN  =      -710.90036168 eV
  energy  without entropy=     -710.89098381  energy(sigma->0) =     -710.89567274

 k-point     1 :       0.2300   -0.2300    0.0000
  band No.  band energies     occupation
    308       0.9459      2.00000
    309       0.9639      2.00000
    310       0.9751      2.00000
    311       0.9940      1.99977
    312       1.0116      1.98541
    313       1.0264      1.83758
    314       1.0652      0.17724
    315       4.2194      0.00000
    316       4.7703      0.00000
    317       4.8620      0.00000
    318       4.9244      0.00000
    319       4.9892      0.00000
```

This single point took 51 min of wall time on 16 CPU cores. Its potentials at the atoms were these, and are compared with those of the old charge's relaxed cell. Its atoms are O 1 to 31, Na 32 to 81 and Cs 82 to 91.

```
       1 -74.5086       2 -74.4702       3 -74.4226       4 -74.7085       5 -74.5215
       6 -74.5189       7 -74.5028       8 -74.4431       9 -74.4060      10 -74.5716
      11 -74.5143      12 -74.4434      13 -74.4989      14 -74.4722      15 -74.4068
      16 -74.7060      17 -74.5153      18 -74.4953      19 -74.5077      20 -74.4740
      21 -74.4226      22 -74.7102      23 -74.5214      24 -74.5265      25 -74.5278
      26 -74.4751      27 -76.1970      28 -74.7113      29 -74.6505      30 -74.5319
      31 -76.4931      32 -51.0483      33 -51.0225      34 -50.9894      35 -51.0156
      36 -51.1338      37 -50.9999      38 -51.1320      39 -50.9520      40 -50.9486
      41 -51.1827      42 -51.0557      43 -50.9527      44 -51.0041      45 -50.9985
      46 -51.0575      47 -50.9860      48 -50.9896      49 -50.9476      50 -50.9527
      51 -50.9627      52 -51.1182      53 -51.0243      54 -51.0082      55 -51.0062
      56 -51.0109      57 -51.1439      58 -51.1726      59 -51.0207      60 -51.1790
      61 -50.8420      62 -51.0214      63 -50.9490      64 -51.0106      65 -50.9932
      66 -51.0461      67 -51.1975      68 -50.9950      69 -51.0283      70 -50.8698
      71 -50.9602      72 -51.1373      73 -51.0261      74 -51.0065      75 -51.0097
      76 -51.1308      77 -51.1325      78 -51.1444      79 -51.0250      80 -51.1696
      81 -51.1661      82 -55.1016      83 -55.4794      84 -55.3878      85 -55.4737
      86 -55.0879      87 -55.4744      88 -55.0846      89 -55.4681      90 -55.0917
      91 -54.6094
```

Here p = 0.857, and C = 0.146 V with a scatter of 0.102 V, so the correction is 0.024 − 0.4116 × (−0.143)² + 0.4116 × (0.857)² − (0.857)(0.146) − (+1)(−0.035) = +0.228 eV. Charge 0 then relaxes by (−710.8957 + (0.228)) − (−712.8226 + (0.000)) = 2.15 eV.

At charge −1, with the atoms of charge 0, VASP ended with these iterations and levels, in eV.

```
       N       E                     dE             d eps       ncg     rms          rms(c)
...
DAV:  15    -0.708674698936E+03    0.36390E-02   -0.37897E-02  1504   0.567E-01    0.365E-01
DAV:  16    -0.708672192430E+03    0.25065E-02   -0.39592E-02  1784   0.484E-01    0.206E-01
DAV:  17    -0.708671688020E+03    0.50441E-03   -0.11186E-02  1528   0.482E-01    0.276E-01
DAV:  18    -0.708669681467E+03    0.20066E-02   -0.84138E-03  1688   0.308E-01    0.725E-02
DAV:  19    -0.708669827998E+03   -0.14653E-03   -0.36621E-03  1360   0.150E-01    0.534E-02
DAV:  20    -0.708669743603E+03    0.84395E-04   -0.21570E-04   768   0.880E-02
   1 F= -.70866974E+03 E0= -.70866820E+03  d E =-.309004E-02  mag=    -0.8978

  free  energy   TOTEN  =      -708.66974360 eV
  energy  without entropy=     -708.66665356  energy(sigma->0) =     -708.66819858

 spin component 1
 k-point     1 :       0.2300   -0.2300    0.0000
  band No.  band energies     occupation
    308       0.9978      1.00000
    309       1.0063      1.00000
    310       1.0267      1.00000
    311       1.0386      1.00000
    312       1.0683      1.00000
    313       1.0937      1.00000
    314       4.2140      0.05376
    315       4.6329      0.00000
    316       4.8272      0.00000
    317       4.9580      0.00000
    318       4.9645      0.00000
    319       5.0533      0.00000
 spin component 2
 k-point     1 :       0.2300   -0.2300    0.0000
  band No.  band energies     occupation
    309       0.9987      1.00000
    310       1.0194      1.00000
    311       1.0342      1.00000
    312       1.0639      1.00000
    313       1.0885      1.00000
    314       4.1685      0.94624
    315       4.6151      0.00000
    316       4.7953      0.00000
    317       4.9177      0.00000
    318       4.9282      0.00000
    319       5.0204      0.00000
    320       5.0736      0.00000
```

This single point took 4 min of wall time on 16 CPU cores. Its potentials at the atoms were these, and are compared with those of the old charge's relaxed cell. Its atoms are O 1 to 31, Na 32 to 81 and Cs 82 to 91.

```
       1 -74.4393       2 -74.4365       3 -74.4455       4 -74.6042       5 -74.5196
       6 -74.3700       7 -74.4421       8 -74.4356       9 -74.4390      10 -74.5421
      11 -74.5182      12 -74.3881      13 -74.4403      14 -74.4367      15 -74.4387
      16 -74.6025      17 -74.5197      18 -74.3661      19 -74.4415      20 -74.4368
      21 -74.4400      22 -74.6038      23 -74.5170      24 -74.3652      25 -74.4512
      26 -74.4369      27 -77.2671      28 -74.6037      29 -74.5273      30 -74.3649
      31 -77.0305      32 -51.0300      33 -51.0128      34 -50.9684      35 -50.9702
      36 -51.0357      37 -51.0639      38 -51.2249      39 -51.0139      40 -51.0052
      41 -51.0702      42 -51.0362      43 -51.0166      44 -50.9681      45 -50.9707
      46 -51.0308      47 -51.0672      48 -51.0758      49 -51.0155      50 -51.0024
      51 -51.0031      52 -51.0372      53 -51.0216      54 -50.9711      55 -50.9619
      56 -51.0323      57 -51.2167      58 -51.1875      59 -51.0137      60 -51.0606
      61 -50.9787      62 -51.0325      63 -51.0157      64 -50.9622      65 -50.9691
      66 -51.0404      67 -51.1922      68 -51.0518      69 -51.0261      70 -50.9737
      71 -51.0029      72 -51.0436      73 -51.0150      74 -50.9729      75 -50.9692
      76 -51.0415      77 -51.2065      78 -51.1985      79 -51.0127      80 -51.0641
      81 -51.0631      82 -55.3010      83 -55.3765      84 -55.5156      85 -55.3809
      86 -55.2972      87 -55.3763      88 -55.2910      89 -55.3734      90 -55.2895
      91 -54.9929
```

Here p = 0.000, and C = −0.334 V with a scatter of 0.384 V, so the correction is 0.000 − 0.4116 × (0.000)² + 0.4116 × (−1.000)² − (−1.000)(−0.334) − (−1)(0.000) = +0.077 eV. Charge −1 then relaxes by (−708.6682 + (0.077)) − (−710.0288 + (0.024)) = 1.41 eV. At these atoms the electron is spread widely enough to count as a band's, so the defect's own relaxation energy may be larger than this.

The level is the difference of the two formation energies, 1.56 − (−0.82) = 2.38 eV above the valence band. A carrier spread out at the other charge's atoms, so the marked energies may be only bounds, with no band shape.

| The carrier comes from or goes to the | Zero-phonon line (eV) | Absorption (eV) | Emission (eV) | Width at 300 K (eV) |
|---|---|---|---|---|
| conduction band | 3.37 − 2.38 = 0.98 | 0.98 + 2.15 = 3.14 ± 0.12 | 0.98 − 1.41 = −0.43 ± 0.39 or less (so no light) |  |
| valence band | 2.38 | 2.38 + 1.41 = 3.79 ± 0.39 or more | 2.38 − 2.15 = 0.23 ± 0.12 |  |

### The Na-on-Cs antisite (0/−1)

Among the native defects, the two relaxed states gave these values.

| State | E_defect − E_perfect (eV) | Far atoms' constant (V) | E_corr (eV) | E_f against the pure elements, at E_F = 0 (eV) |
|---|---|---|---|---|
| Na-on-Cs antisite at 0 | 21.821 | 0.000 | 0.000 | 0.54 |
| Na-on-Cs antisite at −1 | 25.057 | 0.086 | 0.145 | 3.48 |

At charge 0, with the atoms of charge −1, VASP ended with these iterations and levels, in eV.

```
       N       E                     dE             d eps       ncg     rms          rms(c)
...
DAV:   6    -0.684155632480E+03    0.74885E-02   -0.62146E-02   736   0.549E-01    0.304E-01
DAV:   7    -0.684154414685E+03    0.12178E-02   -0.11492E-02   680   0.244E-01    0.334E-01
DAV:   8    -0.684152556843E+03    0.18578E-02   -0.87217E-03   592   0.180E-01    0.148E-01
DAV:   9    -0.684151841752E+03    0.71509E-03   -0.32829E-03   512   0.129E-01    0.598E-02
DAV:  10    -0.684151581575E+03    0.26018E-03   -0.68691E-04   496   0.867E-02    0.457E-02
DAV:  11    -0.684151516256E+03    0.65320E-04   -0.11990E-04   360   0.406E-02
   1 F= -.68415152E+03 E0= -.68415152E+03  d E =-.891193E-33

  free  energy   TOTEN  =      -684.15151626 eV
  energy  without entropy=     -684.15151626  energy(sigma->0) =     -684.15151626

 k-point     1 :       0.2300   -0.2300    0.0000
  band No.  band energies     occupation
    304       0.8556      2.00000
    305       0.8718      2.00000
    306       0.8780      2.00000
    307       0.8791      2.00000
    308       0.8866      2.00000
    309       0.8908      2.00000
    310       2.7893      0.00000
    311       4.1245      0.00000
    312       4.4590      0.00000
    313       4.6559      0.00000
    314       4.7147      0.00000
    315       4.7494      0.00000
```

This single point took 3 min of wall time on 16 CPU cores. Its potentials at the atoms were these, and are compared with those of the old charge's relaxed cell. Its atoms are O 1 to 30, Na 31 to 81 and Cs 82 to 90.

```
       1 -74.4741       2 -74.4273       3 -74.8430       4 -74.6272       5 -74.5394
       6 -74.5870       7 -74.4742       8 -74.4246       9 -74.8350      10 -74.6328
      11 -74.5378      12 -74.5880      13 -74.4476      14 -74.4280      15 -74.5394
      16 -74.6330      17 -74.5234      18 -74.5829      19 -74.4744      20 -74.4257
      21 -74.8394      22 -74.6308      23 -74.5381      24 -74.5872      25 -74.4731
      26 -74.4645      27 -74.8290      28 -74.6503      29 -74.5362      30 -74.5818
      31 -51.0298      32 -50.9270      33 -50.9512      34 -50.9614      35 -51.0632
      36 -51.2081      37 -51.2503      38 -50.9631      39 -51.0682      40 -51.1659
      41 -51.0676      42 -51.0261      43 -50.9640      44 -50.9953      45 -51.0746
      46 -51.2666      47 -51.1324      48 -50.9254      49 -51.1614      50 -51.0134
      51 -51.0358      52 -50.9734      53 -50.9545      54 -50.9570      55 -51.0278
      56 -51.1919      57 -51.2019      58 -50.9704      59 -51.0653      60 -51.0612
      61 -51.0667      62 -50.9632      63 -51.0002      64 -50.9543      65 -51.0280
      66 -51.1372      67 -51.2110      68 -51.0348      69 -51.0083      70 -51.0694
      71 -51.0645      72 -51.0364      73 -50.9950      74 -50.9960      75 -51.0705
      76 -51.1354      77 -51.1474      78 -51.0326      79 -51.0086      80 -51.0020
      81 -53.7986      82 -55.7038      83 -55.7546      84 -55.6981      85 -55.7553
      86 -55.6947      87 -55.5766      88 -55.7040      89 -55.7496      90 -55.7519
```

Here p = 0.857, and C = 0.047 V with a scatter of 0.228 V, so the correction is 0.145 − 0.4116 × (−0.143)² + 0.4116 × (0.857)² − (0.857)(0.047) − (+1)(0.086) = +0.313 eV. Charge 0 then relaxes by (−684.1515 + (0.313)) − (−684.5093 + (0.000)) = 0.67 eV.

At charge −1, with the atoms of charge 0, VASP ended with these iterations and levels, in eV.

```
       N       E                     dE             d eps       ncg     rms          rms(c)
...
DAV:  15    -0.680975442611E+03   -0.19359E-01   -0.13727E-01  1504   0.708E-01    0.356E-01
DAV:  16    -0.680978339758E+03   -0.28971E-02   -0.30054E-02  1288   0.372E-01    0.223E-01
DAV:  17    -0.680978086669E+03    0.25309E-03   -0.90049E-03  1336   0.202E-01    0.105E-01
DAV:  18    -0.680978419559E+03   -0.33289E-03   -0.64760E-03  1064   0.150E-01    0.146E-01
DAV:  19    -0.680978198281E+03    0.22128E-03   -0.21005E-03  1168   0.953E-02    0.472E-02
DAV:  20    -0.680978178593E+03    0.19688E-04   -0.15232E-03  1088   0.769E-02
   1 F= -.68097818E+03 E0= -.68097818E+03  d E =-.251547E-30  mag=     1.0000

  free  energy   TOTEN  =      -680.97817859 eV
  energy  without entropy=     -680.97817859  energy(sigma->0) =     -680.97817859

 spin component 1
 k-point     1 :       0.2300   -0.2300    0.0000
  band No.  band energies     occupation
    305       1.1285      1.00000
    306       1.1630      1.00000
    307       1.1823      1.00000
    308       1.1890      1.00000
    309       1.2097      1.00000
    310       3.5935      1.00000
    311       3.9252      0.00000
    312       4.6990      0.00000
    313       4.9422      0.00000
    314       5.0160      0.00000
    315       5.1204      0.00000
    316       5.2712      0.00000
 spin component 2
 k-point     1 :       0.2300   -0.2300    0.0000
  band No.  band energies     occupation
    304       1.1283      1.00000
    305       1.1372      1.00000
    306       1.1711      1.00000
    307       1.1884      1.00000
    308       1.1984      1.00000
    309       1.2107      1.00000
    310       3.8167      0.00000
    311       4.6166      0.00000
    312       4.7441      0.00000
    313       4.9802      0.00000
    314       5.0488      0.00000
    315       5.1369      0.00000
```

This single point took 6 min of wall time on 16 CPU cores. Its potentials at the atoms were these, and are compared with those of the old charge's relaxed cell. Its atoms are O 1 to 30, Na 31 to 81 and Cs 82 to 90.

```
       1 -75.0265       2 -75.0295       3 -74.2815       4 -74.8678       5 -74.8567
       6 -74.2692       7 -75.0288       8 -75.0281       9 -74.2721      10 -74.8655
      11 -74.8571      12 -74.2632      13 -75.0142      14 -75.0280      15 -74.2903
      16 -74.8680      17 -74.8821      18 -74.2635      19 -75.0261      20 -75.0297
      21 -74.2626      22 -74.8653      23 -74.8555      24 -74.2704      25 -75.0300
      26 -75.0270      27 -74.2839      28 -74.8630      29 -74.8560      30 -74.1412
      31 -51.5065      32 -51.5162      33 -51.6017      34 -51.6176      35 -51.5129
      36 -51.2210      37 -51.2736      38 -51.5289      39 -51.1604      40 -51.1519
      41 -51.5106      42 -51.5199      43 -51.6134      44 -51.6270      45 -51.5535
      46 -51.2695      47 -51.0204      48 -51.5135      49 -51.1483      50 -51.1089
      51 -51.5205      52 -51.5303      53 -51.6029      54 -51.6052      55 -51.5129
      56 -51.2288      57 -51.2298      58 -51.5324      59 -51.1621      60 -51.1612
      61 -51.5499      62 -51.5317      63 -51.6267      64 -51.6021      65 -51.5137
      66 -51.0156      67 -51.2111      68 -51.5218      69 -51.1089      70 -51.1600
      71 -51.5612      72 -51.5169      73 -51.6313      74 -51.6237      75 -51.5525
      76 -51.0101      77 -51.0038      78 -51.5198      79 -51.1071      80 -51.1059
      81 -51.8059      82 -55.1602      83 -54.9957      84 -55.1594      85 -54.9900
      86 -55.1606      87 -55.2826      88 -55.1655      89 -54.9930      90 -54.9965
```

Here p = 0.000, and C = −0.139 V with a scatter of 0.203 V, so the correction is 0.000 − 0.4116 × (0.000)² + 0.4116 × (−1.000)² − (−1.000)(−0.139) − (−1)(0.000) = +0.273 eV. Charge −1 then relaxes by (−680.9782 + (0.273)) − (−681.2735 + (0.145)) = 0.42 eV. At these atoms the electron is spread widely enough to count as a band's, so the defect's own relaxation energy may be larger than this.

The level is the difference of the two formation energies, 3.48 − (0.54) = 2.94 eV above the valence band. A carrier spread out at the other charge's atoms, so the marked energies may be only bounds, with no band shape.

| The carrier comes from or goes to the | Zero-phonon line (eV) | Absorption (eV) | Emission (eV) | Width at 300 K (eV) |
|---|---|---|---|---|
| conduction band | 3.37 − 2.94 = 0.42 | 0.42 + 0.67 = 1.09 ± 0.25 | 0.42 − 0.42 = 0.00 ± 0.21 or less (so no light) |  |
| valence band | 2.94 | 2.94 + 0.42 = 3.37 ± 0.21 or more | 2.94 − 0.67 = 2.27 ± 0.25 |  |

### The O vacancy (+2/+1)

Among the native defects, the two relaxed states gave these values.

| State | E_defect − E_perfect (eV) | Far atoms' constant (V) | E_corr (eV) | E_f against the pure elements, at E_F = 0 (eV) |
|---|---|---|---|---|
| O vacancy at +2 | 5.843 | −0.010 | 0.255 | 1.30 |
| O vacancy at +1 | 7.810 | −0.004 | 0.063 | 2.63 |

At charge +2, with the atoms of charge +1, VASP ended with these iterations and levels, in eV.

```
       N       E                     dE             d eps       ncg     rms          rms(c)
...
DAV:   6    -0.700199127269E+03    0.37935E-02   -0.23125E-02   760   0.315E-01    0.153E-01
DAV:   7    -0.700197544147E+03    0.15831E-02   -0.34905E-03   752   0.157E-01    0.909E-02
DAV:   8    -0.700196983904E+03    0.56024E-03   -0.19361E-03   536   0.896E-02    0.443E-02
DAV:   9    -0.700196678790E+03    0.30511E-03   -0.26587E-04   408   0.672E-02    0.238E-02
DAV:  10    -0.700196431022E+03    0.24777E-03   -0.17265E-04   384   0.439E-02    0.132E-02
DAV:  11    -0.700196400181E+03    0.30841E-04   -0.82152E-05   344   0.294E-02
   1 F= -.70019640E+03 E0= -.70019640E+03  d E =-.130595E-09

  free  energy   TOTEN  =      -700.19640018 eV
  energy  without entropy=     -700.19640018  energy(sigma->0) =     -700.19640018

 k-point     1 :       0.2300   -0.2300    0.0000
  band No.  band energies     occupation
    301       1.4174      2.00000
    302       1.4511      2.00000
    303       1.4642      2.00000
    304       1.4737      2.00000
    305       1.4809      2.00000
    306       1.5001      2.00000
    307       1.6743      0.00000
    308       3.7336      0.00000
    309       3.9720      0.00000
    310       4.1171      0.00000
    311       4.2763      0.00000
    312       4.5002      0.00000
```

This single point took 4 min of wall time on 16 CPU cores. Its potentials at the atoms were these, and are compared with those of the old charge's relaxed cell. Its atoms are O 1 to 29, Na 30 to 79 and Cs 80 to 89.

```
       1 -74.3222       2 -73.8636       3 -75.3219       4 -75.3349       5 -73.8563
       6 -74.0623       7 -74.3187       8 -73.8585       9 -75.3248      10 -74.8970
      11 -73.8605      12 -73.9949      13 -74.3231      14 -73.8643      15 -75.3233
      16 -75.3410      17 -73.8608      18 -74.0638      19 -74.3214      20 -73.8651
      21 -75.3214      22 -75.3399      23 -73.8563      24 -74.1057      25 -74.3790
      26 -73.8636      27 -75.3402      28 -73.8727      29 -74.1055      30 -51.1392
      31 -50.3256      32 -50.5285      33 -50.5566      34 -51.2670      35 -51.6944
      36 -52.4947      37 -50.3246      38 -50.4018      39 -50.4346      40 -51.1333
      41 -50.3238      42 -50.5339      43 -50.5279      44 -51.1489      45 -51.7094
      46 -51.6912      47 -50.3207      48 -50.4032      49 -50.4086      50 -51.2839
      51 -50.3120      52 -50.5579      53 -50.5517      54 -51.1972      55 -52.4922
      56 -51.7946      57 -50.3277      58 -50.4399      59 -50.4316      60 -51.2018
      61 -50.3246      62 -50.5505      63 -50.5360      64 -51.1391      65 -51.8134
      66 -51.6915      67 -50.3121      68 -50.4516      69 -50.4091      70 -51.2664
      71 -50.3243      72 -50.5487      73 -50.5470      74 -51.2762      75 -52.5227
      76 -52.4912      77 -50.3256      78 -50.4367      79 -50.4340      80 -56.3933
      81 -55.0577      82 -55.9860      83 -55.0598      84 -56.3944      85 -55.0600
      86 -56.3853      87 -55.0587      88 -56.3854      89 -55.2141
```

Here p = −0.857, and C = 0.070 V with a scatter of 0.086 V, so the correction is 0.063 − 0.4116 × (0.143)² + 0.4116 × (1.143)² − (1.143)(0.070) − (+1)(−0.004) = +0.517 eV. Charge +2 then relaxes by (−700.1964 + (0.517)) − (−700.4876 + (0.255)) = 0.55 eV.

At charge +1, with the atoms of charge +2, VASP ended with these iterations and levels, in eV.

```
       N       E                     dE             d eps       ncg     rms          rms(c)
...
DAV:  17    -0.698188306222E+03    0.32242E-02   -0.14743E-02  1528   0.751E-01    0.226E-01
DAV:  18    -0.698186712340E+03    0.15939E-02   -0.19244E-02  1760   0.559E-01    0.152E-01
DAV:  19    -0.698186654343E+03    0.57997E-04   -0.11207E-02  1456   0.268E-01    0.182E-01
DAV:  20    -0.698185974526E+03    0.67982E-03   -0.24891E-03  1184   0.236E-01    0.985E-02
DAV:  21    -0.698185908773E+03    0.65753E-04   -0.25833E-03  1224   0.143E-01    0.347E-02
DAV:  22    -0.698185903401E+03    0.53723E-05   -0.45145E-04   920   0.685E-02
   1 F= -.69818590E+03 E0= -.69818590E+03  d E =-.142910E-11  mag=    -1.0000

  free  energy   TOTEN  =      -698.18590340 eV
  energy  without entropy=     -698.18590340  energy(sigma->0) =     -698.18590340

 spin component 1
 k-point     1 :       0.2300   -0.2300    0.0000
  band No.  band energies     occupation
    301       1.1919      1.00000
    302       1.1957      1.00000
    303       1.2702      1.00000
    304       1.2753      1.00000
    305       1.3413      1.00000
    306       1.3473      1.00000
    307       3.6571      0.00000
    308       4.2757      0.00000
    309       4.7501      0.00000
    310       4.7983      0.00000
    311       4.9160      0.00000
    312       5.0596      0.00000
 spin component 2
 k-point     1 :       0.2300   -0.2300    0.0000
  band No.  band energies     occupation
    302       1.1947      1.00000
    303       1.2695      1.00000
    304       1.2729      1.00000
    305       1.3410      1.00000
    306       1.3471      1.00000
    307       2.6769      1.00000
    308       4.1430      0.00000
    309       4.5638      0.00000
    310       4.7326      0.00000
    311       4.8636      0.00000
    312       4.9977      0.00000
    313       5.0551      0.00000
```

This single point took 4 min of wall time on 16 CPU cores. Its potentials at the atoms were these, and are compared with those of the old charge's relaxed cell. Its atoms are O 1 to 29, Na 30 to 79 and Cs 80 to 89.

```
       1 -74.6759       2 -74.5922       3 -74.5873       4 -74.7910       5 -74.4974
       6 -74.1201       7 -74.6783       8 -74.5815       9 -74.5954      10 -74.8046
      11 -74.4982      12 -74.1252      13 -74.6777      14 -74.5908      15 -74.5957
      16 -74.7916      17 -74.4981      18 -74.1197      19 -74.6763      20 -74.5908
      21 -74.5868      22 -74.7901      23 -74.4974      24 -74.1164      25 -74.7220
      26 -74.5897      27 -74.7891      28 -74.4947      29 -74.1167      30 -51.2590
      31 -51.1168      32 -51.1673      33 -51.2003      34 -51.3856      35 -51.3269
      36 -51.1566      37 -51.1136      38 -50.8852      39 -50.8773      40 -51.2653
      41 -51.1113      42 -51.1731      43 -51.1713      44 -51.2641      45 -51.3280
      46 -51.3265      47 -51.1109      48 -50.8841      49 -50.8828      50 -51.3903
      51 -51.0984      52 -51.1999      53 -51.1837      54 -51.1706      55 -51.1627
      56 -51.3800      57 -51.1185      58 -50.8780      59 -50.8937      60 -51.1669
      61 -51.1120      62 -51.1831      63 -51.1736      64 -51.2636      65 -51.3715
      66 -51.3282      67 -51.0980      68 -50.8891      69 -50.8845      70 -51.3884
      71 -51.1170      72 -51.2021      73 -51.1945      74 -51.3846      75 -51.1619
      76 -51.1549      77 -51.1164      78 -50.8786      79 -50.8770      80 -55.4781
      81 -54.9738      82 -55.6358      83 -54.9788      84 -55.4765      85 -54.9780
      86 -55.4753      87 -54.9727      88 -55.4755      89 -54.9109
```

Here p = −1.715, and C = −0.031 V with a scatter of 0.049 V, so the correction is 0.255 − 0.4116 × (0.285)² + 0.4116 × (−0.715)² − (−0.715)(−0.031) − (−1)(−0.010) = +0.400 eV. Charge +1 then relaxes by (−698.1859 + (0.400)) − (−698.5207 + (0.063)) = 0.67 eV.

The level is the difference of the two formation energies, 2.63 − (1.30) = 1.34 eV above the valence band. Between the two relaxed structures the atoms move by ΔQ = √(Σ m Δr²) = 2.16 amu^½ Å, and the furthest by 0.19 Å. ΔQ counts only the supercell's atoms, so the frequency takes the relaxation energies E′ before any correction, 0.291 eV at charge +2 and 0.335 eV at +1. Taking that one coordinate as harmonic, ħω = ħ√(2E′)/ΔQ is then 22.8 and 24.5 meV. The Huang–Rhys factors, the corrected energies over those, are 24.2 and 27.4. An emission band's width is √(8 ln 2) S_g ħω_g √(coth(ħω_e/2kT)/S_e), where g is the state that it ends in and e the one that it starts from.

| The carrier comes from or goes to the | Zero-phonon line (eV) | Absorption (eV) | Emission (eV) | Width at 300 K (eV) |
|---|---|---|---|---|
| conduction band | 3.37 − 1.34 = 2.03 | 2.03 + 0.55 = 2.58 ± 0.13 | 2.03 − 0.67 = 1.36 ± 0.14 | 0.50 |
| valence band | 1.34 | 1.34 + 0.67 = 2.01 ± 0.14 | 1.34 − 0.55 = 0.79 ± 0.13 | 0.37 |

### The O vacancy (+1/0)

Among the native defects, the two relaxed states gave these values.

| State | E_defect − E_perfect (eV) | Far atoms' constant (V) | E_corr (eV) | E_f against the pure elements, at E_F = 0 (eV) |
|---|---|---|---|---|
| O vacancy at +1 | 7.810 | −0.004 | 0.063 | 2.63 |
| O vacancy at 0 | 11.093 | 0.000 | 0.000 | 5.42 |

At charge +1, with the atoms of charge 0, VASP ended with these iterations and levels, in eV.

```
       N       E                     dE             d eps       ncg     rms          rms(c)
...
DAV:  15    -0.698390742976E+03    0.10670E-01   -0.11537E-01  1552   0.938E-01    0.506E-01
DAV:  16    -0.698376929496E+03    0.13813E-01   -0.12250E-01  1896   0.135E+00    0.417E-01
DAV:  17    -0.698371390587E+03    0.55389E-02   -0.35703E-02  1776   0.129E+00    0.463E-01
DAV:  18    -0.698368597322E+03    0.27933E-02   -0.48916E-02  1520   0.521E-01    0.151E-01
DAV:  19    -0.698369677864E+03   -0.10805E-02   -0.17194E-02  1392   0.244E-01    0.212E-01
DAV:  20    -0.698369614175E+03    0.63689E-04   -0.14342E-03  1200   0.968E-02
   1 F= -.69836961E+03 E0= -.69836961E+03  d E =-.271821E-29  mag=    -0.9999

  free  energy   TOTEN  =      -698.36961417 eV
  energy  without entropy=     -698.36961417  energy(sigma->0) =     -698.36961417

 spin component 1
 k-point     1 :       0.2300   -0.2300    0.0000
  band No.  band energies     occupation
    301       1.1855      1.00000
    302       1.2049      1.00000
    303       1.2651      1.00000
    304       1.2724      1.00000
    305       1.2854      1.00000
    306       1.2959      1.00000
    307       2.8909      0.00000
    308       4.2136      0.00000
    309       4.2412      0.00000
    310       4.3656      0.00000
    311       4.5655      0.00000
    312       4.6716      0.00000
 spin component 2
 k-point     1 :       0.2300   -0.2300    0.0000
  band No.  band energies     occupation
    302       1.2046      1.00000
    303       1.2628      1.00000
    304       1.2715      1.00000
    305       1.2849      1.00000
    306       1.2955      1.00000
    307       1.6699      1.00000
    308       3.9980      0.00000
    309       4.1297      0.00000
    310       4.3007      0.00000
    311       4.4464      0.00000
    312       4.6159      0.00000
    313       4.6683      0.00000
```

This single point took 5 min of wall time on 16 CPU cores. Its potentials at the atoms were these, and are compared with those of the old charge's relaxed cell. Its atoms are O 1 to 29, Na 30 to 79 and Cs 80 to 89.

```
       1 -74.3954       2 -74.1119       3 -75.0372       4 -75.0054       5 -74.0964
       6 -74.2172       7 -74.3994       8 -74.1081       9 -75.0508      10 -74.7359
      11 -74.0987      12 -74.1673      13 -74.3981      14 -74.1161      15 -75.0497
      16 -75.0080      17 -74.0995      18 -74.2176      19 -74.3961      20 -74.1128
      21 -75.0380      22 -75.0045      23 -74.0982      24 -74.2144      25 -74.4573
      26 -74.1141      27 -75.0081      28 -74.1051      29 -74.2147      30 -51.0904
      31 -50.5968      32 -50.7406      33 -50.7553      34 -51.2534      35 -51.4574
      36 -52.1117      37 -50.6008      38 -50.6412      39 -50.6649      40 -51.0893
      41 -50.6010      42 -50.7445      43 -50.7425      44 -51.0943      45 -51.4547
      46 -51.4457      47 -50.5984      48 -50.6430      49 -50.6405      50 -51.2659
      51 -50.5993      52 -50.7580      53 -50.7545      54 -51.1357      55 -52.1004
      56 -51.5459      57 -50.5991      58 -50.6648      59 -50.6487      60 -51.1291
      61 -50.6010      62 -50.7527      63 -50.7476      64 -51.0947      65 -51.5705
      66 -51.4447      67 -50.5974      68 -50.6463      69 -50.6421      70 -51.2649
      71 -50.5915      72 -50.7598      73 -50.7520      74 -51.2586      75 -52.0952
      76 -52.1151      77 -50.5945      78 -50.6618      79 -50.6627      80 -56.0791
      81 -55.2339      82 -55.7831      83 -55.2417      84 -56.0773      85 -55.2397
      86 -56.0507      87 -55.2364      88 -56.0512      89 -55.3316
```

Here p = 0.000, and C = 0.066 V with a scatter of 0.064 V, so the correction is 0.000 − 0.4116 × (0.000)² + 0.4116 × (1.000)² − (1.000)(0.066) − (+1)(0.000) = +0.345 eV. Charge +1 then relaxes by (−698.3696 + (0.345)) − (−698.5207 + (0.063)) = 0.43 eV.

At charge 0, with the atoms of charge +1, VASP ended with these iterations and levels, in eV.

```
       N       E                     dE             d eps       ncg     rms          rms(c)
...
DAV:   4    -0.695098270382E+03    0.11950E-01   -0.10981E-01   736   0.833E-01    0.813E-01
DAV:   5    -0.695085848980E+03    0.12421E-01   -0.52904E-02   720   0.561E-01    0.348E-01
DAV:   6    -0.695082620851E+03    0.32281E-02   -0.94151E-03   776   0.245E-01    0.209E-01
DAV:   7    -0.695080943220E+03    0.16776E-02   -0.54828E-03   504   0.207E-01    0.652E-02
DAV:   8    -0.695080192479E+03    0.75074E-03   -0.28002E-03   576   0.127E-01    0.718E-02
DAV:   9    -0.695080043760E+03    0.14872E-03   -0.49525E-04   440   0.703E-02
   1 F= -.69508004E+03 E0= -.69508004E+03  d E =-.105763E-18

  free  energy   TOTEN  =      -695.08004376 eV
  energy  without entropy=     -695.08004376  energy(sigma->0) =     -695.08004376

 k-point     1 :       0.2300   -0.2300    0.0000
  band No.  band energies     occupation
    302       1.0261      2.00000
    303       1.0653      2.00000
    304       1.0659      2.00000
    305       1.1286      2.00000
    306       1.1367      2.00000
    307       3.4462      2.00000
    308       4.1638      0.00000
    309       4.7670      0.00000
    310       4.8052      0.00000
    311       4.9160      0.00000
    312       5.0516      0.00000
    313       5.1032      0.00000
```

This single point took 2 min of wall time on 16 CPU cores. Its potentials at the atoms were these, and are compared with those of the old charge's relaxed cell. Its atoms are O 1 to 29, Na 30 to 79 and Cs 80 to 89.

```
       1 -74.6809       2 -74.7521       3 -74.3678       4 -74.5629       5 -74.7274
       6 -74.3121       7 -74.6795       8 -74.7528       9 -74.3819      10 -74.6386
      11 -74.7284      12 -74.3127      13 -74.6840      14 -74.7525      15 -74.3821
      16 -74.5681      17 -74.7290      18 -74.3111      19 -74.6813      20 -74.7535
      21 -74.3686      22 -74.5718      23 -74.7276      24 -74.3020      25 -74.6713
      26 -74.7509      27 -74.5661      28 -74.7237      29 -74.2992      30 -51.1845
      31 -51.3106      32 -51.2742      33 -51.2874      34 -51.1939      35 -51.0866
      36 -50.9460      37 -51.3167      38 -51.0999      39 -51.0984      40 -51.1786
      41 -51.3155      42 -51.2797      43 -51.2743      44 -51.1904      45 -51.1021
      46 -51.0782      47 -51.3133      48 -51.1017      49 -51.1004      50 -51.2122
      51 -51.3016      52 -51.2890      53 -51.2977      54 -51.1109      55 -50.9476
      56 -51.0703      57 -51.3123      58 -51.1003      59 -51.1099      60 -51.1144
      61 -51.3167      62 -51.2954      63 -51.2827      64 -51.1836      65 -51.0802
      66 -51.0807      67 -51.3027      68 -51.1096      69 -51.1013      70 -51.1915
      71 -51.3097      72 -51.2792      73 -51.2775      74 -51.2014      75 -50.9466
      76 -50.9411      77 -51.3100      78 -51.0971      79 -51.0983      80 -55.2760
      81 -55.1601      82 -55.4323      83 -55.1637      84 -55.2753      85 -55.1632
      86 -55.2581      87 -55.1614      88 -55.2603      89 -55.0931
```

Here p = −0.857, and C = −0.087 V with a scatter of 0.071 V, so the correction is 0.063 − 0.4116 × (0.143)² + 0.4116 × (−0.857)² − (−0.857)(−0.087) − (−1)(−0.004) = +0.278 eV. Charge 0 then relaxes by (−695.0800 + (0.278)) − (−695.2380 + (0.000)) = 0.44 eV.

The level is the difference of the two formation energies, 5.42 − (2.63) = 2.78 eV above the valence band. Between the two relaxed structures the atoms move by ΔQ = √(Σ m Δr²) = 1.18 amu^½ Å, and the furthest by 0.07 Å. ΔQ counts only the supercell's atoms, so the frequency takes the relaxation energies E′ before any correction, 0.151 eV at charge +1 and 0.158 eV at 0. Taking that one coordinate as harmonic, ħω = ħ√(2E′)/ΔQ is then 30.1 and 30.8 meV. The Huang–Rhys factors, the corrected energies over those, are 14.4 and 14.2. An emission band's width is √(8 ln 2) S_g ħω_g √(coth(ħω_e/2kT)/S_e), where g is the state that it ends in and e the one that it starts from.

| The carrier comes from or goes to the | Zero-phonon line (eV) | Absorption (eV) | Emission (eV) | Width at 300 K (eV) |
|---|---|---|---|---|
| conduction band | 3.37 − 2.78 = 0.58 | 0.58 + 0.43 = 1.02 ± 0.07 | 0.58 − 0.44 = 0.15 ± 0.10 | 0.37 |
| valence band | 2.78 | 2.78 + 0.44 = 3.22 ± 0.10 | 2.78 − 0.43 = 2.35 ± 0.07 | 0.37 |

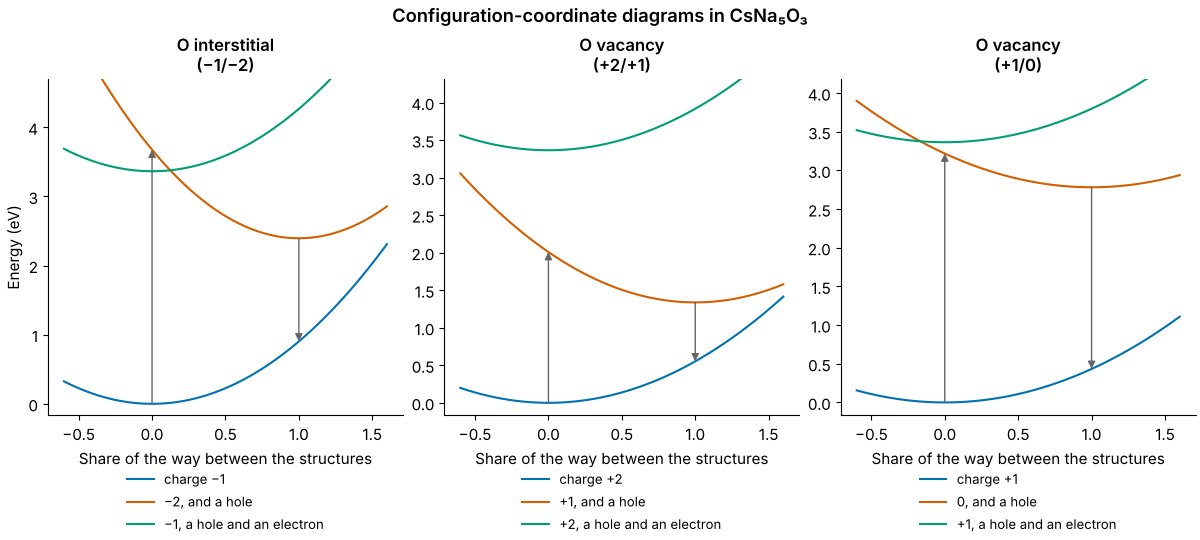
For three transitions that have a band shape, each charge state's energy along the straight line between the two relaxed structures, drawn as a parabola through its two calculated points. The arrow up is absorption of an electron from the valence band into the defect, and any arrow down is emission as a hole is caught. The green curve is the blue one raised by the gap.

### Limits

Only two points fix each parabola, so a large change of structure is described roughly. No transition's strength was calculated, nor the rate at which it would pass without light, so these are where bands would lie and not how bright they would be. An absorption above the gap would be hidden by the crystal's own. The error bars leave out the cell's size and the functional.
